# Simulated properties of K5Mn5Se3Br9, polymorph F1 (part 2 of 2)

The nominal charges in K5Mn5Se3Br9 are K +1, Mn +2, Se -2 and Br -1. A structure search gave the polymorphs and their orderings their names. “The learned potential” is the interatomic potential of that search. PET-MAD and PET-OMat are open learned potentials, and are named wherever they're used. These logs supplement a report on the compound, whose other calculations supply the inputs that aren't derived here.

F1-1, one ordering of polymorph F1, as relaxed in r²SCAN+rVV10 with no U, in fractional coordinates:
Cm; a 21.670, b 4.191, c 14.994, α 90.0, β 106.7, γ 90.0
K 2a 0.665 0.500 0.349
K 2a 0.735 0.500 0.073
K 2a 0.892 0.500 0.580
K 2a 0.622 0.000 0.791
K 2a 0.958 0.500 0.288
Mn 2a 0.821 0.500 0.814
Mn 2a 0.549 0.500 0.524
Mn 2a 0.706 0.000 0.596
Mn 2a 0.548 0.000 0.051
Mn 2a 0.895 0.000 0.039
Se 2a 0.594 0.000 0.471
Se 2a 0.710 0.500 0.694
Se 2a 0.924 0.500 0.967
Br 2a 0.662 0.000 0.173
Br 2a 0.520 0.500 0.676
Br 2a 0.847 0.000 0.175
Br 2a 0.869 0.000 0.744
Br 2a 0.521 0.500 0.168
Br 2a 0.771 0.000 0.919
Br 2a 0.772 0.000 0.479
Br 2a 0.580 0.500 0.953
Br 2a 0.930 0.000 0.430
K has 7 or 8 Se/Br at 3.17–3.52 Å; Mn has 4 to 6 Se/Br at 2.52–3.02 Å.
By those neighbours, the K polyhedra share corners, edges and faces with one another and form a three-dimensional network; the Mn polyhedra share corners and edges with one another and form chains. All the bonds between cations and anions together form a three-dimensional network.

A calculation below may use another cell or other axes, or relax the structure again.

## Native point defects in polymorph F1 of K₅Mn₅Se₃Br₉

### The set-up

The host is state F1-1, which belongs to polymorph F1. Its space group is Cm, with 44 atoms in the smallest cell that holds its spin order.

Each defect is put in a supercell of 88 atoms, whose edges are 12.53, 14.99 and 15.07 Å and whose angles are 78.1°, 105.8° and 104.4°. A defect lies 12.53 Å from its nearest image. The supercell's vectors are the rows (1, 1, 0), (0, 0, 1) and (1, −1, 0) in the small cell's. The cell is held at the perfect crystal's size and shape, as suits a dilute defect, and all the atoms move, with no symmetry imposed.

The energies are from VASP in r²SCAN+rVV10, with plane waves to 330 eV and lighter PAW datasets than the crystal's own relaxation had, as is usual for supercells. The supercell has one k-point, (0.230, 0.270, −0.250), chosen so that the waves of the shortest lattice vectors are small there, which is meant to average a defect level's dispersion. A second point, (0.147, 0.478, 0.458), is used to measure the error of that choice. VASP's output for the small cell, with these settings, ended as follows.

```
       N       E                     dE             d eps       ncg     rms          rms(c)
...
DAV:  16    -0.580833430004E+03    0.71774E-03   -0.32896E-03 10569   0.225E-01    0.214E-01
DAV:  17    -0.580832361934E+03    0.10681E-02   -0.19079E-03 11028   0.210E-01    0.187E-01
DAV:  18    -0.580832004524E+03    0.35741E-03   -0.26787E-03 10398   0.159E-01    0.623E-02
DAV:  19    -0.580831867161E+03    0.13736E-03   -0.51857E-04  9705   0.770E-02    0.522E-02
DAV:  20    -0.580831746431E+03    0.12073E-03   -0.13254E-04 10038   0.760E-02    0.593E-02
DAV:  21    -0.580831604892E+03    0.14154E-03   -0.14026E-04  9165   0.708E-02    0.396E-02
DAV:  22    -0.580831586986E+03    0.17906E-04   -0.27460E-04  8886   0.377E-02    0.288E-02
DAV:  23    -0.580831582075E+03    0.49108E-05   -0.90146E-06  5340   0.135E-02
   1 F= -.58083158E+03 E0= -.58083158E+03  d E =-.412377E-14  mag=    -0.0000

  free  energy   TOTEN  =      -580.83158207 eV
  energy  without entropy=     -580.83158207  energy(sigma->0) =     -580.83158207
```

The perfect supercell's runs took 27 min of wall time on 16 CPU cores. VASP's last iterations for it, and its energy in eV, were these.

```
       N       E                     dE             d eps       ncg     rms          rms(c)
...
DAV:   8    -0.116165260153E+04    0.11194E-01   -0.18260E-02  1600   0.462E-01    0.270E-01
DAV:   9    -0.116165088035E+04    0.17212E-02   -0.10992E-02  1632   0.202E-01    0.229E-01
DAV:  10    -0.116165104908E+04   -0.16873E-03   -0.42466E-03  1480   0.132E-01    0.135E-01
DAV:  11    -0.116165056624E+04    0.48284E-03   -0.12005E-03  1360   0.104E-01    0.103E-01
DAV:  12    -0.116165053675E+04    0.29490E-04   -0.27826E-03  1544   0.113E-01    0.656E-02
DAV:  13    -0.116165062614E+04   -0.89394E-04   -0.11664E-03  1360   0.609E-02
   1 F= -.11616506E+04 E0= -.11616506E+04  d E =-.371311E-18  mag=    -0.0000

  free  energy   TOTEN  =     -1161.65062614 eV
  energy  without entropy=    -1161.65062614  energy(sigma->0) =    -1161.65062614
```

With the second sampling of k, which measures the error of the first, it gave this.

```
   1 F= -.11616801E+04 E0= -.11616801E+04  d E =-.394737E-13  mag=     0.0000
```

Its levels round the gap, in eV, were these.

```
 spin component 1
 k-point     1 :       0.2300    0.2700   -0.2500
  band No.  band energies     occupation
    357      -0.1615      1.00000
    358      -0.1576      1.00000
    359      -0.0447      1.00000
    360       0.1025      1.00000
    361       0.1427      1.00000
    362       0.2299      1.00000
    363       3.1593      0.00000
    364       3.3947      0.00000
    365       3.3980      0.00000
    366       3.4731      0.00000
    367       3.5053      0.00000
    368       3.5506      0.00000
 spin component 2
 k-point     1 :       0.2300    0.2700   -0.2500
  band No.  band energies     occupation
    357      -0.1613      1.00000
    358      -0.1567      1.00000
    359      -0.0444      1.00000
    360       0.1037      1.00000
    361       0.1426      1.00000
    362       0.2298      1.00000
    363       3.1589      0.00000
    364       3.3948      0.00000
    365       3.3979      0.00000
    366       3.4728      0.00000
    367       3.5050      0.00000
    368       3.5503      0.00000
```

It printed this electrostatic potential at each atom, as an electron's energy in eV. Its atoms are K 1 to 20, Mn 21 to 40, Se 41 to 52 and Br 53 to 88.

```
       1 -16.0264       2 -16.0640       3 -15.8088       4 -15.9784       5 -15.8552
       6 -16.0266       7 -16.0643       8 -15.8084       9 -15.9790      10 -15.8552
      11 -16.0264      12 -16.0639      13 -15.8088      14 -15.9784      15 -15.8553
      16 -16.0266      17 -16.0642      18 -15.8084      19 -15.9788      20 -15.8552
      21 -79.2804      22 -78.8822      23 -78.7331      24 -79.6982      25 -79.1239
      26 -79.2809      27 -78.8818      28 -78.7322      29 -79.6983      30 -79.1241
      31 -79.2803      32 -78.8821      33 -78.7331      34 -79.6982      35 -79.1239
      36 -79.2808      37 -78.8818      38 -78.7321      39 -79.6982      40 -79.1241
      41 -60.5674      42 -60.4243      43 -60.8385      44 -60.5645      45 -60.4254
      46 -60.8381      47 -60.5674      48 -60.4242      49 -60.8385      50 -60.5645
      51 -60.4253      52 -60.8381      53 -69.2953      54 -69.1166      55 -69.3884
      56 -69.3231      57 -69.7989      58 -69.7008      59 -69.0514      60 -69.6745
      61 -68.9641      62 -69.2964      63 -69.1176      64 -69.3892      65 -69.3224
      66 -69.8000      67 -69.7012      68 -69.0503      69 -69.6744      70 -68.9616
      71 -69.2952      72 -69.1165      73 -69.3883      74 -69.3232      75 -69.7989
      76 -69.7008      77 -69.0514      78 -69.6746      79 -68.9641      80 -69.2964
      81 -69.1177      82 -69.3892      83 -69.3223      84 -69.8000      85 -69.7013
      86 -69.0503      87 -69.6745      88 -68.9616
```

With these settings the largest force in the small cell was 0.164 eV/Å, so its atoms were relaxed again, which left 0.012 eV/Å on a 3×3×2 mesh. All the work on the small cell took 12 min of wall time on 60 CPU cores. The perfect supercell's energy is −1161.6506 eV, or −13.2006 eV per atom, against −580.8316/44 = −13.2007 from the small cell on that mesh. Defects are compared with the perfect supercell, and the second sampling shows how much of that difference cancels. The ions' moments start with 5 Mn up and 5 Mn down in the cell of 44 atoms, an order taken from the study of its magnetism. A Hubbard term is added, with U − J = 1.6 eV on the d shell of Mn (fitted so that the shell has HSE06's moment), in the crystal and in every phase that holds that element.

A defect's formation energy is

E_f = E_defect − E_perfect + E_corr − Σ n_i μ_i + q (E_v + E_F),

where n_i atoms of element i are added from a reservoir at the chemical potential μ_i, q is the defect's charge, E_v is the top of the valence band, E_F is the Fermi level above it, and E_corr removes what the charge owes to the cell's finite size. The sections that follow find each term.

### The band edges and the screening

These are the small cell's levels, in eV, at the k-points that hold the valence band's top and the conduction band's bottom.

```
 spin component 1
 k-point     7 :       0.3333    0.0000    0.5000
  band No.  band energies     occupation
    178      -0.1964      1.00000
    179      -0.1220      1.00000
    180      -0.0379      1.00000
    181       0.2230      1.00000
    182       3.4214      0.00000
    183       3.4435      0.00000
    184       3.5228      0.00000

 spin component 1
 k-point     1 :       0.0000    0.0000    0.0000
  band No.  band energies     occupation
    179      -0.1296      1.00000
    180       0.1023      1.00000
    181       0.1546      1.00000
    182       3.0452      0.00000
    183       3.4140      0.00000
    184       3.4229      0.00000
    185       3.5445      0.00000
```

In the small cell the valence band's top is at 0.223 eV and the conduction band's bottom at 3.045 eV, from the cell's mean electrostatic potential. That is a gap of 2.82 eV with the Hubbard term, against 1.61 eV with the fuller PAW datasets and cutoff of the crystal's own relaxation and no such term, where the spins were also parallel.

The edges aren't shifted to a hybrid functional's here, so E_v = 0.223 eV and the gap of 2.82 eV are those of r²SCAN+rVV10+U. The calculation of the optical properties, which has its error bar, gave this polymorph an HSE06 gap of 3.09 eV, 0.27 eV wider than the one used here. So a level's distance from an edge may be off by about that much, and the free carriers are probably overcounted.

A charged defect is screened by both the electrons and the relaxed ions, so its correction needs the static permittivity.

The tensor is the one that DFT gave for this polymorph's dielectric response, and its principal values are 6.5, 8.4 and 9.3.

| Static permittivity | x | y | z |
|---|---|---|---|
| x | 7.62 | 0.00 | 0.93 |
| y | 0.00 | 9.33 | 0.00 |
| z | 0.93 | 0.00 | 7.30 |

### The chemical potentials

The potentials must add up to the crystal's energy, and mustn't be so high that another phase would grow instead. From the competing phases that the structure search had relaxed in its learned potential, those that bound this region were picked, with the pure elements, and calculated with the supercells' settings. Each takes the form that that potential puts lowest at 0 K, or a nearly equal one, so molecular elements are solids or lone molecules with no thermal energy. A U suits ions and not metals, so the pure metals that have one, and their alloys, may be far too high, the more so if they ran without moments. That shifts their Δμ and every value against the pure elements, but cancels under any condition that those phases don't bound. A phase whose cell had already been relaxed in DFT, for the crystal's stability, keeps that cell, and only its atoms move.

VASP's last line for each phase is this, with the cell that it's for.

```
Mn1Br2          1 F= -.43915318E+02 E0= -.43915318E+02  d E =-.726824E-23  mag=     5.0000
Mn1Se1          1 F= -.29958865E+02 E0= -.29958865E+02  d E =-.335274E-26  mag=     5.0000
K4Mn4Br12       1 F= -.26700190E+03 E0= -.26700190E+03  d E =-.355562E-17  mag=    20.0000
Mn29            1 F= -.38909021E+03 E0= -.38903032E+03  d E =-.119782E+00  mag=   120.7250
K1Br1           1 F= -.22712913E+02 E0= -.22712913E+02  d E =-.931774E-38
Se3             1 F= -.42470223E+02 E0= -.42470223E+02  d E =-.333289E-14
K1              1 F= -.57113424E+01 E0= -.57087223E+01  d E =-.524014E-02
Br4             1 F= -.52246917E+02 E0= -.52246917E+02  d E =-.217037E-35
```

A phase's energy is its E0 over its atoms, and its formation energy is that less the pure elements' in the same proportions. For the crystal that is −13.2007 − (0.2273 × (−5.7087) + 0.2273 × (−13.4148) + 0.1364 × (−14.1567) + 0.4091 × (−13.0617)) = −1.581 eV per atom.

| Phase | Space group | Energy (eV/atom) | Formation energy (eV/atom) | In the learned potential | Source | Wall time |
|---|---|---|---|---|---|---|
| MnBr₂ | R-3m | −14.6384 | −1.459 | −1.317 | DFT | 3 min on 16 CPU cores, with the cell's relaxation |
| MnSe | Fm-3m | −14.9794 | −1.194 | −0.949 | DFT | 22 s on 16 CPU cores, with the cell held |
| KMnBr₃ | Pnma | −13.3501 | −1.688 | −1.608 | DFT | 4 min on 60 CPU cores, with the cell held |
| Mn | I-43m | −13.4148 | 0.000 | 0.000 | DFT | 9 min on 60 CPU cores, with the cell held |
| KBr | Fm-3m | −11.3565 | −1.971 | −1.998 | DFT | 2 min on 16 CPU cores, with the cell's relaxation |
| Se | P3_221 | −14.1567 | 0.000 | 0.000 | DFT | 3 min on 16 CPU cores, with the cell's relaxation |
| K | Fm-3m | −5.7087 | 0.000 | 0.000 | DFT | 1 min on 16 CPU cores, with the cell's relaxation |
| Br | Cmce | −13.0617 | 0.000 | 0.000 | DFT | 4 min on 16 CPU cores, with the cell's relaxation |
| K₅Mn₅Se₃Br₉ | Cm | −13.2007 | −1.581 |  | DFT |  |

With these settings the crystal lies 50 meV per atom above a mixture of MnSe, KMnBr₃ and KBr, so no chemical potentials make it stable. A choice has to be made, and the one made here is to raise every other phase by those 50 meV per atom. The crystal then just touches that mixture, and the potentials can move only as far as the mixture's own can. This describes a metastable crystal that is kept from splitting, and a potential can exceed its pure element's by that much.

Writing Δμ for a potential less the pure element's, the crystal requires 0.2273 Δμ(K) + 0.2273 Δμ(Mn) + 0.1364 Δμ(Se) + 0.4091 Δμ(Br) = −1.581 eV. The region's corners are these, in eV.

| Δμ(K) | Δμ(Mn) | Δμ(Se) | Δμ(Br) | Phases that it touches |
|---|---|---|---|---|
| −2.84 | −2.34 | 0.05 | −1.01 | MnSe, KMnBr₃, KBr, Se |
| −1.64 | 0.05 | −2.34 | −2.20 | MnSe, KMnBr₃, Mn, KBr |

Two conditions are followed in full, each the mean of the corners at one extreme. Br-rich, where the crystal touches MnSe, KMnBr₃, KBr and Se, has Δμ = −2.84 eV for K, −2.34 eV for Mn, 0.05 eV for Se and −1.01 eV for Br. Br-poor, where the crystal touches MnSe, KMnBr₃, Mn and KBr, has Δμ = −1.64 eV for K, 0.05 eV for Mn, −2.34 eV for Se and −2.20 eV for Br.

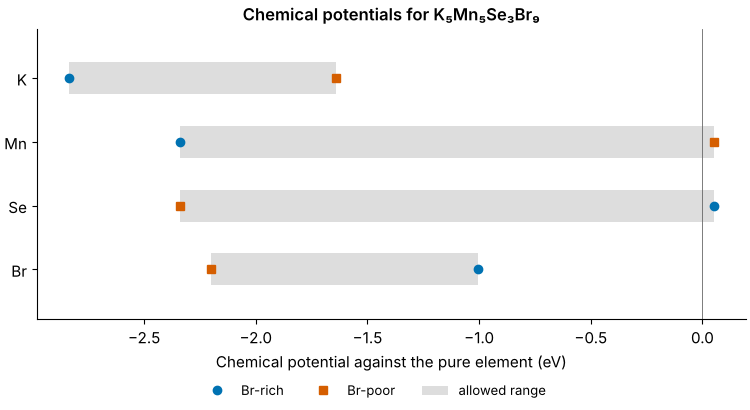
The range over which each element's chemical potential can vary, and its values under the two conditions that are used. The ranges aren't independent, since the potentials must add up to the crystal's own energy.

### Choosing each defect's site

The small cell has 22 distinct sites, and the widest corners of the atoms' Voronoi cells give 8 distinct voids. Its vectors are (0.000, −8.381, 0.000), (10.835, 2.095, 0.007) and (−4.326, 0.000, 14.356) Å.

| Site | Fractional coordinates | In the small cell | Nearest atom (Å) |
|---|---|---|---|
| K1 | 0.917 0.669 0.651 | 2 |  |
| K2 | 0.882 0.529 0.927 | 2 |  |
| K3 | 0.804 0.215 0.420 | 2 |  |
| K4 | 0.189 0.756 0.209 | 2 |  |
| K5 | 0.771 0.084 0.711 | 2 |  |
| Mn1 | 0.839 0.357 0.186 | 2 |  |
| Mn2 | 0.975 0.902 0.476 | 2 |  |
| Mn3 | 0.147 0.588 0.404 | 2 |  |
| Mn4 | 0.226 0.904 0.949 | 2 |  |
| Mn5 | 0.053 0.211 0.961 | 2 |  |
| Se1 | 0.203 0.812 0.529 | 2 |  |
| Se2 | 0.895 0.581 0.306 | 2 |  |
| Se3 | 0.788 0.152 0.033 | 2 |  |
| Br1 | 0.169 0.675 0.827 | 2 |  |
| Br2 | 0.990 0.960 0.324 | 2 |  |
| Br3 | 0.076 0.305 0.825 | 2 |  |
| Br4 | 0.065 0.263 0.255 | 2 |  |
| Br5 | 0.989 0.958 0.831 | 2 |  |
| Br6 | 0.114 0.459 0.080 | 2 |  |
| Br7 | 0.114 0.457 0.521 | 2 |  |
| Br8 | 0.960 0.839 0.046 | 2 |  |
| Br9 | 0.035 0.141 0.570 | 2 |  |
| void 1 | 0.843 0.374 0.675 | 2 | 3.31 |
| void 2 | 0.759 0.036 0.198 | 2 | 3.09 |
| void 3 | 0.422 0.451 0.726 | 2 | 2.93 |
| void 4 | 0.803 0.451 0.726 | 2 | 2.93 |
| void 5 | 0.206 0.834 0.715 | 2 | 2.73 |
| void 6 | 0.668 0.672 0.018 | 2 | 2.73 |
| void 7 | 0.406 0.623 0.114 | 2 | 2.7 |
| void 8 | 0.450 0.911 0.651 | 2 | 2.62 |

Every vacancy, interstitial and antisite was first relaxed, shaken and neutral, in the potential PET-MAD, with the far atoms held, and the lowest site of each kind went on to DFT. Cations and anions were put on one another's sites only where their electronegativities are close. Such a potential knows no charge states, so a charged defect may prefer another site. The table gives the energy that it returned for each, in eV, with a star where the relaxation hadn't ended. The perfect supercell's was −395.481.

| Defect | Sites | Chosen |
|---|---|---|
| K vacancy | K1 −392.459; K2 −392.348; K3 −391.916; K4 −392.413; K5 −392.393 | K1 |
| K interstitial | void 1 −397.686; void 2 −398.242; void 3 −397.681; void 4 −397.684; void 5 −397.454*; void 6 −397.776*; void 7 −396.443; void 8 −397.437 | void 2 |
| K-on-Mn antisite | Mn1 −391.210; Mn2 −390.490; Mn3 −390.253; Mn4 −392.251; Mn5 −390.875 | Mn4 |
| Mn vacancy | Mn1 −388.094; Mn2 −387.744; Mn3 −387.450; Mn4 −388.890; Mn5 −388.103 | Mn4 |
| Mn interstitial | void 1 −399.589*; void 2 −402.287; void 3 −399.617*; void 4 −399.612*; void 5 −404.023*; void 6 −400.298*; void 7 −404.094; void 8 −404.292 | void 8 |
| Mn-on-K antisite | K1 −397.195; K2 −396.604*; K3 −396.976*; K4 −395.635*; K5 −397.721 | K5 |
| Se vacancy | Se1 −387.318*; Se2 −388.303*; Se3 −388.174 | Se2 |
| Se interstitial | void 1 −398.432; void 2 −399.126; void 3 −398.429; void 4 −398.427; void 5 −400.031*; void 6 −399.051; void 7 −398.975; void 8 −400.043 | void 8 |
| Se-on-Br antisite | Br1 −396.484; Br2 −396.718; Br3 −396.693; Br4 −397.932*; Br5 −398.431; Br6 −398.069; Br7 −396.723; Br8 −397.118; Br9 −396.719 | Br5 |
| Br vacancy | Br1 −390.637; Br2 −390.853; Br3 −391.363*; Br4 −391.318; Br5 −390.959; Br6 −390.801; Br7 −390.894*; Br8 −390.818; Br9 −390.668* | Br3 |
| Br interstitial | void 1 −398.949; void 2 −398.265*; void 3 −398.945; void 4 −398.947; void 5 −398.605; void 6 −398.404; void 7 −398.122*; void 8 −399.267 | void 8 |
| Br-on-Se antisite | Se1 −392.579; Se2 −392.995; Se3 −392.807 | Se2 |

Together these 76 relaxations took 4 min of wall time on 60 CPU cores.

As a check on that choice, the same relaxations were made in PET-OMat. The two potentials move the perfect crystal's atoms from DFT's places by 0.32 and 0.01 Å (root mean square). Where the second prefers another site, that one went to DFT too, and the lower energy counts.

| Defect | Sites |
|---|---|
| K vacancy | K1 −393.552; K2 −393.688; K3 −393.346; K4 −393.651; K5 −393.642 |
| K interstitial | void 1 −398.838; void 2 −398.903; void 3 −398.841; void 4 −398.839; void 5 −397.116; void 6 −398.643*; void 7 −397.199; void 8 −398.691 |
| K-on-Mn antisite | Mn1 −390.414; Mn2 −389.570; Mn3 −389.532; Mn4 −390.977; Mn5 −389.717 |
| Mn vacancy | Mn1 −387.152; Mn2 −386.293; Mn3 −386.237; Mn4 −387.503; Mn5 −386.824 |
| Mn interstitial | void 1 −402.398; void 2 −403.513; void 3 −402.771*; void 4 −402.776; void 5 −403.435*; void 6 −402.873; void 7 −403.389; void 8 −403.280 |
| Mn-on-K antisite | K1 −401.197; K2 −400.913; K3 −400.809; K4 −401.488; K5 −401.277 |
| Se vacancy | Se1 −389.948; Se2 −390.179; Se3 −389.878 |
| Se interstitial | void 1 −398.248; void 2 −398.831; void 3 −398.239; void 4 −398.240; void 5 −399.268; void 6 −398.886; void 7 −398.148; void 8 −399.262* |
| Se-on-Br antisite | Br1 −397.294; Br2 −397.128; Br3 −397.290; Br4 −397.800; Br5 −398.151; Br6 −398.096; Br7 −397.165; Br8 −397.898; Br9 −397.123 |
| Br vacancy | Br1 −392.638; Br2 −392.880; Br3 −392.594; Br4 −393.050; Br5 −392.742; Br6 −392.732; Br7 −392.690; Br8 −392.558; Br9 −393.119 |
| Br interstitial | void 1 −398.767; void 2 −398.402; void 3 −398.758; void 4 −398.761; void 5 −397.864; void 6 −398.174; void 7 −397.958; void 8 −398.071* |
| Br-on-Se antisite | Se1 −394.792; Se2 −394.946; Se3 −394.621 |

Together these 76 relaxations took 1 min of wall time on 60 CPU cores.

### How a charged supercell is read

A charged supercell has a neutralising background, and its charge meets its own images. The correction is that of Kumagai and Oba: the energy of a point charge's lattice in the permittivity above is taken away, and so is q times the constant by which the potential at the far atoms differs from that point charge's. The scatter about that constant, to which strain, shifted layers and any carrier held far from the defect also add, goes into the error bar. One thing is added to their method. A host atom whose potential misses the far atoms' median by over 1.5 V, and five times their median miss, has usually changed its charge or its bonds. So it and its nearest neighbours aren't counted among the far atoms.

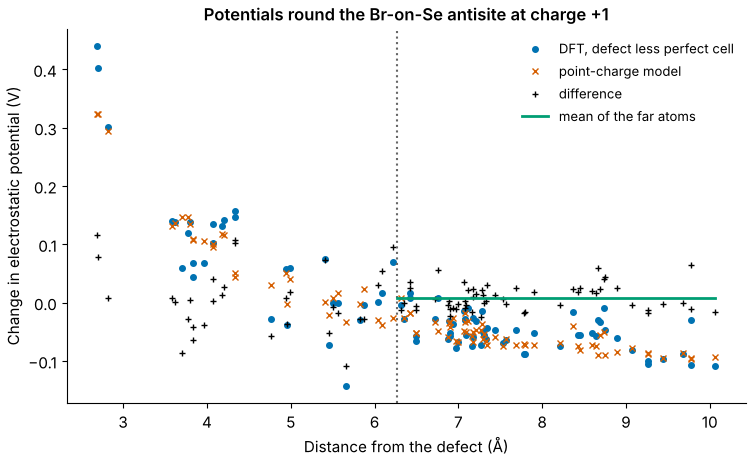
The change in potential at each atom round the Br-on-Se antisite at charge +1, against that of a screened point charge. Beyond the dotted line, at 6.26 Å, the difference averages 0.008 V and scatters by 0.021 V.

Each defect's orbitals are measured from the perfect supercell's highest filled level, 0.230 eV, after aligning the two cells' mean potentials. Those well inside its gap, which ends at 2.93 eV on this scale, are listed, with the last filled and first empty ones. That highest level isn't E_v, since the supercell's one k-point misses the true band edges. In the same functional those lie at −0.01 and 2.82 eV on this scale. Atoms are numbered as in each supercell.

An orbital spans 1/Σw² atoms, where w are its shares in the atoms' spheres. The perfect supercell's highest filled and lowest empty orbitals span 16.3 and 7.2. A carrier counts as gone to a band if its orbital spans over 40% as many atoms as that band's, and lies no more than 0.35 eV into the gap from it. If the orbital closely resembles the band's own, twice that depth is allowed. An orbital that spans at most 12 atoms, and is centred within 3.2 Å of the defect, always counts as the defect's own. So does one that is mostly on a single ion, or whose band's edge is itself a level of single ions.

### The defects, one by one

Each energy's error bar adds these in quadrature, in this order: its change with the second sampling of k, the charge times the scatter of the far atoms' potentials, and the energy that the optimiser still expected to gain, or that of the last three steps where a large force was left. The sum goes up to the next 0.01 eV, unless it's within 0.003 eV of the one below, and is never under 0.01 eV. In VASP's lines F is the free energy and E0 the energy without smearing, which is the one used, and the count of steps starts again whenever the program did. Each defect's first charges were guessed from its ions' nominal charges or valence electrons, and go up to three steps towards neutral or just past it. The cheaper defects at least got a further charge where the last was stable and wouldn't repel another carrier, or lost a carrier to a band, and some a second start where two charges had relaxed to different structures. A transition level's error bar is found in the same way, from the difference of its two states' changes with k and from their other parts, over the change of charge.

The nominal charges, +1 for K, +2 for Mn, −2 for Se and −1 for Br, balance the formula and choose the charges and dopants that are tried. They needn't be the ions' real ones.

#### The K vacancy, on site K1

##### Charge +1

VASP printed this energy after each step of the relaxation, in eV, and then these last iterations.

```
   1 F= -.11516281E+04 E0= -.11516280E+04  d E =-.242013E-03  mag=    -0.0051
   1 F= -.11521787E+04 E0= -.11521787E+04  d E =-.115218E+04  mag=    -0.0002
   2 F= -.11522656E+04 E0= -.11522656E+04  d E =-.115227E+04  mag=     0.0002
   3 F= -.11522899E+04 E0= -.11522899E+04  d E =-.115229E+04  mag=    -0.0004
   4 F= -.11523184E+04 E0= -.11523184E+04  d E =-.115232E+04  mag=    -0.0006
   5 F= -.11523580E+04 E0= -.11523580E+04  d E =-.115236E+04  mag=    -0.0003
   6 F= -.11523421E+04 E0= -.11523421E+04  d E =-.115234E+04  mag=    -0.0001
   7 F= -.11524235E+04 E0= -.11524235E+04  d E =-.115242E+04  mag=     0.0001
   8 F= -.11524667E+04 E0= -.11524667E+04  d E =-.115247E+04  mag=    -0.0001
   9 F= -.11524830E+04 E0= -.11524830E+04  d E =-.115248E+04  mag=    -0.0000
  10 F= -.11525097E+04 E0= -.11525097E+04  d E =-.115251E+04  mag=     0.0000
  11 F= -.11525153E+04 E0= -.11525153E+04  d E =-.115252E+04  mag=    -0.0001
  12 F= -.11525210E+04 E0= -.11525210E+04  d E =-.115252E+04  mag=    -0.0000
  13 F= -.11525079E+04 E0= -.11525079E+04  d E =-.115251E+04  mag=     0.0001
  14 F= -.11525252E+04 E0= -.11525252E+04  d E =-.115253E+04  mag=     0.0000
  15 F= -.11525252E+04 E0= -.11525252E+04  d E =-.115253E+04  mag=     0.0001
  16 F= -.11525259E+04 E0= -.11525259E+04  d E =-.115253E+04  mag=     0.0000
  17 F= -.11525268E+04 E0= -.11525268E+04  d E =-.115253E+04  mag=    -0.0000
  18 F= -.11525263E+04 E0= -.11525263E+04  d E =-.115253E+04  mag=     0.0000
  19 F= -.11525278E+04 E0= -.11525278E+04  d E =-.115253E+04  mag=     0.0001
  20 F= -.11525292E+04 E0= -.11525292E+04  d E =-.115253E+04  mag=     0.0000
  21 F= -.11525288E+04 E0= -.11525288E+04  d E =-.115253E+04  mag=     0.0000
   1 F= -.11525307E+04 E0= -.11525307E+04  d E =-.725439E-39  mag=     0.0000

       N       E                     dE             d eps       ncg     rms          rms(c)
...
DAV:   4    -0.115252980329E+04    0.50315E-01   -0.17850E-01  1772   0.150E+00    0.630E-01
DAV:   5    -0.115253290618E+04   -0.31029E-02   -0.63251E-02  1656   0.580E-01    0.548E-01
DAV:   6    -0.115253266652E+04    0.23966E-03   -0.36716E-03  1584   0.163E-01    0.399E-01
DAV:   7    -0.115253191760E+04    0.74893E-03   -0.63118E-04  1088   0.103E-01    0.309E-01
DAV:   8    -0.115253082827E+04    0.10893E-02   -0.22258E-03  1520   0.182E-01    0.130E-01
DAV:   9    -0.115253070229E+04    0.12599E-03   -0.13988E-03  1400   0.786E-02
   1 F= -.11525307E+04 E0= -.11525307E+04  d E =-.725439E-39  mag=     0.0000

  free  energy   TOTEN  =     -1152.53070229 eV
  energy  without entropy=    -1152.53070229  energy(sigma->0) =    -1152.53070229
```

It has 2 holes more than the nominal charges would give. It started from the perfect crystal's positions, with the bonds round one or two ions bent to hold the extra charge, slightly shaken. In 23 steps F fell by 0.90 eV, E0 ended at −1152.5307 eV, and the largest force ended at 0.044 eV/Å. The cell's moment is 0.00 μB, against 0.00 without the defect. The relaxation and the second sampling of k took 47 min of wall time on 16 CPU cores.

Its atoms are K 1 to 19, Mn 20 to 39, Se 40 to 51 and Br 52 to 87. These are the relaxed atoms nearest to the defect, and any others that moved far, with the moments that VASP found in their spheres.

| Atom | From the defect (Å) | Offset x, y, z (Å) | Moved (Å) | Moment (μB) |
|---|---|---|---|---|
| Br76 | 3.27 | −1.68 −2.10 −1.87 | 0.02 | 0.01 |
| Br67 | 3.28 | −1.76 2.07 −1.84 | 0.07 | −0.01 |
| Br61 | 3.39 | −0.62 2.11 2.58 | 0.08 | 0.02 |
| Br70 | 3.39 | −0.65 −2.13 2.56 | 0.05 | −0.02 |
| Br56 | 3.59 | 2.34 −0.03 2.71 | 0.12 | 0.03 |
| Se43 | 3.65 | 1.89 2.22 −2.20 | 0.55 | 0.20 |
| Se46 | 3.69 | 1.94 −2.18 −2.25 | 0.57 | −0.20 |
| K5 | 4.07 | −0.03 4.07 0.04 | 0.13 | 0.00 |
| K15 | 4.09 | 0.01 −4.09 0.03 | 0.11 | 0.00 |
| Mn21 | 4.23 | 2.99 0.06 −2.99 | 0.58 | −4.49 |
| Mn27 | 4.30 | −0.11 2.14 −3.74 | 0.42 | −4.23 |
| Mn32 | 4.37 | −0.06 −2.16 −3.79 | 0.41 | 4.20 |
| K1 | 4.64 | −2.64 0.00 3.82 | 0.16 | 0.00 |
| K9 | 4.71 | 4.12 −2.08 0.91 | 0.17 | 0.00 |
| Br60 | 5.15 | 4.99 0.01 −1.29 | 0.55 | −0.03 |
| Mn26 | 6.07 | 3.22 4.34 −2.76 | 0.30 | 4.50 |
| Br73 | 6.23 | −2.23 −2.08 −5.44 | 0.43 | −0.02 |
| Br64 | 6.24 | −2.24 2.09 −5.44 | 0.42 | 0.01 |

VASP's levels round the last filled one were these, in eV.

```
 spin component 1
 k-point     1 :       0.2300    0.2700   -0.2500
  band No.  band energies     occupation
    353      -0.3203      1.00000
    354      -0.2672      1.00000
    355      -0.2323      1.00000
    356      -0.1582      1.00000
    357      -0.0306      1.00000
    358       0.1221      1.00000
    359       0.6043      0.00000
    360       3.0850      0.00000
    361       3.2189      0.00000
    362       3.3051      0.00000
    363       3.3258      0.00000
    364       3.3886      0.00000
 spin component 2
 k-point     1 :       0.2300    0.2700   -0.2500
  band No.  band energies     occupation
    353      -0.3242      1.00000
    354      -0.2469      1.00000
    355      -0.1414      1.00000
    356      -0.1011      1.00000
    357      -0.0462      1.00000
    358       0.0852      1.00000
    359       0.5850      0.00000
    360       3.0812      0.00000
    361       3.2134      0.00000
    362       3.2610      0.00000
    363       3.3674      0.00000
    364       3.4021      0.00000
```

The mean potential at the atoms differs from the perfect cell's so that +0.096 eV is added to each, and the perfect cell's highest filled level, 0.230 eV, is taken away. The shares are from VASP's projections on the atoms.

| Spin | Band | Level (eV) | Filling | Atoms spanned | Largest shares |
|---|---|---|---|---|---|
| up | 358 | −0.01 | 1.00 | 7.9 | Se40 22%, Mn22 17%, Se47 17% |
| up | 359 | 0.47 | 0.00 | 5 | Mn32 30%, Se46 29%, Se50 9% |
| down | 358 | −0.05 | 1.00 | 8.7 | Se49 21%, Mn37 17%, Se50 14% |
| down | 359 | 0.45 | 0.00 | 5.3 | Se43 29%, Mn27 27%, Se44 15% |

VASP's potentials at the atoms were these, in eV.

```
       1 -15.8248       2 -15.8134       3 -16.0366       4 -15.8074       5 -15.9578
       6 -15.9571       7 -15.8947       8 -16.0612       9 -16.0000      10 -15.9443
      11 -16.0487      12 -15.9087      13 -16.0292      14 -16.0086      15 -15.9396
      16 -15.9282      17 -15.8272      18 -16.0210      19 -15.8083      20 -79.6080
      21 -79.0392      22 -78.9359      23 -79.6840      24 -79.1475      25 -79.5874
      26 -78.9382      27 -79.6839      28 -79.5914      29 -79.1787      30 -79.3990
      31 -78.9217      32 -79.7297      33 -79.5910      34 -79.1536      35 -79.4855
      36 -79.0341      37 -78.8727      38 -79.6804      39 -79.1610      40 -60.6035
      41 -60.9643      42 -60.9226      43 -61.2506      44 -61.0219      45 -60.8869
      46 -61.2388      47 -60.5659      48 -60.8564      49 -60.6046      50 -60.8364
      51 -60.9029      52 -69.2041      53 -69.1598      54 -69.3611      55 -69.5293
      56 -69.7210      57 -69.8892      58 -69.1412      59 -69.5784      60 -69.0806
      61 -68.9157      62 -69.1845      63 -69.3344      64 -69.9847      65 -69.8237
      66 -69.9224      67 -68.9825      68 -69.6286      69 -69.0969      70 -68.9112
      71 -69.1490      72 -69.3162      73 -70.0185      74 -69.8378      75 -69.8279
      76 -68.9601      77 -69.6832      78 -68.9656      79 -69.1782      80 -69.2088
      81 -69.3399      82 -69.4622      83 -69.8221      84 -69.8358      85 -69.0958
      86 -69.5881      87 -69.0366
```

The point-charge model gives +0.185 eV for the images. Beyond 6.26 Å the 56 far atoms' potentials differ from the model's by +0.131 V, with a scatter of 0.136 V. So E_corr = 0.185 − (+1)(0.131) = +0.054 eV.

E_defect − E_perfect = −1152.5307 − (−1161.6506) = 9.120 eV.

With the second sampling of k the same atoms gave this.

```
   1 F= -.11525574E+04 E0= -.11525574E+04  d E =-.361473E-19  mag=    -0.0000
```

There the difference is −1152.5574 − (−1161.6801) = 9.123 eV. The error bar is √(0.003² + 0.136² + 0.005²), which is rounded to 0.14 eV.

Against the pure elements, with E_F = 0, E_f = 9.120 + (0.054) + (−5.709) + (+1)(0.223) = 3.69 ± 0.14 eV. It becomes 3.69 + (−2.84) = 0.85 eV when Br-rich and 3.69 + (−1.64) = 2.05 eV when Br-poor.

##### Charge 0

VASP printed this energy after each step of the relaxation, in eV, and then these last iterations.

```
   1 F= -.11518287E+04 E0= -.11518239E+04  d E =-.965774E-02  mag=     0.4303
   1 F= -.11520380E+04 E0= -.11520330E+04  d E =-.115204E+04  mag=     0.3944
   2 F= -.11520676E+04 E0= -.11520627E+04  d E =-.115207E+04  mag=     0.3968
   3 F= -.11520769E+04 E0= -.11520722E+04  d E =-.115208E+04  mag=     0.4111
   4 F= -.11520616E+04 E0= -.11520574E+04  d E =-.115206E+04  mag=     0.5320
   5 F= -.11520812E+04 E0= -.11520769E+04  d E =-.115208E+04  mag=     0.5396
   6 F= -.11520778E+04 E0= -.11520740E+04  d E =-.115208E+04  mag=     0.5783
   7 F= -.11520871E+04 E0= -.11520839E+04  d E =-.115209E+04  mag=     0.6886
   8 F= -.11520904E+04 E0= -.11520884E+04  d E =-.115209E+04  mag=     0.8278
   9 F= -.11520951E+04 E0= -.11520950E+04  d E =-.115210E+04  mag=     0.9636
  10 F= -.11521085E+04 E0= -.11521085E+04  d E =-.115211E+04  mag=     1.0068
  11 F= -.11521275E+04 E0= -.11521275E+04  d E =-.115213E+04  mag=     0.9967
  12 F= -.11519668E+04 E0= -.11519668E+04  d E =-.115197E+04  mag=     1.0161
  13 F= -.11521325E+04 E0= -.11521325E+04  d E =-.115213E+04  mag=     1.0023
  14 F= -.11521521E+04 E0= -.11521521E+04  d E =-.115215E+04  mag=     0.9988
  15 F= -.11521399E+04 E0= -.11521399E+04  d E =-.115214E+04  mag=     1.0018
  16 F= -.11521584E+04 E0= -.11521584E+04  d E =-.115216E+04  mag=     0.9988
  17 F= -.11521546E+04 E0= -.11521546E+04  d E =-.115215E+04  mag=     0.9983
  18 F= -.11521625E+04 E0= -.11521625E+04  d E =-.115216E+04  mag=     1.0002
  19 F= -.11521621E+04 E0= -.11521621E+04  d E =-.115216E+04  mag=     0.9985
  20 F= -.11521628E+04 E0= -.11521628E+04  d E =-.115216E+04  mag=     0.9988
  21 F= -.11521620E+04 E0= -.11521620E+04  d E =-.115216E+04  mag=     1.0021
  22 F= -.11521641E+04 E0= -.11521641E+04  d E =-.115216E+04  mag=     0.9997
  23 F= -.11521628E+04 E0= -.11521628E+04  d E =-.115216E+04  mag=     0.9987
   1 F= -.11521647E+04 E0= -.11521647E+04  d E =-.142529E-24  mag=     1.0000
   1 F= -.11521508E+04 E0= -.11521508E+04  d E =-.193460E-39  mag=     0.9987

       N       E                     dE             d eps       ncg     rms          rms(c)
...
DAV:  12    -0.115215407380E+04    0.14775E-02   -0.10489E-03  1320   0.164E-01    0.259E-01
DAV:  13    -0.115215085311E+04    0.32207E-02   -0.77898E-03  1760   0.395E-01    0.185E-01
DAV:  14    -0.115215089221E+04   -0.39099E-04   -0.96099E-03  1528   0.178E-01    0.147E-01
DAV:  15    -0.115215103764E+04   -0.14543E-03   -0.18889E-03  1472   0.829E-02    0.105E-01
DAV:  16    -0.115215085905E+04    0.17859E-03   -0.53453E-04  1064   0.113E-01    0.740E-02
DAV:  17    -0.115215083729E+04    0.21755E-04   -0.10523E-03  1288   0.850E-02
   1 F= -.11521508E+04 E0= -.11521508E+04  d E =-.193460E-39  mag=     0.9987

  free  energy   TOTEN  =     -1152.15083729 eV
  energy  without entropy=    -1152.15083729  energy(sigma->0) =    -1152.15083729
```

It has 1 hole more than the nominal charges would give. It started from PET-MAD's structure, with the bonds round one or two ions bent to hold the extra charge, slightly shaken. In 26 steps F fell by 0.32 eV, E0 ended at −1152.1508 eV, and the largest force ended at 0.106 eV/Å. The cell's moment is 1.00 μB, against 0.00 without the defect. The relaxation and the second sampling of k took 88 min of wall time on 16 CPU cores.

Its atoms are K 1 to 19, Mn 20 to 39, Se 40 to 51 and Br 52 to 87. These are the relaxed atoms nearest to the defect, and any others that moved far, with the moments that VASP found in their spheres.

| Atom | From the defect (Å) | Offset x, y, z (Å) | Moved (Å) | Moment (μB) |
|---|---|---|---|---|
| Br67 | 3.27 | −1.69 2.07 −1.88 | 0.04 | −0.02 |
| Br76 | 3.36 | −1.74 −2.13 −1.93 | 0.08 | 0.02 |
| Br61 | 3.37 | −0.65 2.09 2.56 | 0.06 | 0.02 |
| Br70 | 3.42 | −0.71 −2.11 2.59 | 0.08 | −0.02 |
| Se46 | 3.51 | 2.12 −2.15 −1.80 | 0.08 | 0.02 |
| Br56 | 3.55 | 2.34 −0.04 2.67 | 0.09 | 0.03 |
| Se43 | 3.65 | 1.94 2.11 −2.27 | 0.57 | 0.20 |
| K15 | 4.02 | −0.01 −4.02 0.03 | 0.17 | 0.00 |
| K5 | 4.04 | 0.01 4.04 0.00 | 0.15 | 0.00 |
| Mn32 | 4.12 | 0.22 −2.13 −3.51 | 0.05 | 4.49 |
| Mn21 | 4.19 | 3.16 −0.09 −2.74 | 0.26 | −4.48 |
| Mn27 | 4.34 | −0.06 2.07 −3.81 | 0.40 | −4.21 |
| K14 | 4.71 | 4.13 2.06 0.92 | 0.15 | 0.00 |
| K1 | 4.71 | −2.68 0.02 3.87 | 0.09 | 0.00 |
| Mn26 | 6.03 | 3.18 4.29 −2.81 | 0.32 | 4.50 |
| Br64 | 6.26 | −2.25 2.10 −5.45 | 0.42 | 0.02 |

VASP's levels round the last filled one were these, in eV.

```
 spin component 1
 k-point     1 :       0.2300    0.2700   -0.2500
  band No.  band energies     occupation
    354      -0.2378      1.00000
    355      -0.1610      1.00000
    356      -0.1176      1.00000
    357       0.0567      1.00000
    358       0.1042      1.00000
    359       0.2070      1.00000
    360       3.0893      0.00000
    361       3.2309      0.00000
    362       3.3016      0.00000
    363       3.3557      0.00000
    364       3.3943      0.00000
    365       3.4351      0.00000
 spin component 2
 k-point     1 :       0.2300    0.2700   -0.2500
  band No.  band energies     occupation
    353      -0.2779      1.00000
    354      -0.2143      1.00000
    355      -0.1428      1.00000
    356      -0.1139      1.00000
    357       0.0373      1.00000
    358       0.1276      1.00000
    359       0.5825      0.00000
    360       3.1125      0.00000
    361       3.3030      0.00000
    362       3.3824      0.00000
    363       3.4149      0.00000
    364       3.4824      0.00000
```

The mean potential at the atoms differs from the perfect cell's so that +0.072 eV is added to each, and the perfect cell's highest filled level, 0.230 eV, is taken away. The shares are from VASP's projections on the atoms.

| Spin | Band | Level (eV) | Filling | Atoms spanned | Largest shares |
|---|---|---|---|---|---|
| up | 359 | 0.05 | 1.00 | 12.2 | Se46 18%, Mn32 15%, Se41 9% |
| up | 360 | 2.93 | 0.00 | 11.8 | Mn23 18%, Mn33 13%, Mn25 10% |
| down | 358 | −0.03 | 1.00 | 8.3 | Se49 19%, Se50 19%, Mn37 16% |
| down | 359 | 0.42 | 0.00 | 5.3 | Mn27 29%, Se43 28%, Se44 12% |

E_defect − E_perfect = −1152.1508 − (−1161.6506) = 9.500 eV.

With the second sampling of k the same atoms gave this.

```
   1 F= -.11521832E+04 E0= -.11521832E+04  d E =-.160876E-14  mag=     1.0000
```

There the difference is −1152.1832 − (−1161.6801) = 9.497 eV. The error bar is √(0.003² + 0.020²), which is rounded to 0.02 eV.

Against the pure elements, with E_F = 0, E_f = 9.500 + (−5.709) = 3.79 ± 0.02 eV. It becomes 3.79 + (−2.84) = 0.95 eV when Br-rich and 3.79 + (−1.64) = 2.15 eV when Br-poor.

##### Charge 0, another start, from the atoms of charge −1

VASP printed this energy after each step of the relaxation, in eV, and then these last iterations.

```
   1 F= -.11521620E+04 E0= -.11521565E+04  d E =-.109729E-01  mag=     0.1865
   1 F= -.11522230E+04 E0= -.11522179E+04  d E =-.115222E+04  mag=     0.3598
   2 F= -.11522322E+04 E0= -.11522281E+04  d E =-.115223E+04  mag=     0.5379
   3 F= -.11522265E+04 E0= -.11522243E+04  d E =-.115223E+04  mag=     0.8383
   4 F= -.11522393E+04 E0= -.11522379E+04  d E =-.115224E+04  mag=     0.8976
   5 F= -.11522314E+04 E0= -.11522310E+04  d E =-.115223E+04  mag=     0.9784
   6 F= -.11522459E+04 E0= -.11522457E+04  d E =-.115225E+04  mag=     0.9951
   7 F= -.11522457E+04 E0= -.11522452E+04  d E =-.115225E+04  mag=     0.9706
   8 F= -.11522470E+04 E0= -.11522466E+04  d E =-.115225E+04  mag=     0.9869
   9 F= -.11522233E+04 E0= -.11522233E+04  d E =-.115222E+04  mag=     0.9971
  10 F= -.11522470E+04 E0= -.11522469E+04  d E =-.115225E+04  mag=     0.9969
  11 F= -.11522478E+04 E0= -.11522478E+04  d E =-.115225E+04  mag=     1.0006
  12 F= -.11522176E+04 E0= -.11522176E+04  d E =-.115222E+04  mag=     0.9980
  13 F= -.11522475E+04 E0= -.11522475E+04  d E =-.115225E+04  mag=     0.9972
   1 F= -.11522472E+04 E0= -.11522472E+04  d E =-.764303E-04  mag=     0.9985

       N       E                     dE             d eps       ncg     rms          rms(c)
...
DAV:   6    -0.115225029834E+04    0.39352E-02   -0.21994E-02  1704   0.447E-01    0.601E-01
DAV:   7    -0.115224881200E+04    0.14863E-02   -0.88387E-03  1616   0.261E-01    0.318E-01
DAV:   8    -0.115224786094E+04    0.95107E-03   -0.29007E-03  1848   0.149E-01    0.203E-01
DAV:   9    -0.115224752709E+04    0.33385E-03   -0.10659E-03  1328   0.129E-01    0.112E-01
DAV:  10    -0.115224726096E+04    0.26613E-03   -0.48563E-04  1000   0.825E-02    0.490E-02
DAV:  11    -0.115224724914E+04    0.11813E-04   -0.32226E-04   880   0.327E-02
   1 F= -.11522472E+04 E0= -.11522472E+04  d E =-.764303E-04  mag=     0.9985

  free  energy   TOTEN  =     -1152.24724914 eV
  energy  without entropy=    -1152.24717271  energy(sigma->0) =    -1152.24721093
```

It started from an earlier relaxed structure of charge −1, whose atoms had ended in other places. In 15 steps F fell by 0.09 eV, E0 ended at −1152.2472 eV, and the largest force ended at 0.038 eV/Å. The cell's moment is 1.00 μB, against 0.00 without the defect. The relaxation and the second sampling of k took 69 min of wall time on 16 CPU cores.

Its atoms are K 1 to 19, Mn 20 to 39, Se 40 to 51 and Br 52 to 87. These are the relaxed atoms nearest to the defect, and any others that moved far, with the moments that VASP found in their spheres.

| Atom | From the defect (Å) | Offset x, y, z (Å) | Moved (Å) | Moment (μB) |
|---|---|---|---|---|
| Br63 | 3.15 | −1.95 2.02 −1.43 | 0.09 | −0.02 |
| Br72 | 3.19 | −1.98 −2.05 −1.43 | 0.06 | 0.02 |
| Br70 | 3.24 | 2.05 −2.07 −1.43 | 0.05 | −0.02 |
| Br61 | 3.28 | 2.09 2.08 −1.44 | 0.08 | 0.02 |
| Br59 | 3.40 | 2.92 0.01 1.74 | 0.08 | 0.00 |
| Br75 | 3.49 | −1.48 −2.16 2.31 | 0.14 | 0.04 |
| Br66 | 3.50 | −1.49 2.18 2.30 | 0.14 | −0.01 |
| K6 | 4.05 | 0.04 4.05 −0.01 | 0.15 | 0.00 |
| K16 | 4.06 | 0.03 −4.06 −0.01 | 0.13 | 0.00 |
| Mn34 | 4.16 | −3.58 −2.05 0.50 | 0.07 | 4.51 |
| Mn29 | 4.16 | −3.59 2.04 0.47 | 0.07 | −4.50 |
| Mn33 | 4.45 | 3.93 −2.05 0.32 | 0.07 | −4.58 |
| Mn28 | 4.47 | 3.96 2.05 0.33 | 0.04 | 4.58 |
| K8 | 4.63 | 1.30 2.05 3.94 | 0.08 | 0.00 |

VASP's levels round the last filled one were these, in eV.

```
 spin component 1
 k-point     1 :       0.2300    0.2700   -0.2500
  band No.  band energies     occupation
    354      -0.2939      1.00000
    355      -0.2552      1.00000
    356      -0.1860      1.00000
    357      -0.0799      1.00000
    358      -0.0196      1.00000
    359       0.1136      0.99921
    360       3.0933      0.00000
    361       3.2756      0.00000
    362       3.3512      0.00000
    363       3.3885      0.00000
    364       3.4341      0.00000
    365       3.4609      0.00000
 spin component 2
 k-point     1 :       0.2300    0.2700   -0.2500
  band No.  band energies     occupation
    353      -0.2804      1.00000
    354      -0.2633      1.00000
    355      -0.2404      1.00000
    356      -0.1687      1.00000
    357      -0.0666      1.00000
    358       0.0902      1.00000
    359       0.2030      0.00079
    360       3.1885      0.00000
    361       3.4022      0.00000
    362       3.4226      0.00000
    363       3.4598      0.00000
    364       3.5445      0.00000
```

The mean potential at the atoms differs from the perfect cell's so that +0.073 eV is added to each, and the perfect cell's highest filled level, 0.230 eV, is taken away. The shares are from VASP's projections on the atoms.

| Spin | Band | Level (eV) | Filling | Atoms spanned | Largest shares |
|---|---|---|---|---|---|
| up | 359 | −0.04 | 1.00 | 14.5 | Se41 13%, Mn20 13%, Se46 11% |
| up | 360 | 2.94 | 0.00 | 11.1 | Mn35 17%, Mn25 15%, Mn23 14% |
| down | 358 | −0.07 | 1.00 | 16.3 | Se44 10%, Se50 10%, Mn25 9% |
| down | 359 | 0.05 | 0.00 | 17.1 | Se50 10%, Mn35 10%, Se44 10% |

The orbital that holds the hole, or part of it, spans 17.1 atoms and lies near the valence band's edge, so the hole has gone to the band. Another start for this charge left no carrier in a band, and that one counts as the defect's own state. Its cell's energy is 0.10 eV higher than this, so in this functional it is only metastable.

Another start, from K2, ended at nearly the same energy, in 33 min of wall time on 16 CPU cores.

```
1 F= -.11522426E+04 E0= -.11522423E+04  d E =-.551242E-03  mag=     0.9861
```

##### Charge −1, from K2

VASP printed this energy after each step of the relaxation, in eV, and then these last iterations.

```
   1 F= -.11518455E+04 E0= -.11518455E+04  d E =-.112132E-19  mag=     0.0000
   1 F= -.11520271E+04 E0= -.11520271E+04  d E =-.115203E+04  mag=     0.0000
   2 F= -.11520473E+04 E0= -.11520473E+04  d E =-.115205E+04  mag=     0.0000
   3 F= -.11520545E+04 E0= -.11520545E+04  d E =-.115205E+04  mag=     0.0000
   4 F= -.11520540E+04 E0= -.11520540E+04  d E =-.115205E+04  mag=    -0.0000
   5 F= -.11520542E+04 E0= -.11520542E+04  d E =-.115205E+04  mag=    -0.0000
   6 F= -.11520551E+04 E0= -.11520551E+04  d E =-.115206E+04  mag=    -0.0000
   7 F= -.11520595E+04 E0= -.11520595E+04  d E =-.115206E+04  mag=     0.0000
   8 F= -.11520613E+04 E0= -.11520613E+04  d E =-.115206E+04  mag=     0.0000
   9 F= -.11520609E+04 E0= -.11520609E+04  d E =-.115206E+04  mag=     0.0000
  10 F= -.11520576E+04 E0= -.11520576E+04  d E =-.115206E+04  mag=    -0.0000
  11 F= -.11520614E+04 E0= -.11520614E+04  d E =-.115206E+04  mag=    -0.0000
  12 F= -.11520596E+04 E0= -.11520596E+04  d E =-.115206E+04  mag=     0.0000
  13 F= -.11520626E+04 E0= -.11520626E+04  d E =-.115206E+04  mag=    -0.0000
  14 F= -.11520619E+04 E0= -.11520619E+04  d E =-.115206E+04  mag=     0.0000
   1 F= -.11520593E+04 E0= -.11520593E+04  d E =-.145509E-14  mag=     0.0000

       N       E                     dE             d eps       ncg     rms          rms(c)
...
DAV:   5    -0.115206501753E+04   -0.75987E-02   -0.20845E-01  1672   0.105E+00    0.853E-01
DAV:   6    -0.115206493284E+04    0.84691E-04   -0.12256E-02  1648   0.261E-01    0.657E-01
DAV:   7    -0.115206225318E+04    0.26797E-02   -0.20852E-03  1504   0.214E-01    0.397E-01
DAV:   8    -0.115205977972E+04    0.24735E-02   -0.41499E-03  1624   0.272E-01    0.141E-01
DAV:   9    -0.115205928812E+04    0.49161E-03   -0.32939E-03  1592   0.137E-01    0.123E-01
DAV:  10    -0.115205931795E+04   -0.29829E-04   -0.89110E-04  1408   0.466E-02
   1 F= -.11520593E+04 E0= -.11520593E+04  d E =-.145509E-14  mag=     0.0000

  free  energy   TOTEN  =     -1152.05931795 eV
  energy  without entropy=    -1152.05931795  energy(sigma->0) =    -1152.05931795
```

At this charge every ion could keep its nominal one. It started from the perfect crystal's positions, slightly shaken. In 16 steps F fell by 0.21 eV, E0 ended at −1152.0593 eV, and the largest force ended at 0.054 eV/Å. The cell's moment is 0.00 μB, against 0.00 without the defect. The relaxation and the second sampling of k took 34 min of wall time on 16 CPU cores.

Its atoms are K 1 to 19, Mn 20 to 39, Se 40 to 51 and Br 52 to 87. These are the relaxed atoms nearest to the defect, and any others that moved far, with the moments that VASP found in their spheres.

| Atom | From the defect (Å) | Offset x, y, z (Å) | Moved (Å) | Moment (μB) |
|---|---|---|---|---|
| Br63 | 3.17 | −1.95 2.03 −1.45 | 0.07 | −0.02 |
| Br72 | 3.21 | −1.99 −2.06 −1.44 | 0.04 | 0.02 |
| Br70 | 3.24 | 2.05 −2.07 −1.43 | 0.05 | −0.01 |
| Br61 | 3.27 | 2.06 2.09 −1.45 | 0.05 | 0.02 |
| Br59 | 3.39 | 2.91 0.00 1.73 | 0.07 | 0.00 |
| Br75 | 3.43 | −1.48 −2.10 2.27 | 0.09 | 0.02 |
| Br66 | 3.44 | −1.48 2.12 2.27 | 0.09 | −0.03 |
| K16 | 4.06 | 0.01 −4.06 0.01 | 0.14 | 0.00 |
| K6 | 4.06 | 0.02 4.06 0.01 | 0.13 | 0.00 |
| Mn29 | 4.14 | −3.58 2.03 0.47 | 0.08 | −4.50 |
| Mn34 | 4.17 | −3.59 −2.05 0.49 | 0.06 | 4.50 |
| Mn28 | 4.46 | 3.95 2.04 0.30 | 0.04 | 4.58 |
| Mn33 | 4.46 | 3.95 −2.06 0.32 | 0.06 | −4.58 |
| K8 | 4.63 | 1.28 2.05 3.94 | 0.08 | 0.00 |

VASP's levels round the last filled one were these, in eV.

```
 spin component 1
 k-point     1 :       0.2300    0.2700   -0.2500
  band No.  band energies     occupation
    354      -0.2501      1.00000
    355      -0.2392      1.00000
    356      -0.1418      1.00000
    357       0.0051      1.00000
    358       0.0375      1.00000
    359       0.1441      1.00000
    360       3.1634      0.00000
    361       3.3731      0.00000
    362       3.4417      0.00000
    363       3.4939      0.00000
    364       3.5232      0.00000
    365       3.5450      0.00000
 spin component 2
 k-point     1 :       0.2300    0.2700   -0.2500
  band No.  band energies     occupation
    354      -0.2472      1.00000
    355      -0.2350      1.00000
    356      -0.1403      1.00000
    357       0.0085      1.00000
    358       0.0614      1.00000
    359       0.1687      1.00000
    360       3.1735      0.00000
    361       3.3975      0.00000
    362       3.4086      0.00000
    363       3.4554      0.00000
    364       3.5219      0.00000
    365       3.5433      0.00000
```

The mean potential at the atoms differs from the perfect cell's so that +0.046 eV is added to each, and the perfect cell's highest filled level, 0.230 eV, is taken away. The shares are from VASP's projections on the atoms.

| Spin | Band | Level (eV) | Filling | Atoms spanned | Largest shares |
|---|---|---|---|---|---|
| up | 359 | −0.04 | 1.00 | 16.4 | Se41 12%, Mn20 12%, Se47 8% |
| up | 360 | 2.98 | 0.00 | 9.3 | Mn23 25%, Mn33 16%, Mn25 7% |
| down | 359 | −0.02 | 1.00 | 17.1 | Se50 11%, Mn35 11%, Se44 9% |
| down | 360 | 2.99 | 0.00 | 9.2 | Mn38 23%, Mn28 18%, Mn30 8% |

VASP's potentials at the atoms were these, in eV.

```
       1 -16.0248       2 -15.9603       3 -16.1006       4 -15.8444       5 -16.1003
       6 -16.0214       7 -15.9828       8 -16.1139       9 -15.9416      10 -16.1630
      11 -16.1131      12 -15.9927      13 -16.1045      14 -15.9659      15 -16.0961
      16 -15.9781      17 -15.9511      18 -16.1004      19 -15.8890      20 -79.3437
      21 -79.0156      22 -78.8537      23 -79.7030      24 -79.1818      25 -79.3432
      26 -79.0117      27 -78.8288      28 -79.6328      29 -79.0483      30 -79.3920
      31 -79.0060      32 -78.8322      33 -79.6168      34 -79.0354      35 -79.3246
      36 -79.0126      37 -78.8518      38 -79.6940      39 -79.1685      40 -60.7022
      41 -60.5106      42 -60.8092      43 -60.6783      44 -60.5084      45 -60.8376
      46 -60.6981      47 -60.5277      48 -60.8868      49 -60.7000      50 -60.5227
      51 -60.8281      52 -69.3383      53 -69.2480      54 -69.4588      55 -69.3890
      56 -69.8001      57 -69.7588      58 -69.2066      59 -69.4903      60 -69.1047
      61 -69.0217      62 -69.2379      63 -69.0930      64 -69.3729      65 -69.8016
      66 -69.6783      67 -69.1557      68 -69.6683      69 -69.1059      70 -69.0011
      71 -69.2373      72 -69.0692      73 -69.3568      74 -69.7769      75 -69.6472
      76 -69.1531      77 -69.6500      78 -69.0881      79 -69.3318      80 -69.2431
      81 -69.4319      82 -69.3866      83 -69.7597      84 -69.7360      85 -69.1915
      86 -69.6791      87 -69.0621
```

The point-charge model gives +0.185 eV for the images. Beyond 6.26 Å the 60 far atoms' potentials differ from the model's by +0.029 V, with a scatter of 0.035 V. So E_corr = 0.185 − (−1)(0.029) = +0.214 eV.

E_defect − E_perfect = −1152.0593 − (−1161.6506) = 9.591 eV.

With the second sampling of k the same atoms gave this.

```
   1 F= -.11520918E+04 E0= -.11520918E+04  d E =-.241287E-27  mag=    -0.0000
```

There the difference is −1152.0918 − (−1161.6801) = 9.588 eV. The error bar is √(0.003² + 0.035² + 0.007²), which is rounded to 0.04 eV.

Against the pure elements, with E_F = 0, E_f = 9.591 + (0.214) + (−5.709) + (−1)(0.223) = 3.87 ± 0.04 eV. It becomes 3.87 + (−2.84) = 1.04 eV when Br-rich and 3.87 + (−1.64) = 2.23 eV when Br-poor.

##### Charge −1, another start

VASP printed this energy after each step of the relaxation, in eV, and then these last iterations.

```
   1 F= -.11516815E+04 E0= -.11516815E+04  d E =-.739743E-34  mag=     0.0000
   1 F= -.11518282E+04 E0= -.11518282E+04  d E =-.115183E+04  mag=    -0.0000
   2 F= -.11518418E+04 E0= -.11518418E+04  d E =-.115184E+04  mag=    -0.0000
   3 F= -.11518472E+04 E0= -.11518472E+04  d E =-.115185E+04  mag=    -0.0000
   4 F= -.11518495E+04 E0= -.11518495E+04  d E =-.115185E+04  mag=    -0.0000
   5 F= -.11518485E+04 E0= -.11518485E+04  d E =-.115185E+04  mag=    -0.0000
   6 F= -.11518485E+04 E0= -.11518485E+04  d E =-.115185E+04  mag=    -0.0000
   7 F= -.11518459E+04 E0= -.11518459E+04  d E =-.115185E+04  mag=    -0.0000
   8 F= -.11518510E+04 E0= -.11518510E+04  d E =-.115185E+04  mag=    -0.0000
   9 F= -.11518459E+04 E0= -.11518459E+04  d E =-.115185E+04  mag=    -0.0000
  10 F= -.11518517E+04 E0= -.11518517E+04  d E =-.115185E+04  mag=    -0.0000
  11 F= -.11518407E+04 E0= -.11518407E+04  d E =-.115184E+04  mag=    -0.0000
  12 F= -.11518516E+04 E0= -.11518516E+04  d E =-.115185E+04  mag=    -0.0000
   1 F= -.11518517E+04 E0= -.11518517E+04  d E =-.499158E-42  mag=    -0.0000

       N       E                     dE             d eps       ncg     rms          rms(c)
DAV:   1    -0.115185169126E+04   -0.11519E+04   -0.77779E-04  1160   0.139E-01    0.411E-02
DAV:   2    -0.115185172924E+04   -0.37971E-04   -0.53647E-04  1080   0.473E-02    0.338E-02
DAV:   3    -0.115185171763E+04    0.11604E-04   -0.33087E-05   792   0.124E-02    0.272E-02
DAV:   4    -0.115185170928E+04    0.83509E-05   -0.84943E-06   776   0.774E-03
   1 F= -.11518517E+04 E0= -.11518517E+04  d E =-.499158E-42  mag=    -0.0000

  free  energy   TOTEN  =     -1151.85170928 eV
  energy  without entropy=    -1151.85170928  energy(sigma->0) =    -1151.85170928
```

At this charge every ion could keep its nominal one. It started from the perfect crystal's positions, slightly shaken. In 14 steps F fell by 0.17 eV, E0 ended at −1151.8517 eV, and the largest force ended at 0.073 eV/Å. The cell's moment is 0.00 μB, against 0.00 without the defect. The relaxation and the second sampling of k took 66 min of wall time on 16 CPU cores.

Its atoms are K 1 to 19, Mn 20 to 39, Se 40 to 51 and Br 52 to 87. These are the relaxed atoms nearest to the defect, and any others that moved far, with the moments that VASP found in their spheres.

| Atom | From the defect (Å) | Offset x, y, z (Å) | Moved (Å) | Moment (μB) |
|---|---|---|---|---|
| Br67 | 3.36 | −1.73 2.11 −1.96 | 0.08 | −0.02 |
| Br76 | 3.36 | −1.74 −2.12 −1.94 | 0.07 | 0.02 |
| Br70 | 3.41 | −0.69 −2.10 2.60 | 0.09 | −0.02 |
| Br61 | 3.42 | −0.69 2.11 2.61 | 0.10 | 0.02 |
| Se43 | 3.49 | 2.14 2.10 −1.78 | 0.07 | −0.01 |
| Se46 | 3.50 | 2.13 −2.13 −1.78 | 0.06 | 0.02 |
| Br56 | 3.53 | 2.33 0.01 2.65 | 0.07 | 0.03 |
| K5 | 4.00 | −0.01 4.00 0.01 | 0.19 | 0.00 |
| K15 | 4.02 | −0.01 −4.02 0.01 | 0.18 | 0.00 |
| Mn32 | 4.09 | 0.23 −2.07 −3.53 | 0.03 | 4.49 |
| Mn27 | 4.10 | 0.25 2.06 −3.54 | 0.04 | −4.49 |
| Mn21 | 4.15 | 3.28 −0.03 −2.53 | 0.01 | −4.49 |
| K1 | 4.74 | −2.69 0.00 3.90 | 0.05 | 0.00 |
| K14 | 4.75 | 4.19 2.07 0.84 | 0.08 | −0.01 |

VASP's levels round the last filled one were these, in eV.

```
 spin component 1
 k-point     1 :       0.2300    0.2700   -0.2500
  band No.  band energies     occupation
    354      -0.1930      1.00000
    355      -0.1101      1.00000
    356      -0.0634      1.00000
    357       0.0721      1.00000
    358       0.1222      1.00000
    359       0.2151      1.00000
    360       3.1044      0.00000
    361       3.3002      0.00000
    362       3.3650      0.00000
    363       3.3990      0.00000
    364       3.4565      0.00000
    365       3.4682      0.00000
 spin component 2
 k-point     1 :       0.2300    0.2700   -0.2500
  band No.  band energies     occupation
    354      -0.1907      1.00000
    355      -0.1215      1.00000
    356      -0.0625      1.00000
    357       0.0708      1.00000
    358       0.1141      1.00000
    359       0.2078      1.00000
    360       3.1030      0.00000
    361       3.3118      0.00000
    362       3.3623      0.00000
    363       3.4020      0.00000
    364       3.4597      0.00000
    365       3.4717      0.00000
```

The mean potential at the atoms differs from the perfect cell's so that +0.048 eV is added to each, and the perfect cell's highest filled level, 0.230 eV, is taken away. The shares are from VASP's projections on the atoms.

| Spin | Band | Level (eV) | Filling | Atoms spanned | Largest shares |
|---|---|---|---|---|---|
| up | 359 | 0.03 | 1.00 | 10.2 | Se46 19%, Mn32 16%, Se41 14% |
| up | 360 | 2.92 | 0.00 | 7.3 | Mn23 29%, Mn33 19%, Mn38 6% |
| down | 359 | 0.03 | 1.00 | 10.4 | Se43 18%, Mn27 16%, Se44 14% |
| down | 360 | 2.92 | 0.00 | 7.5 | Mn38 29%, Mn28 19%, Mn23 6% |

VASP's potentials at the atoms were these, in eV.

```
       1 -16.0493       2 -15.8195       3 -16.1005       4 -15.9644       5 -15.9921
       6 -16.1263       7 -15.8564       8 -16.0696       9 -15.9474      10 -16.1025
      11 -16.1942      12 -15.9530      13 -16.0696      14 -15.9718      15 -15.9947
      16 -16.1360      17 -15.8696      18 -16.1037      19 -15.9699      20 -79.3536
      21 -78.8392      22 -78.8149      23 -79.7912      24 -79.1676      25 -79.3604
      26 -78.8709      27 -78.6574      28 -79.6920      29 -79.2068      30 -79.3857
      31 -78.9571      32 -78.6665      33 -79.6935      34 -79.2325      35 -79.3854
      36 -78.8635      37 -78.8178      38 -79.7843      39 -79.2253      40 -60.6399
      41 -60.4447      42 -60.9399      43 -60.4592      44 -60.4737      45 -60.9070
      46 -60.4604      47 -60.5188      48 -60.9162      49 -60.6341      50 -60.4828
      51 -60.9546      52 -69.3773      53 -69.1618      54 -69.4657      55 -69.4164
      56 -69.7657      57 -69.7641      58 -69.1094      59 -69.7132      60 -69.0224
      61 -69.0938      62 -69.2204      63 -69.4593      64 -69.3872      65 -69.8819
      66 -69.7787      67 -68.7680      68 -69.7186      69 -69.0131      70 -69.0974
      71 -69.2058      72 -69.5011      73 -69.3949      74 -69.9105      75 -69.7953
      76 -68.7894      77 -69.7715      78 -69.0541      79 -69.3896      80 -69.2008
      81 -69.5116      82 -69.4126      83 -69.8561      84 -69.7930      85 -69.1155
      86 -69.6805      87 -69.0578
```

The point-charge model gives +0.185 eV for the images. Beyond 6.26 Å the 58 far atoms' potentials differ from the model's by +0.025 V, with a scatter of 0.026 V. So E_corr = 0.185 − (−1)(0.025) = +0.210 eV.

E_defect − E_perfect = −1151.8517 − (−1161.6506) = 9.799 eV.

With the second sampling of k the same atoms gave this.

```
   1 F= -.11518803E+04 E0= -.11518803E+04  d E =-.488901E-12  mag=    -0.0000
```

There the difference is −1151.8803 − (−1161.6801) = 9.800 eV. The error bar is √(0.001² + 0.026² + 0.006²), which is rounded to 0.03 eV.

Against the pure elements, with E_F = 0, E_f = 9.799 + (0.210) + (−5.709) + (−1)(0.223) = 4.08 ± 0.03 eV. It becomes 4.08 + (−2.84) = 1.24 eV when Br-rich and 4.08 + (−1.64) = 2.43 eV when Br-poor. The first start shown for this charge has a formation energy lower by 0.204 eV, and that one counts.

##### Charge −1, another start, from the atoms of charge 0

VASP printed this energy after each step of the relaxation, in eV, and then these last iterations.

```
   1 F= -.11502545E+04 E0= -.11502488E+04  d E =-.112838E-01  mag=     1.0000
   1 F= -.11503659E+04 E0= -.11503603E+04  d E =-.115037E+04  mag=     1.0000
   2 F= -.11503875E+04 E0= -.11503818E+04  d E =-.115039E+04  mag=     1.0000
   3 F= -.11503934E+04 E0= -.11503877E+04  d E =-.115039E+04  mag=     1.0000
   4 F= -.11503692E+04 E0= -.11503635E+04  d E =-.115037E+04  mag=     1.0000
   5 F= -.11504051E+04 E0= -.11503994E+04  d E =-.115041E+04  mag=     1.0000
   6 F= -.11504089E+04 E0= -.11504033E+04  d E =-.115041E+04  mag=     1.0000
   7 F= -.11504131E+04 E0= -.11504075E+04  d E =-.115041E+04  mag=     1.0000
   8 F= -.11504148E+04 E0= -.11504092E+04  d E =-.115041E+04  mag=     1.0000
   9 F= -.11504158E+04 E0= -.11504102E+04  d E =-.115042E+04  mag=     1.0000
  10 F= -.11504173E+04 E0= -.11504116E+04  d E =-.115042E+04  mag=     1.0000
  11 F= -.11504175E+04 E0= -.11504118E+04  d E =-.115042E+04  mag=     1.0000
  12 F= -.11504203E+04 E0= -.11504147E+04  d E =-.115042E+04  mag=     1.0000
  13 F= -.11504191E+04 E0= -.11504134E+04  d E =-.115042E+04  mag=     1.0000
  14 F= -.11504186E+04 E0= -.11504130E+04  d E =-.115042E+04  mag=     1.0000
  15 F= -.11504147E+04 E0= -.11504091E+04  d E =-.115041E+04  mag=     1.0000
   1 F= -.11504148E+04 E0= -.11504091E+04  d E =-.112838E-01  mag=     1.0000

       N       E                     dE             d eps       ncg     rms          rms(c)
DAV:   1    -0.115041475139E+04   -0.11504E+04   -0.95714E-04  1328   0.146E-01    0.459E-02
DAV:   2    -0.115041480852E+04   -0.57132E-04   -0.78511E-04  1288   0.599E-02    0.445E-02
DAV:   3    -0.115041479333E+04    0.15185E-04   -0.24443E-05   816   0.131E-02    0.362E-02
DAV:   4    -0.115041476088E+04    0.32455E-04   -0.22352E-05   808   0.188E-02
   1 F= -.11504148E+04 E0= -.11504091E+04  d E =-.112838E-01  mag=     1.0000

  free  energy   TOTEN  =     -1150.41476088 eV
  energy  without entropy=    -1150.40347709  energy(sigma->0) =    -1150.40911898
```

It started from an earlier relaxed structure of charge 0, whose atoms had ended in other places. In 17 steps F fell by 0.16 eV, E0 ended at −1150.4091 eV, and the largest force ended at 0.098 eV/Å. The cell's moment is 1.00 μB, against 0.00 without the defect. The relaxation and the second sampling of k took 34 min of wall time on 16 CPU cores.

Its atoms are K 1 to 19, Mn 20 to 39, Se 40 to 51 and Br 52 to 87. These are the relaxed atoms nearest to the defect, and any others that moved far, with the moments that VASP found in their spheres.

| Atom | From the defect (Å) | Offset x, y, z (Å) | Moved (Å) | Moment (μB) |
|---|---|---|---|---|
| Br67 | 3.29 | −1.72 2.08 −1.88 | 0.02 | −0.02 |
| Br76 | 3.36 | −1.72 −2.12 −1.95 | 0.08 | 0.02 |
| Br61 | 3.38 | −0.70 2.10 2.55 | 0.05 | 0.02 |
| Br70 | 3.42 | −0.73 −2.11 2.59 | 0.09 | −0.02 |
| Br56 | 3.54 | 2.32 −0.02 2.68 | 0.10 | 0.03 |
| Se46 | 3.55 | 2.16 −2.16 −1.81 | 0.11 | 0.02 |
| Se43 | 3.56 | 2.08 2.12 −1.97 | 0.25 | 0.07 |
| K15 | 4.01 | 0.00 −4.01 0.02 | 0.18 | 0.00 |
| K5 | 4.03 | 0.00 4.03 0.02 | 0.16 | 0.00 |
| Mn32 | 4.12 | 0.24 −2.09 −3.54 | 0.01 | 4.49 |
| Mn21 | 4.18 | 3.21 −0.04 −2.66 | 0.16 | −4.49 |
| Mn27 | 4.18 | 0.10 2.08 −3.63 | 0.17 | −4.41 |
| K14 | 4.67 | 4.11 2.07 0.83 | 0.16 | 0.00 |
| K9 | 4.73 | 4.17 −2.07 0.83 | 0.11 | 0.01 |

VASP's levels round the last filled one were these, in eV.

```
 spin component 1
 k-point     1 :       0.2300    0.2700   -0.2500
  band No.  band energies     occupation
    355      -0.1416      1.00000
    356      -0.1006      1.00000
    357       0.0463      1.00000
    358       0.0779      1.00000
    359       0.2129      1.00000
    360       3.0748      0.50000
    361       3.3820      0.00000
    362       3.4379      0.00000
    363       3.4526      0.00000
    364       3.5190      0.00000
    365       3.5978      0.00000
    366       3.6271      0.00000
 spin component 2
 k-point     1 :       0.2300    0.2700   -0.2500
  band No.  band energies     occupation
    353      -0.2526      1.00000
    354      -0.2017      1.00000
    355      -0.1375      1.00000
    356      -0.0713      1.00000
    357       0.0361      1.00000
    358       0.1143      1.00000
    359       0.2978      0.50000
    360       3.1681      0.00000
    361       3.3688      0.00000
    362       3.4131      0.00000
    363       3.4484      0.00000
    364       3.5301      0.00000
```

The mean potential at the atoms differs from the perfect cell's so that +0.050 eV is added to each, and the perfect cell's highest filled level, 0.230 eV, is taken away. The shares are from VASP's projections on the atoms.

| Spin | Band | Level (eV) | Filling | Atoms spanned | Largest shares |
|---|---|---|---|---|---|
| up | 360 | 2.90 | 0.50 | 11.1 | Mn23 20%, Mn33 14%, Mn25 10% |
| up | 361 | 3.20 | 0.00 | 7.6 | Mn23 24%, Mn25 21%, Mn33 10% |
| down | 358 | −0.07 | 1.00 | 10.1 | Se50 17%, Mn35 15%, Se49 14% |
| down | 359 | 0.12 | 0.50 | 7.8 | Se43 24%, Mn27 19%, Se44 15% |

The defect, or an ion beside it, has given up one or more of the electrons that its nominal charge would keep. The orbital that holds the electron, or part of it, spans 11.1 atoms and lies near the conduction band's edge, so the electron has gone to the band. Another start for this charge left no carrier in a band, and that one counts as the defect's own state. Its cell's energy is 1.65 eV lower than this.

##### Its transition levels

Its lowest states cross where E_F = (3.87 − (3.69))/2 = 0.09 eV, from +1 to −1.

#### The K interstitial, from void 2

##### Charge +1

VASP printed this energy after each step of the relaxation, in eV, and then these last iterations.

```
   1 F= -.11704993E+04 E0= -.11704993E+04  d E =-.378221E-15  mag=    -0.0000
   1 F= -.11706592E+04 E0= -.11706592E+04  d E =-.117066E+04  mag=    -0.0000
   2 F= -.11706869E+04 E0= -.11706869E+04  d E =-.117069E+04  mag=     0.0000
   3 F= -.11706945E+04 E0= -.11706945E+04  d E =-.117069E+04  mag=     0.0000
   4 F= -.11706893E+04 E0= -.11706893E+04  d E =-.117069E+04  mag=     0.0000
   5 F= -.11706963E+04 E0= -.11706963E+04  d E =-.117070E+04  mag=    -0.0000
   6 F= -.11706934E+04 E0= -.11706934E+04  d E =-.117069E+04  mag=    -0.0000
   7 F= -.11706991E+04 E0= -.11706991E+04  d E =-.117070E+04  mag=    -0.0000
   8 F= -.11706990E+04 E0= -.11706990E+04  d E =-.117070E+04  mag=    -0.0000
   9 F= -.11706974E+04 E0= -.11706974E+04  d E =-.117070E+04  mag=    -0.0000
  10 F= -.11706982E+04 E0= -.11706982E+04  d E =-.117070E+04  mag=    -0.0000
  11 F= -.11706988E+04 E0= -.11706988E+04  d E =-.117070E+04  mag=    -0.0000
  12 F= -.11706984E+04 E0= -.11706984E+04  d E =-.117070E+04  mag=    -0.0000
   1 F= -.11706985E+04 E0= -.11706985E+04  d E =-.776053E-12  mag=    -0.0000

       N       E                     dE             d eps       ncg     rms          rms(c)
...
DAV:   5    -0.117070227092E+04   -0.83455E-02   -0.16941E-01  1656   0.886E-01    0.820E-01
DAV:   6    -0.117070203259E+04    0.23833E-03   -0.77283E-03  1688   0.207E-01    0.642E-01
DAV:   7    -0.117070029273E+04    0.17399E-02   -0.16669E-03  1488   0.149E-01    0.434E-01
DAV:   8    -0.117069861110E+04    0.16816E-02   -0.37902E-03  1560   0.197E-01    0.162E-01
DAV:   9    -0.117069846590E+04    0.14520E-03   -0.19204E-03  1568   0.953E-02    0.111E-01
DAV:  10    -0.117069845918E+04    0.67192E-05   -0.25260E-04   880   0.290E-02
   1 F= -.11706985E+04 E0= -.11706985E+04  d E =-.776053E-12  mag=    -0.0000

  free  energy   TOTEN  =     -1170.69845918 eV
  energy  without entropy=    -1170.69845918  energy(sigma->0) =    -1170.69845918
```

At this charge every ion could keep its nominal one. It started from PET-MAD's structure, slightly shaken. In 14 steps F fell by 0.20 eV, E0 ended at −1170.6985 eV, and the largest force ended at 0.060 eV/Å. The cell's moment is 0.00 μB, against 0.00 without the defect. The relaxation and the second sampling of k took 46 min of wall time on 16 CPU cores.

Its atoms are K 1 to 21, Mn 22 to 41, Se 42 to 53 and Br 54 to 89. These are the relaxed atoms nearest to the defect, and any others that moved far, with the moments that VASP found in their spheres.

| Atom | From the defect (Å) | Offset x, y, z (Å) | Moved (Å) | Moment (μB) |
|---|---|---|---|---|
| K21 (the defect's) | 0.00 | 0.00 0.00 0.00 |  | −0.01 |
| Se44 | 3.11 | 2.02 −0.01 −2.36 | 0.23 | 0.01 |
| Br82 | 3.18 | −1.45 2.04 1.97 | 0.06 | 0.02 |
| Br73 | 3.19 | −1.44 −2.08 1.94 | 0.06 | −0.02 |
| Br75 | 3.20 | 2.26 −2.02 1.01 | 0.11 | 0.00 |
| Br66 | 3.20 | 2.26 2.02 1.01 | 0.09 | 0.00 |
| Br88 | 3.27 | −1.53 2.02 −2.07 | 0.08 | 0.00 |
| Br79 | 3.27 | −1.54 −2.03 −2.06 | 0.10 | 0.00 |
| K19 | 3.44 | −3.42 −0.01 0.41 | 0.33 | 0.00 |
| Mn40 | 3.67 | −0.34 −0.01 −3.66 | 0.26 | 4.59 |
| K3 | 3.72 | 1.03 0.00 3.58 | 0.25 | 0.00 |
| Mn22 | 3.73 | 3.73 0.00 −0.10 | 0.24 | 4.57 |
| Mn36 | 4.88 | 2.85 −2.19 −3.30 | 0.12 | 4.50 |
| Mn31 | 4.89 | 2.89 2.16 −3.30 | 0.13 | −4.50 |

These pairs are much closer than any of their kind in the perfect crystal: K–K at 3.44 Å.

VASP's levels round the last filled one were these, in eV.

```
 spin component 1
 k-point     1 :       0.2300    0.2700   -0.2500
  band No.  band energies     occupation
    360      -0.1205      1.00000
    361      -0.0837      1.00000
    362      -0.0165      1.00000
    363       0.1451      1.00000
    364       0.1978      1.00000
    365       0.2674      1.00000
    366       3.1641      0.00000
    367       3.4080      0.00000
    368       3.4208      0.00000
    369       3.4789      0.00000
    370       3.5283      0.00000
    371       3.5670      0.00000
 spin component 2
 k-point     1 :       0.2300    0.2700   -0.2500
  band No.  band energies     occupation
    360      -0.1209      1.00000
    361      -0.0953      1.00000
    362      -0.0194      1.00000
    363       0.1421      1.00000
    364       0.1774      1.00000
    365       0.2664      1.00000
    366       3.1503      0.00000
    367       3.3569      0.00000
    368       3.4469      0.00000
    369       3.4693      0.00000
    370       3.4946      0.00000
    371       3.5354      0.00000
```

The mean potential at the atoms differs from the perfect cell's so that −0.034 eV is added to each, and the perfect cell's highest filled level, 0.230 eV, is taken away. The shares are from VASP's projections on the atoms.

| Spin | Band | Level (eV) | Filling | Atoms spanned | Largest shares |
|---|---|---|---|---|---|
| up | 365 | 0.00 | 1.00 | 15.3 | Se42 11%, Se49 11%, Mn32 10% |
| up | 366 | 2.90 | 0.00 | 8.2 | Mn35 23%, Mn25 22%, Mn40 7% |
| down | 365 | 0.00 | 1.00 | 12.8 | Se45 14%, Se46 14%, Mn29 12% |
| down | 366 | 2.89 | 0.00 | 7 | Mn40 32%, Mn30 16%, Mn35 6% |

VASP's potentials at the atoms were these, in eV.

```
       1 -15.9334       2 -15.9691       3 -15.9273       4 -15.9479       5 -15.8023
       6 -15.8906       7 -15.9677       8 -15.7357       9 -15.8724      10 -15.7263
      11 -15.8573      12 -16.0076      13 -15.6515      14 -15.9602      15 -15.7152
      16 -15.8783      17 -15.9994      18 -15.7556      19 -16.1442      20 -15.7212
      21 -16.0070      22 -79.3667      23 -78.7694      24 -78.6373      25 -79.6706
      26 -79.0683      27 -79.2901      28 -78.7580      29 -78.6598      30 -79.6253
      31 -79.1515      32 -79.2359      33 -78.8881      34 -78.6902      35 -79.6804
      36 -79.1404      37 -79.3110      38 -78.8953      39 -78.6904      40 -79.7344
      41 -79.0650      42 -60.4821      43 -60.3994      44 -60.9017      45 -60.4678
      46 -60.3459      47 -60.8314      48 -60.5063      49 -60.3806      50 -60.7783
      51 -60.5481      52 -60.3858      53 -60.8458      54 -69.2484      55 -68.9936
      56 -69.2905      57 -69.2586      58 -69.7653      59 -69.6718      60 -68.9334
      61 -69.6080      62 -68.8211      63 -69.2215      64 -69.0013      65 -69.3616
      66 -69.4408      67 -69.7563      68 -69.7716      69 -69.0083      70 -69.6148
      71 -68.9791      72 -69.2584      73 -69.3505      74 -69.3523      75 -69.4449
      76 -69.8267      77 -69.7532      78 -69.0417      79 -69.7178      80 -68.9810
      81 -69.2726      82 -69.3533      83 -69.2964      84 -69.2715      85 -69.8353
      86 -69.7138      87 -68.9576      88 -69.7113      89 -68.8240
```

The point-charge model gives +0.185 eV for the images. Beyond 6.26 Å the 48 far atoms' potentials differ from the model's by −0.024 V, with a scatter of 0.035 V. So E_corr = 0.185 − (+1)(−0.024) = +0.209 eV.

E_defect − E_perfect = −1170.6985 − (−1161.6506) = −9.048 eV.

With the second sampling of k the same atoms gave this.

```
   1 F= -.11707280E+04 E0= -.11707280E+04  d E =-.239770E-20  mag=     0.0000
```

There the difference is −1170.7279 − (−1161.6801) = −9.048 eV. The error bar is √(0.000² + 0.035² + 0.004²), which is rounded to 0.04 eV.

Against the pure elements, with E_F = 0, E_f = −9.048 + (0.209) − (−5.709) + (+1)(0.223) = −2.91 ± 0.04 eV. It becomes −2.91 − (−2.84) = −0.07 eV when Br-rich and −2.91 − (−1.64) = −1.26 eV when Br-poor.

##### Charge 0

VASP printed this energy after each step of the relaxation, in eV, and then these last iterations.

```
   1 F= -.11670299E+04 E0= -.11670299E+04  d E =-.540455E-10  mag=     1.0000
   1 F= -.11674722E+04 E0= -.11674722E+04  d E =-.116747E+04  mag=     1.0000
   2 F= -.11675333E+04 E0= -.11675333E+04  d E =-.116753E+04  mag=     1.0000
   3 F= -.11675467E+04 E0= -.11675467E+04  d E =-.116755E+04  mag=     1.0000
   4 F= -.11675480E+04 E0= -.11675480E+04  d E =-.116755E+04  mag=     1.0000
   5 F= -.11675472E+04 E0= -.11675472E+04  d E =-.116755E+04  mag=     1.0000
   6 F= -.11675506E+04 E0= -.11675506E+04  d E =-.116755E+04  mag=     1.0000
   7 F= -.11675530E+04 E0= -.11675530E+04  d E =-.116755E+04  mag=     1.0000
   8 F= -.11675556E+04 E0= -.11675556E+04  d E =-.116756E+04  mag=     1.0000
   9 F= -.11675484E+04 E0= -.11675484E+04  d E =-.116755E+04  mag=     1.0000
  10 F= -.11675551E+04 E0= -.11675551E+04  d E =-.116756E+04  mag=     1.0000
  11 F= -.11675285E+04 E0= -.11675285E+04  d E =-.116753E+04  mag=     1.0000
  12 F= -.11675560E+04 E0= -.11675560E+04  d E =-.116756E+04  mag=     1.0000
  13 F= -.11675554E+04 E0= -.11675554E+04  d E =-.116756E+04  mag=     1.0000
   1 F= -.11675581E+04 E0= -.11675581E+04  d E =-.165281E-11  mag=     1.0000

       N       E                     dE             d eps       ncg     rms          rms(c)
...
DAV:   5    -0.116756315260E+04   -0.67008E-02   -0.17179E-01  1664   0.861E-01    0.827E-01
DAV:   6    -0.116756305697E+04    0.95627E-04   -0.92450E-03  1664   0.208E-01    0.661E-01
DAV:   7    -0.116756114864E+04    0.19083E-02   -0.18184E-03  1528   0.165E-01    0.493E-01
DAV:   8    -0.116755854573E+04    0.26029E-02   -0.55400E-03  1616   0.265E-01    0.242E-01
DAV:   9    -0.116755810516E+04    0.44058E-03   -0.30759E-03  1592   0.133E-01    0.134E-01
DAV:  10    -0.116755812226E+04   -0.17098E-04   -0.80306E-04  1384   0.452E-02
   1 F= -.11675581E+04 E0= -.11675581E+04  d E =-.165281E-11  mag=     1.0000

  free  energy   TOTEN  =     -1167.55812226 eV
  energy  without entropy=    -1167.55812226  energy(sigma->0) =    -1167.55812226
```

It started from PET-MAD's structure, with the bonds round one or two ions bent to hold the extra charge, slightly shaken. In 15 steps F fell by 0.53 eV, E0 ended at −1167.5581 eV, and the largest force ended at 0.053 eV/Å. The cell's moment is 1.00 μB, against 0.00 without the defect. The relaxation and the second sampling of k took 85 min of wall time on 16 CPU cores.

Its atoms are K 1 to 21, Mn 22 to 41, Se 42 to 53 and Br 54 to 89. These are the relaxed atoms nearest to the defect, and any others that moved far, with the moments that VASP found in their spheres.

| Atom | From the defect (Å) | Offset x, y, z (Å) | Moved (Å) | Moment (μB) |
|---|---|---|---|---|
| K21 (the defect's) | 0.00 | 0.00 0.00 0.00 |  | 0.00 |
| Se44 | 3.08 | 2.07 0.02 −2.29 | 0.27 | 0.01 |
| Br82 | 3.21 | −1.44 2.03 2.02 | 0.07 | 0.02 |
| Br73 | 3.22 | −1.46 −2.05 2.01 | 0.06 | −0.02 |
| Br75 | 3.22 | 2.26 −2.01 1.11 | 0.13 | 0.01 |
| Br66 | 3.24 | 2.25 2.05 1.09 | 0.10 | 0.00 |
| Br88 | 3.30 | −1.58 2.10 −1.99 | 0.04 | 0.00 |
| Br79 | 3.30 | −1.60 −2.09 −1.99 | 0.05 | 0.00 |
| K19 | 3.45 | −3.42 0.01 0.44 | 0.29 | 0.00 |
| Mn40 | 3.64 | −0.39 −0.01 −3.62 | 0.28 | 4.71 |
| Mn22 | 3.72 | 3.72 0.04 −0.07 | 0.28 | 4.61 |
| K3 | 3.76 | 0.99 0.02 3.63 | 0.24 | 0.00 |
| Mn36 | 4.81 | 2.84 −2.20 −3.21 | 0.13 | 4.50 |
| Mn31 | 4.84 | 2.87 2.21 −3.21 | 0.14 | −4.49 |

These pairs are much closer than any of their kind in the perfect crystal: K–K at 3.45 Å.

VASP's levels round the last filled one were these, in eV.

```
 spin component 1
 k-point     1 :       0.2300    0.2700   -0.2500
  band No.  band energies     occupation
    361      -0.1328      1.00000
    362      -0.0407      1.00000
    363       0.0914      1.00000
    364       0.1302      1.00000
    365       0.2371      1.00000
    366       3.0845      1.00000
    367       3.4867      0.00000
    368       3.5955      0.00000
    369       3.6214      0.00000
    370       3.6548      0.00000
    371       3.7073      0.00000
    372       3.7457      0.00000
 spin component 2
 k-point     1 :       0.2300    0.2700   -0.2500
  band No.  band energies     occupation
    360      -0.1446      1.00000
    361      -0.1329      1.00000
    362      -0.0270      1.00000
    363       0.1145      1.00000
    364       0.1610      1.00000
    365       0.2715      1.00000
    366       3.2978      0.00000
    367       3.5116      0.00000
    368       3.5532      0.00000
    369       3.5899      0.00000
    370       3.6596      0.00000
    371       3.6965      0.00000
```

The mean potential at the atoms differs from the perfect cell's so that −0.048 eV is added to each, and the perfect cell's highest filled level, 0.230 eV, is taken away. The shares are from VASP's projections on the atoms.

| Spin | Band | Level (eV) | Filling | Atoms spanned | Largest shares |
|---|---|---|---|---|---|
| up | 366 | 2.81 | 1.00 | 12.3 | Mn35 15%, Mn40 15%, Mn25 14% |
| up | 367 | 3.21 | 0.00 | 12 | Mn27 14%, Mn37 13%, Mn31 13% |
| down | 365 | −0.01 | 1.00 | 16.3 | Mn27 12%, Se46 12%, Se45 9% |
| down | 366 | 3.02 | 0.00 | 12.9 | Mn40 17%, Mn30 15%, Mn22 9% |

The orbital that holds the electron, or part of it, spans 12.3 atoms and lies near the conduction band's edge, so the electron has gone to the band. From this start the defect doesn't localise that carrier, so this isn't counted as a charge state of its own. The carrier is taken as free, which leaves out any weaker binding.

##### Its transition levels

Only charge +1 counts as a state of its own, so no level is found.

#### The K-on-Mn antisite, on site Mn4

##### Charge 0

VASP printed this energy after each step of the relaxation, in eV, and then these last iterations.

```
   1 F= -.11529038E+04 E0= -.11529004E+04  d E =-.682791E-02  mag=     5.6800
   1 F= -.11535885E+04 E0= -.11535854E+04  d E =-.115359E+04  mag=     5.7055
   2 F= -.11536695E+04 E0= -.11536669E+04  d E =-.115367E+04  mag=     5.8066
   3 F= -.11536891E+04 E0= -.11536872E+04  d E =-.115369E+04  mag=     5.8377
   4 F= -.11536922E+04 E0= -.11536912E+04  d E =-.115369E+04  mag=     5.9488
   5 F= -.11536913E+04 E0= -.11536912E+04  d E =-.115369E+04  mag=     6.0026
   6 F= -.11537049E+04 E0= -.11537046E+04  d E =-.115370E+04  mag=     5.9746
   7 F= -.11537076E+04 E0= -.11537071E+04  d E =-.115371E+04  mag=     5.9891
   8 F= -.11537074E+04 E0= -.11537071E+04  d E =-.115371E+04  mag=     5.9899
   9 F= -.11537103E+04 E0= -.11537101E+04  d E =-.115371E+04  mag=     5.9944
  10 F= -.11537094E+04 E0= -.11537093E+04  d E =-.115371E+04  mag=     5.9949
  11 F= -.11537133E+04 E0= -.11537133E+04  d E =-.115371E+04  mag=     5.9987
  12 F= -.11537136E+04 E0= -.11537135E+04  d E =-.115371E+04  mag=     5.9938
  13 F= -.11537145E+04 E0= -.11537144E+04  d E =-.115371E+04  mag=     5.9932
  14 F= -.11537114E+04 E0= -.11537113E+04  d E =-.115371E+04  mag=     5.9967
  15 F= -.11537155E+04 E0= -.11537154E+04  d E =-.115372E+04  mag=     5.9967
  16 F= -.11537115E+04 E0= -.11537114E+04  d E =-.115371E+04  mag=     5.9964
   1 F= -.11537115E+04 E0= -.11537115E+04  d E =-.133313E-03  mag=     5.9971

       N       E                     dE             d eps       ncg     rms          rms(c)
DAV:   1    -0.115371155309E+04   -0.11537E+04   -0.55282E-04   920   0.106E-01    0.855E-02
DAV:   2    -0.115371154796E+04    0.51296E-05   -0.46958E-04   960   0.531E-02    0.420E-02
DAV:   3    -0.115371154633E+04    0.16321E-05   -0.72634E-05   824   0.160E-02    0.277E-02
DAV:   4    -0.115371153938E+04    0.69508E-05   -0.16682E-05   800   0.111E-02
   1 F= -.11537115E+04 E0= -.11537115E+04  d E =-.133313E-03  mag=     5.9971

  free  energy   TOTEN  =     -1153.71153938 eV
  energy  without entropy=    -1153.71140606  energy(sigma->0) =    -1153.71147272
```

It started from PET-MAD's structure, with the bonds round one or two ions bent to hold the extra charge, slightly shaken. In 18 steps F fell by 0.81 eV, E0 ended at −1153.7115 eV, and the largest force ended at 0.095 eV/Å. The cell's moment is 6.00 μB, against 0.00 without the defect. The relaxation and the second sampling of k took 35 min of wall time on 16 CPU cores.

Its atoms are K 1 to 21, Mn 22 to 40, Se 41 to 52 and Br 53 to 88. These are the relaxed atoms nearest to the defect, and any others that moved far, with the moments that VASP found in their spheres.

| Atom | From the defect (Å) | Offset x, y, z (Å) | Moved (Å) | Moment (μB) |
|---|---|---|---|---|
| K6 (the defect's) | 0.00 | 0.00 0.00 0.00 | 0.29 | 0.00 |
| Br53 | 3.08 | −2.14 0.00 −2.22 | 0.66 | 0.00 |
| Se52 | 3.11 | 2.82 −0.01 1.31 | 0.23 | 0.05 |
| Br78 | 3.12 | −1.13 2.48 1.52 | 0.50 | 0.02 |
| Br69 | 3.12 | −1.13 −2.48 1.52 | 0.49 | 0.02 |
| Br66 | 3.17 | 1.38 −2.28 −1.72 | 0.20 | −0.01 |
| Br75 | 3.17 | 1.39 2.29 −1.71 | 0.19 | 0.04 |
| Mn40 | 4.06 | 3.45 −2.14 0.15 | 0.09 | −4.50 |
| Mn35 | 4.07 | 3.47 2.13 0.16 | 0.07 | 4.50 |
| Mn29 | 4.23 | 0.20 −4.22 0.02 | 0.09 | 4.59 |
| Mn39 | 4.23 | 0.20 4.22 0.04 | 0.10 | 4.59 |
| K13 | 4.29 | −3.72 2.10 −0.40 | 0.10 | 0.00 |
| K8 | 4.30 | −3.73 −2.10 −0.41 | 0.11 | 0.00 |
| K4 | 4.35 | −2.36 −0.01 3.66 | 0.06 | 0.00 |

VASP's levels round the last filled one were these, in eV.

```
 spin component 1
 k-point     1 :       0.2300    0.2700   -0.2500
  band No.  band energies     occupation
    357      -0.2921      1.00000
    358      -0.2759      1.00000
    359      -0.1747      1.00000
    360      -0.0863      1.00000
    361       0.0091      1.00000
    362       0.1322      0.99856
    363       3.0992      0.00000
    364       3.2423      0.00000
    365       3.3163      0.00000
    366       3.3424      0.00000
    367       3.3899      0.00000
    368       3.4600      0.00000
 spin component 2
 k-point     1 :       0.2300    0.2700   -0.2500
  band No.  band energies     occupation
    351      -0.3046      1.00000
    352      -0.2755      1.00000
    353      -0.2229      1.00000
    354      -0.1462      1.00000
    355      -0.0800      1.00000
    356       0.0677      1.00000
    357       0.2165      0.00144
    358       3.2840      0.00000
    359       3.3996      0.00000
    360       3.4121      0.00000
    361       3.4698      0.00000
    362       3.5528      0.00000
```

The mean potential at the atoms differs from the perfect cell's so that +0.071 eV is added to each, and the perfect cell's highest filled level, 0.230 eV, is taken away. The shares are from VASP's projections on the atoms.

| Spin | Band | Level (eV) | Filling | Atoms spanned | Largest shares |
|---|---|---|---|---|---|
| up | 362 | −0.03 | 1.00 | 15.3 | Se48 13%, Mn31 11%, Se41 11% |
| up | 363 | 2.94 | 0.00 | 4.3 | Mn36 46%, Mn26 11%, Mn34 6% |
| down | 356 | −0.09 | 1.00 | 13.3 | Se45 14%, Se44 13%, Mn26 12% |
| down | 357 | 0.06 | 0.00 | 12.2 | Mn36 20%, Se51 13%, Se52 8% |

The orbital that holds the hole, or part of it, spans 12.2 atoms and lies near the valence band's edge, so the hole has gone to the band. From this start the defect doesn't localise that carrier, so this isn't counted as a charge state of its own. The carrier is taken as free, which leaves out any weaker binding.

##### Charge −1

VASP printed this energy after each step of the relaxation, in eV, and then these last iterations.

```
   1 F= -.11513266E+04 E0= -.11513266E+04  d E =-.116902E-50  mag=     5.0000
   1 F= -.11528423E+04 E0= -.11528423E+04  d E =-.115284E+04  mag=     5.0000
   2 F= -.11534207E+04 E0= -.11534207E+04  d E =-.115342E+04  mag=     5.0000
   3 F= -.11535264E+04 E0= -.11535264E+04  d E =-.115353E+04  mag=     5.0000
   4 F= -.11535428E+04 E0= -.11535428E+04  d E =-.115354E+04  mag=     5.0000
   5 F= -.11535493E+04 E0= -.11535493E+04  d E =-.115355E+04  mag=     5.0000
   6 F= -.11535477E+04 E0= -.11535477E+04  d E =-.115355E+04  mag=     5.0000
   7 F= -.11535541E+04 E0= -.11535541E+04  d E =-.115355E+04  mag=     5.0000
   8 F= -.11535286E+04 E0= -.11535286E+04  d E =-.115353E+04  mag=     5.0000
   9 F= -.11535554E+04 E0= -.11535554E+04  d E =-.115356E+04  mag=     5.0000
  10 F= -.11535562E+04 E0= -.11535562E+04  d E =-.115356E+04  mag=     5.0000
  11 F= -.11535571E+04 E0= -.11535571E+04  d E =-.115356E+04  mag=     5.0000
  12 F= -.11535537E+04 E0= -.11535537E+04  d E =-.115355E+04  mag=     5.0000
  13 F= -.11535580E+04 E0= -.11535580E+04  d E =-.115356E+04  mag=     5.0000
  14 F= -.11535573E+04 E0= -.11535573E+04  d E =-.115356E+04  mag=     5.0000
   1 F= -.11535595E+04 E0= -.11535595E+04  d E =-.356114E-39  mag=     5.0000

       N       E                     dE             d eps       ncg     rms          rms(c)
...
DAV:   6    -0.115356632412E+04    0.41829E-03   -0.97483E-03  1656   0.220E-01    0.650E-01
DAV:   7    -0.115356377573E+04    0.25484E-02   -0.16711E-03  1496   0.195E-01    0.471E-01
DAV:   8    -0.115356045341E+04    0.33223E-02   -0.52926E-03  1680   0.319E-01    0.229E-01
DAV:   9    -0.115355960851E+04    0.84490E-03   -0.46020E-03  1584   0.169E-01    0.144E-01
DAV:  10    -0.115355965650E+04   -0.47993E-04   -0.20471E-03  1464   0.706E-02    0.109E-01
DAV:  11    -0.115355953448E+04    0.12202E-03   -0.81205E-05   872   0.371E-02
   1 F= -.11535595E+04 E0= -.11535595E+04  d E =-.356114E-39  mag=     5.0000

  free  energy   TOTEN  =     -1153.55953448 eV
  energy  without entropy=    -1153.55953448  energy(sigma->0) =    -1153.55953448
```

At this charge every ion could keep its nominal one. It started from the perfect crystal's positions, slightly shaken. In 16 steps F fell by 2.23 eV, E0 ended at −1153.5595 eV, and the largest force ended at 0.050 eV/Å. The cell's moment is 5.00 μB, against 0.00 without the defect. The relaxation and the second sampling of k took 61 min of wall time on 16 CPU cores.

Its atoms are K 1 to 21, Mn 22 to 40, Se 41 to 52 and Br 53 to 88. These are the relaxed atoms nearest to the defect, and any others that moved far, with the moments that VASP found in their spheres.

| Atom | From the defect (Å) | Offset x, y, z (Å) | Moved (Å) | Moment (μB) |
|---|---|---|---|---|
| K6 (the defect's) | 0.00 | 0.00 0.00 0.00 | 0.21 | 0.00 |
| Br53 | 3.11 | −2.17 0.00 −2.22 | 0.61 | 0.00 |
| Se52 | 3.11 | 2.86 0.03 1.22 | 0.34 | 0.00 |
| Br78 | 3.12 | −1.18 2.48 1.49 | 0.48 | 0.02 |
| Br69 | 3.13 | −1.20 −2.48 1.48 | 0.49 | 0.02 |
| Br66 | 3.17 | 1.32 −2.29 −1.76 | 0.21 | 0.00 |
| Br75 | 3.18 | 1.32 2.31 −1.75 | 0.21 | 0.04 |
| Mn40 | 4.08 | 3.47 −2.14 0.15 | 0.06 | −4.50 |
| Mn35 | 4.11 | 3.48 2.19 0.14 | 0.09 | 4.50 |
| Mn29 | 4.22 | 0.15 −4.22 −0.04 | 0.06 | 4.59 |
| Mn39 | 4.23 | 0.15 4.23 −0.01 | 0.07 | 4.58 |
| K13 | 4.33 | −3.77 2.08 −0.44 | 0.11 | 0.00 |
| K8 | 4.36 | −3.80 −2.09 −0.43 | 0.10 | 0.00 |
| K4 | 4.41 | −2.48 0.00 3.65 | 0.04 | 0.00 |

VASP's levels round the last filled one were these, in eV.

```
 spin component 1
 k-point     1 :       0.2300    0.2700   -0.2500
  band No.  band energies     occupation
    357      -0.2528      1.00000
    358      -0.2060      1.00000
    359      -0.1557      1.00000
    360      -0.0357      1.00000
    361       0.0489      1.00000
    362       0.1530      1.00000
    363       3.2581      0.00000
    364       3.3675      0.00000
    365       3.4548      0.00000
    366       3.5418      0.00000
    367       3.5946      0.00000
    368       3.6200      0.00000
 spin component 2
 k-point     1 :       0.2300    0.2700   -0.2500
  band No.  band energies     occupation
    352      -0.2521      1.00000
    353      -0.1637      1.00000
    354      -0.1199      1.00000
    355      -0.0383      1.00000
    356      -0.0015      1.00000
    357       0.1181      1.00000
    358       3.3117      0.00000
    359       3.3895      0.00000
    360       3.4333      0.00000
    361       3.4804      0.00000
    362       3.5548      0.00000
    363       3.5666      0.00000
```

The mean potential at the atoms differs from the perfect cell's so that +0.045 eV is added to each, and the perfect cell's highest filled level, 0.230 eV, is taken away. The shares are from VASP's projections on the atoms.

| Spin | Band | Level (eV) | Filling | Atoms spanned | Largest shares |
|---|---|---|---|---|---|
| up | 362 | −0.03 | 1.00 | 15.3 | Se48 13%, Mn31 13%, Se41 9% |
| up | 363 | 3.07 | 0.00 | 8.5 | Mn34 28%, Mn26 14%, Mn36 8% |
| down | 357 | −0.07 | 1.00 | 16.3 | Se45 12%, Mn26 12%, Mn36 9% |
| down | 358 | 3.13 | 0.00 | 12.8 | Mn29 15%, Mn22 12%, Mn39 11% |

VASP's potentials at the atoms were these, in eV.

```
       1 -16.1426       2 -16.0446       3 -16.0032       4 -16.1710       5 -15.8869
       6 -15.5641       7 -15.9395       8 -16.0244       9 -15.9701      10 -15.9351
      11 -15.9918      12 -15.9710      13 -15.9280      14 -15.9960      15 -16.0920
      16 -15.8701      17 -16.1207      18 -16.1328      19 -15.9752      20 -15.8777
      21 -16.0033      22 -79.3645      23 -79.0709      24 -78.8150      25 -79.1433
      26 -79.3845      27 -79.0294      28 -78.8708      29 -79.6318      30 -79.1788
      31 -79.3518      32 -79.0212      33 -78.9110      34 -79.6517      35 -79.0818
      36 -79.2390      37 -79.0584      38 -78.8951      39 -79.6147      40 -79.0814
      41 -60.7061      42 -60.5632      43 -60.8439      44 -60.7314      45 -60.5654
      46 -60.8781      47 -60.7566      48 -60.5292      49 -60.8208      50 -60.7040
      51 -60.6287      52 -60.4825      53 -68.6040      54 -69.3110      55 -69.4203
      56 -69.4057      57 -69.8531      58 -69.7794      59 -69.1152      60 -69.6633
      61 -69.1136      62 -69.2696      63 -69.2637      64 -69.5086      65 -69.4237
      66 -69.5829      67 -69.7931      68 -69.2290      69 -69.3646      70 -69.1568
      71 -69.2838      72 -69.2533      73 -69.4102      74 -69.3959      75 -69.5927
      76 -69.6476      77 -69.2329      78 -69.3240      79 -69.0797      80 -69.2163
      81 -69.3041      82 -69.4060      83 -69.4247      84 -69.8714      85 -69.6097
      86 -69.2177      87 -69.6662      88 -69.1063
```

The point-charge model gives +0.185 eV for the images. Beyond 6.26 Å the 55 far atoms' potentials differ from the model's by +0.045 V, with a scatter of 0.053 V. So E_corr = 0.185 − (−1)(0.045) = +0.230 eV.

E_defect − E_perfect = −1153.5595 − (−1161.6506) = 8.091 eV.

With the second sampling of k the same atoms gave this.

```
   1 F= -.11535882E+04 E0= -.11535882E+04  d E =-.265461E-13  mag=     4.9998
```

There the difference is −1153.5882 − (−1161.6801) = 8.092 eV. The error bar is √(0.001² + 0.053² + 0.006²), which is rounded to 0.06 eV.

Against the pure elements, with E_F = 0, E_f = 8.091 + (0.230) − (−5.709) + (−13.415) + (−1)(0.223) = 0.39 ± 0.06 eV. It becomes 0.39 − (−2.84) + (−2.34) = 0.89 eV when Br-rich and 0.39 − (−1.64) + (0.05) = 2.09 eV when Br-poor.

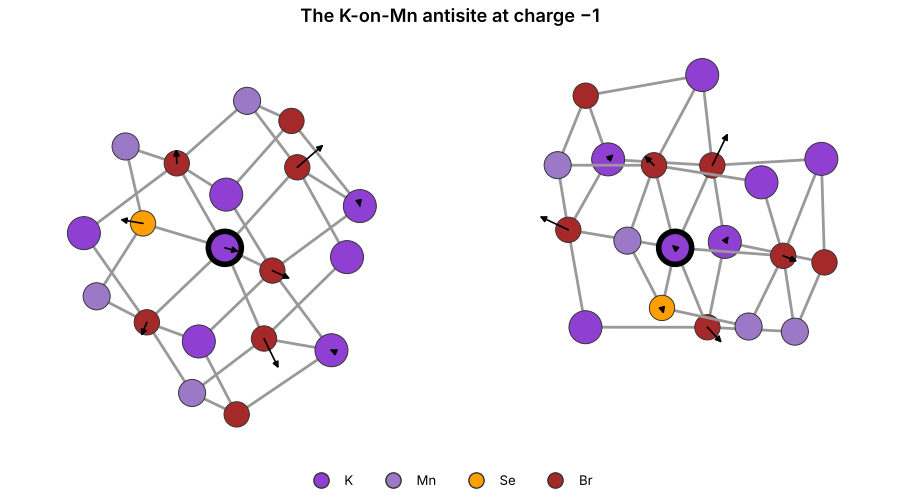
The relaxed atoms within 5.0 Å of the K-on-Mn antisite at charge −1, in two views. The defect's own atom has a thick black ring. An arrow starts at an atom's new place and shows the move that brought it there, 2 times enlarged, where that is over 0.1 Å.

##### Its transition levels

Only charge −1 counts as a state of its own, so no level is found.

#### The Mn vacancy, on site Mn4

##### Charge 0

VASP printed this energy after each step of the relaxation, in eV, and then these last iterations.

```
   1 F= -.11432882E+04 E0= -.11432871E+04  d E =-.212164E-02  mag=     5.0713
   1 F= -.11440512E+04 E0= -.11440512E+04  d E =-.114405E+04  mag=     5.0002
   2 F= -.11442287E+04 E0= -.11442287E+04  d E =-.114423E+04  mag=     5.0003
   3 F= -.11442864E+04 E0= -.11442864E+04  d E =-.114429E+04  mag=     4.9986
   4 F= -.11443174E+04 E0= -.11443174E+04  d E =-.114432E+04  mag=     5.0001
   5 F= -.11443285E+04 E0= -.11443285E+04  d E =-.114433E+04  mag=     4.9997
   6 F= -.11443303E+04 E0= -.11443303E+04  d E =-.114433E+04  mag=     5.0002
   7 F= -.11443275E+04 E0= -.11443275E+04  d E =-.114433E+04  mag=     4.9999
   8 F= -.11443355E+04 E0= -.11443355E+04  d E =-.114434E+04  mag=     5.0004
   9 F= -.11443388E+04 E0= -.11443388E+04  d E =-.114434E+04  mag=     4.9999
  10 F= -.11443401E+04 E0= -.11443401E+04  d E =-.114434E+04  mag=     4.9996
  11 F= -.11443395E+04 E0= -.11443395E+04  d E =-.114434E+04  mag=     5.0006
  12 F= -.11443410E+04 E0= -.11443410E+04  d E =-.114434E+04  mag=     4.9999
  13 F= -.11443413E+04 E0= -.11443413E+04  d E =-.114434E+04  mag=     5.0002
  14 F= -.11443446E+04 E0= -.11443446E+04  d E =-.114434E+04  mag=     5.0002
  15 F= -.11443398E+04 E0= -.11443398E+04  d E =-.114434E+04  mag=     4.9997
  16 F= -.11443452E+04 E0= -.11443452E+04  d E =-.114435E+04  mag=     5.0002
  17 F= -.11443343E+04 E0= -.11443343E+04  d E =-.114433E+04  mag=     4.9999
   1 F= -.11443343E+04 E0= -.11443343E+04  d E =-.340710E-09  mag=     5.0000

       N       E                     dE             d eps       ncg     rms          rms(c)
DAV:   1    -0.114433428603E+04   -0.11443E+04   -0.12396E-03  1392   0.140E-01    0.700E-02
DAV:   2    -0.114433432522E+04   -0.39186E-04   -0.74861E-04  1296   0.681E-02    0.480E-02
DAV:   3    -0.114433430434E+04    0.20872E-04   -0.37432E-05   840   0.160E-02    0.371E-02
DAV:   4    -0.114433427231E+04    0.32034E-04   -0.53919E-05   832   0.217E-02
   1 F= -.11443343E+04 E0= -.11443343E+04  d E =-.340710E-09  mag=     5.0000

  free  energy   TOTEN  =     -1144.33427231 eV
  energy  without entropy=    -1144.33427231  energy(sigma->0) =    -1144.33427231
```

It started from PET-MAD's structure, with the bonds round one or two ions bent to hold the extra charge, slightly shaken. In 19 steps F fell by 1.05 eV, E0 ended at −1144.3343 eV, and the largest force ended at 0.102 eV/Å. The cell's moment is 5.00 μB, against 0.00 without the defect. The relaxation and the second sampling of k took 69 min of wall time on 16 CPU cores.

Its atoms are K 1 to 20, Mn 21 to 39, Se 40 to 51 and Br 52 to 87. These are the relaxed atoms nearest to the defect, and any others that moved far, with the moments that VASP found in their spheres.

| Atom | From the defect (Å) | Offset x, y, z (Å) | Moved (Å) | Moment (μB) |
|---|---|---|---|---|
| Se51 | 2.75 | 2.34 −0.01 1.45 | 0.24 | 0.13 |
| Br74 | 2.96 | 1.04 2.22 −1.64 | 0.13 | 0.05 |
| Br65 | 2.97 | 1.02 −2.24 −1.66 | 0.19 | −0.01 |
| Br52 | 3.06 | −2.20 0.01 −2.13 | 0.42 | 0.00 |
| Br68 | 3.09 | −1.30 −2.39 1.46 | 0.37 | 0.03 |
| Br77 | 3.12 | −1.33 2.41 1.46 | 0.38 | 0.03 |
| Mn39 | 3.62 | 2.97 −2.06 0.15 | 0.27 | −4.50 |
| Mn34 | 3.67 | 3.03 2.05 0.16 | 0.22 | 4.50 |
| Mn38 | 4.14 | −0.09 4.14 0.01 | 0.12 | 4.58 |
| Mn28 | 4.15 | −0.12 −4.15 −0.03 | 0.13 | 4.57 |
| K4 | 4.22 | −2.43 0.00 3.45 | 0.33 | 0.01 |
| K20 | 4.35 | 2.80 0.01 −3.33 | 0.23 | 0.00 |
| K7 | 4.40 | −3.88 −2.03 −0.42 | 0.12 | 0.00 |
| K12 | 4.45 | −3.89 2.09 −0.49 | 0.17 | 0.00 |

VASP's levels round the last filled one were these, in eV.

```
 spin component 1
 k-point     1 :       0.2300    0.2700   -0.2500
  band No.  band energies     occupation
    353      -0.3426      1.00000
    354      -0.3136      1.00000
    355      -0.3044      1.00000
    356      -0.2234      1.00000
    357      -0.2063      1.00000
    358      -0.0389      1.00000
    359       0.1276      0.00000
    360       2.9367      0.00000
    361       3.0308      0.00000
    362       3.0817      0.00000
    363       3.2532      0.00000
    364       3.3063      0.00000
 spin component 2
 k-point     1 :       0.2300    0.2700   -0.2500
  band No.  band energies     occupation
    348      -0.3638      1.00000
    349      -0.3099      1.00000
    350      -0.2824      1.00000
    351      -0.2068      1.00000
    352      -0.1862      1.00000
    353      -0.0672      1.00000
    354       0.2627      0.00000
    355       3.0871      0.00000
    356       3.1640      0.00000
    357       3.2374      0.00000
    358       3.3492      0.00000
    359       3.3872      0.00000
```

The mean potential at the atoms differs from the perfect cell's so that +0.137 eV is added to each, and the perfect cell's highest filled level, 0.230 eV, is taken away. The shares are from VASP's projections on the atoms.

| Spin | Band | Level (eV) | Filling | Atoms spanned | Largest shares |
|---|---|---|---|---|---|
| up | 358 | −0.13 | 1.00 | 13.5 | Mn21 14%, Se41 14%, Se46 11% |
| up | 359 | 0.03 | 0.00 | 12.7 | Se47 15%, Se40 13%, Mn30 13% |
| down | 353 | −0.16 | 1.00 | 9 | Se43 19%, Mn27 16%, Se44 16% |
| down | 354 | 0.17 | 0.00 | 7 | Mn35 28%, Se51 19%, Se50 12% |

The orbital that holds the hole, or part of it, spans 12.7 atoms and lies near the valence band's edge, so the hole has gone to the band. From this start the defect doesn't localise that carrier, so this isn't counted as a charge state of its own. The carrier is taken as free, which leaves out any weaker binding.

##### Charge −1

VASP printed this energy after each step of the relaxation, in eV, and then these last iterations.

```
   1 F= -.11430952E+04 E0= -.11430952E+04  d E =-.188932E-05  mag=     6.0001
   1 F= -.11438918E+04 E0= -.11438918E+04  d E =-.114389E+04  mag=     5.9977
   2 F= -.11441357E+04 E0= -.11441357E+04  d E =-.114414E+04  mag=     6.0009
   3 F= -.11442074E+04 E0= -.11442074E+04  d E =-.114421E+04  mag=     6.0008
   4 F= -.11442356E+04 E0= -.11442356E+04  d E =-.114424E+04  mag=     5.9983
   5 F= -.11442458E+04 E0= -.11442458E+04  d E =-.114425E+04  mag=     6.0002
   6 F= -.11442381E+04 E0= -.11442381E+04  d E =-.114424E+04  mag=     6.0024
   7 F= -.11442513E+04 E0= -.11442513E+04  d E =-.114425E+04  mag=     6.0002
   8 F= -.11442477E+04 E0= -.11442477E+04  d E =-.114425E+04  mag=     6.0003
   9 F= -.11442560E+04 E0= -.11442560E+04  d E =-.114426E+04  mag=     5.9993
  10 F= -.11442533E+04 E0= -.11442533E+04  d E =-.114425E+04  mag=     5.9980
  11 F= -.11442551E+04 E0= -.11442551E+04  d E =-.114426E+04  mag=     5.9999
  12 F= -.11442504E+04 E0= -.11442504E+04  d E =-.114425E+04  mag=     6.0007
  13 F= -.11442573E+04 E0= -.11442573E+04  d E =-.114426E+04  mag=     6.0000
  14 F= -.11442551E+04 E0= -.11442551E+04  d E =-.114426E+04  mag=     6.0006
  15 F= -.11442581E+04 E0= -.11442581E+04  d E =-.114426E+04  mag=     5.9997
  16 F= -.11442569E+04 E0= -.11442569E+04  d E =-.114426E+04  mag=     5.9998
   1 F= -.11442572E+04 E0= -.11442572E+04  d E =-.270062E-15  mag=     6.0000

       N       E                     dE             d eps       ncg     rms          rms(c)
...
DAV:   5    -0.114426043653E+04   -0.39993E-02   -0.10537E-01  1568   0.729E-01    0.708E-01
DAV:   6    -0.114425977024E+04    0.66630E-03   -0.80984E-03  1616   0.211E-01    0.512E-01
DAV:   7    -0.114425865828E+04    0.11120E-02   -0.15632E-03  1424   0.126E-01    0.334E-01
DAV:   8    -0.114425754857E+04    0.11097E-02   -0.17523E-03  1440   0.149E-01    0.117E-01
DAV:   9    -0.114425727741E+04    0.27116E-03   -0.12545E-03  1448   0.890E-02    0.785E-02
DAV:  10    -0.114425724962E+04    0.27786E-04   -0.35584E-04   856   0.346E-02
   1 F= -.11442572E+04 E0= -.11442572E+04  d E =-.270062E-15  mag=     6.0000

  free  energy   TOTEN  =     -1144.25724962 eV
  energy  without entropy=    -1144.25724962  energy(sigma->0) =    -1144.25724962
```

It started from the perfect crystal's positions, with the bonds round one or two ions bent to hold the extra charge, slightly shaken. In 18 steps F fell by 1.16 eV, E0 ended at −1144.2573 eV, and the largest force ended at 0.061 eV/Å. The cell's moment is 6.00 μB, against 0.00 without the defect. The relaxation and the second sampling of k took 36 min of wall time on 16 CPU cores.

Its atoms are K 1 to 20, Mn 21 to 39, Se 40 to 51 and Br 52 to 87. These are the relaxed atoms nearest to the defect, and any others that moved far, with the moments that VASP found in their spheres.

| Atom | From the defect (Å) | Offset x, y, z (Å) | Moved (Å) | Moment (μB) |
|---|---|---|---|---|
| Se51 | 2.73 | 2.33 0.02 1.43 | 0.21 | 0.14 |
| Br65 | 2.96 | 1.05 −2.21 −1.67 | 0.14 | 0.00 |
| Br74 | 2.97 | 1.07 2.22 −1.64 | 0.12 | 0.05 |
| Br52 | 3.03 | −2.20 0.02 −2.09 | 0.41 | 0.00 |
| Br68 | 3.10 | −1.28 −2.39 1.49 | 0.36 | 0.03 |
| Br77 | 3.13 | −1.32 2.41 1.50 | 0.39 | 0.03 |
| Mn39 | 3.64 | 3.02 −2.03 0.17 | 0.24 | −4.49 |
| Mn34 | 3.72 | 3.09 2.07 0.17 | 0.17 | 4.50 |
| Mn28 | 4.11 | −0.04 −4.11 0.02 | 0.10 | 4.58 |
| Mn38 | 4.12 | −0.08 4.12 0.02 | 0.12 | 4.58 |
| K4 | 4.28 | −2.47 0.00 3.49 | 0.29 | 0.01 |
| K20 | 4.39 | 2.87 0.00 −3.32 | 0.17 | 0.01 |
| K7 | 4.39 | −3.87 −2.04 −0.40 | 0.13 | 0.00 |
| K12 | 4.44 | −3.91 2.08 −0.41 | 0.11 | 0.00 |
| Mn35 | 5.22 | 4.07 0.02 3.28 | 0.17 | −4.27 |

VASP's levels round the last filled one were these, in eV.

```
 spin component 1
 k-point     1 :       0.2300    0.2700   -0.2500
  band No.  band energies     occupation
    354      -0.3250      1.00000
    355      -0.2927      1.00000
    356      -0.2263      1.00000
    357      -0.1401      1.00000
    358      -0.0842      1.00000
    359       0.0543      1.00000
    360       2.9571      0.00000
    361       3.0370      0.00000
    362       3.0928      0.00000
    363       3.2522      0.00000
    364       3.3204      0.00000
    365       3.3397      0.00000
 spin component 2
 k-point     1 :       0.2300    0.2700   -0.2500
  band No.  band energies     occupation
    348      -0.3232      1.00000
    349      -0.3051      1.00000
    350      -0.2657      1.00000
    351      -0.2130      1.00000
    352      -0.1443      1.00000
    353      -0.0042      1.00000
    354       0.2926      0.00000
    355       3.2460      0.00000
    356       3.3792      0.00000
    357       3.4243      0.00000
    358       3.5041      0.00000
    359       3.5103      0.00000
```

The mean potential at the atoms differs from the perfect cell's so that +0.110 eV is added to each, and the perfect cell's highest filled level, 0.230 eV, is taken away. The shares are from VASP's projections on the atoms.

| Spin | Band | Level (eV) | Filling | Atoms spanned | Largest shares |
|---|---|---|---|---|---|
| up | 359 | −0.07 | 1.00 | 15.4 | Mn30 13%, Se47 13%, Se40 9% |
| up | 360 | 2.84 | 0.00 | 1.9 | Mn35 72%, Mn25 3%, Mn21 3% |
| down | 353 | −0.12 | 1.00 | 9.3 | Se44 18%, Mn25 16%, Se43 15% |
| down | 354 | 0.17 | 0.00 | 6.6 | Mn35 29%, Se51 20%, Se50 12% |

The orbital that holds the hole, or part of it, spans 6.6 atoms and lies near the valence band's edge, so the hole has gone to the band. From this start the defect doesn't localise that carrier, so this isn't counted as a charge state of its own. The carrier is taken as free, which leaves out any weaker binding.

##### Charge −2

VASP printed this energy after each step of the relaxation, in eV, and then these last iterations.

```
   1 F= -.11429678E+04 E0= -.11429678E+04  d E =-.314571E-28  mag=     5.0000
   1 F= -.11437836E+04 E0= -.11437836E+04  d E =-.114378E+04  mag=     5.0000
   2 F= -.11439505E+04 E0= -.11439505E+04  d E =-.114395E+04  mag=     5.0000
   3 F= -.11439924E+04 E0= -.11439924E+04  d E =-.114399E+04  mag=     5.0000
   4 F= -.11440089E+04 E0= -.11440089E+04  d E =-.114401E+04  mag=     5.0000
   5 F= -.11440179E+04 E0= -.11440179E+04  d E =-.114402E+04  mag=     5.0000
   6 F= -.11440193E+04 E0= -.11440193E+04  d E =-.114402E+04  mag=     5.0000
   7 F= -.11440168E+04 E0= -.11440168E+04  d E =-.114402E+04  mag=     5.0000
   8 F= -.11440207E+04 E0= -.11440207E+04  d E =-.114402E+04  mag=     5.0000
   9 F= -.11440264E+04 E0= -.11440264E+04  d E =-.114403E+04  mag=     5.0000
  10 F= -.11440272E+04 E0= -.11440272E+04  d E =-.114403E+04  mag=     5.0000
  11 F= -.11440260E+04 E0= -.11440260E+04  d E =-.114403E+04  mag=     5.0000
  12 F= -.11440277E+04 E0= -.11440277E+04  d E =-.114403E+04  mag=     5.0000
  13 F= -.11440236E+04 E0= -.11440236E+04  d E =-.114402E+04  mag=     5.0000
  14 F= -.11440281E+04 E0= -.11440281E+04  d E =-.114403E+04  mag=     5.0000
  15 F= -.11440269E+04 E0= -.11440269E+04  d E =-.114403E+04  mag=     5.0000
  16 F= -.11440285E+04 E0= -.11440285E+04  d E =-.114403E+04  mag=     5.0000
   1 F= -.11440285E+04 E0= -.11440285E+04  d E =-.960877E-13  mag=     5.0000

       N       E                     dE             d eps       ncg     rms          rms(c)
DAV:   1    -0.114402851591E+04   -0.11440E+04   -0.30212E-04   928   0.855E-02    0.294E-02
DAV:   2    -0.114402853345E+04   -0.17535E-04   -0.22651E-04   832   0.342E-02    0.258E-02
DAV:   3    -0.114402853194E+04    0.15057E-05   -0.32880E-05   792   0.112E-02    0.144E-02
DAV:   4    -0.114402852969E+04    0.22579E-05   -0.58245E-06   784   0.608E-03
   1 F= -.11440285E+04 E0= -.11440285E+04  d E =-.960877E-13  mag=     5.0000

  free  energy   TOTEN  =     -1144.02852969 eV
  energy  without entropy=    -1144.02852969  energy(sigma->0) =    -1144.02852969
```

At this charge every ion could keep its nominal one. It started from the perfect crystal's positions, slightly shaken. In 18 steps F fell by 1.06 eV, E0 ended at −1144.0285 eV, and the largest force ended at 0.042 eV/Å. The cell's moment is 5.00 μB, against 0.00 without the defect. The relaxation and the second sampling of k took 77 min of wall time on 16 CPU cores.

Its atoms are K 1 to 20, Mn 21 to 39, Se 40 to 51 and Br 52 to 87. These are the relaxed atoms nearest to the defect, and any others that moved far, with the moments that VASP found in their spheres.

| Atom | From the defect (Å) | Offset x, y, z (Å) | Moved (Å) | Moment (μB) |
|---|---|---|---|---|
| Se51 | 2.75 | 2.39 0.01 1.35 | 0.13 | 0.00 |
| Br65 | 3.00 | 1.06 −2.23 −1.70 | 0.17 | 0.00 |
| Br74 | 3.03 | 1.06 2.28 −1.69 | 0.17 | 0.04 |
| Br52 | 3.06 | −2.22 0.02 −2.11 | 0.44 | 0.00 |
| Br68 | 3.09 | −1.32 −2.37 1.49 | 0.36 | 0.03 |
| Br77 | 3.11 | −1.31 2.40 1.49 | 0.37 | 0.03 |
| Mn34 | 3.71 | 3.07 2.07 0.16 | 0.19 | 4.50 |
| Mn39 | 3.72 | 3.09 −2.07 0.18 | 0.16 | −4.50 |
| Mn28 | 4.05 | −0.05 −4.05 0.01 | 0.15 | 4.58 |
| Mn38 | 4.12 | −0.07 4.12 0.02 | 0.12 | 4.58 |
| K4 | 4.30 | −2.50 0.01 3.50 | 0.26 | 0.01 |
| K20 | 4.36 | 2.86 0.01 −3.29 | 0.19 | 0.01 |
| K7 | 4.40 | −3.88 −2.04 −0.41 | 0.13 | 0.00 |
| K12 | 4.44 | −3.91 2.08 −0.41 | 0.11 | 0.00 |

VASP's levels round the last filled one were these, in eV.

```
 spin component 1
 k-point     1 :       0.2300    0.2700   -0.2500
  band No.  band energies     occupation
    354      -0.2301      1.00000
    355      -0.2119      1.00000
    356      -0.1272      1.00000
    357      -0.1060      1.00000
    358      -0.0196      1.00000
    359       0.0985      1.00000
    360       3.2175      0.00000
    361       3.3173      0.00000
    362       3.4070      0.00000
    363       3.4777      0.00000
    364       3.5194      0.00000
    365       3.5504      0.00000
 spin component 2
 k-point     1 :       0.2300    0.2700   -0.2500
  band No.  band energies     occupation
    349      -0.2333      1.00000
    350      -0.1815      1.00000
    351      -0.1262      1.00000
    352      -0.0394      1.00000
    353      -0.0121      1.00000
    354       0.1555      1.00000
    355       3.2888      0.00000
    356       3.4248      0.00000
    357       3.4335      0.00000
    358       3.5104      0.00000
    359       3.5232      0.00000
    360       3.5393      0.00000
```

The mean potential at the atoms differs from the perfect cell's so that +0.085 eV is added to each, and the perfect cell's highest filled level, 0.230 eV, is taken away. The shares are from VASP's projections on the atoms.

| Spin | Band | Level (eV) | Filling | Atoms spanned | Largest shares |
|---|---|---|---|---|---|
| up | 359 | −0.05 | 1.00 | 15.2 | Mn30 14%, Se47 14%, Se40 8% |
| up | 360 | 3.07 | 0.00 | 9.3 | Mn33 24%, Mn25 17%, Mn35 7% |
| down | 354 | 0.01 | 1.00 | 8.8 | Mn35 25%, Se51 18%, Se50 8% |
| down | 355 | 3.14 | 0.00 | 12.5 | Mn21 18%, Mn30 15%, Mn32 7% |

VASP's potentials at the atoms were these, in eV.

```
       1 -16.2741       2 -16.1471       3 -16.1841       4 -16.1598       5 -16.0274
       6 -15.9594       7 -15.9146       8 -16.1552       9 -16.0125      10 -16.1008
      11 -15.9743      12 -15.8629      13 -16.1409      14 -16.2002      15 -15.9786
      16 -16.2593      17 -16.1840      18 -16.1470      19 -15.9532      20 -16.0742
      21 -79.4305      22 -79.2009      23 -78.8965      24 -79.1765      25 -79.4569
      26 -79.1349      27 -78.9895      28 -79.5315      29 -79.2180      30 -79.3978
      31 -79.1330      32 -79.0180      33 -79.7079      34 -78.9892      35 -79.2156
      36 -79.1998      37 -78.9870      38 -79.5286      39 -78.9776      40 -60.7898
      41 -60.6412      42 -60.8399      43 -60.8502      44 -60.6379      45 -60.9095
      46 -60.8800      47 -60.5994      48 -60.8142      49 -60.8283      50 -60.6460
      51 -60.2810      52 -68.0907      53 -69.4485      54 -69.4468      55 -69.4579
      56 -69.8487      57 -69.8089      58 -69.2133      59 -69.6432      60 -69.2809
      61 -69.2634      62 -69.3582      63 -69.5650      64 -69.5007      65 -69.4366
      66 -69.8409      67 -69.3587      68 -69.0606      69 -69.3287      70 -69.3744
      71 -69.3611      72 -69.4404      73 -69.4374      74 -69.4508      75 -69.6535
      76 -69.3720      77 -69.0223      78 -69.2068      79 -69.2401      80 -69.4552
      81 -69.3799      82 -69.4468      83 -69.8649      84 -69.6155      85 -69.3347
      86 -69.6580      87 -69.2187
```

The point-charge model gives +0.741 eV for the images. Beyond 6.26 Å the 53 far atoms' potentials differ from the model's by +0.079 V, with a scatter of 0.072 V. So E_corr = 0.741 − (−2)(0.079) = +0.899 eV.

E_defect − E_perfect = −1144.0285 − (−1161.6506) = 17.622 eV.

With the second sampling of k the same atoms gave this.

```
   1 F= -.11440552E+04 E0= -.11440552E+04  d E =-.129049E-29  mag=     4.9997
```

There the difference is −1144.0552 − (−1161.6801) = 17.625 eV. The error bar is √(0.003² + 0.144² + 0.006²), which is rounded to 0.15 eV.

Against the pure elements, with E_F = 0, E_f = 17.622 + (0.899) + (−13.415) + (−2)(0.223) = 4.66 ± 0.15 eV. It becomes 4.66 + (−2.34) = 2.32 eV when Br-rich and 4.66 + (0.05) = 4.71 eV when Br-poor.

##### Its transition levels

Only charge −2 counts as a state of its own, so no level is found.

#### The Mn interstitial, from void 8

##### Charge +2

VASP printed this energy after each step of the relaxation, in eV, and then these last iterations.

```
   1 F= -.11639677E+04 E0= -.11639676E+04  d E =-.700617E-04  mag=     5.0000
   1 F= -.11707430E+04 E0= -.11707415E+04  d E =-.117074E+04  mag=     5.0000
   2 F= -.11735021E+04 E0= -.11735021E+04  d E =-.117350E+04  mag=     5.0000
   3 F= -.11754485E+04 E0= -.11754485E+04  d E =-.117545E+04  mag=     5.0000
   4 F= -.11762103E+04 E0= -.11762103E+04  d E =-.117621E+04  mag=     5.0000
   5 F= -.11768184E+04 E0= -.11768184E+04  d E =-.117682E+04  mag=     5.0000
   6 F= -.11770429E+04 E0= -.11770429E+04  d E =-.117704E+04  mag=     5.0000
   7 F= -.11771324E+04 E0= -.11771324E+04  d E =-.117713E+04  mag=     5.0000
   8 F= -.11771732E+04 E0= -.11771732E+04  d E =-.117717E+04  mag=     5.0000
   9 F= -.11772069E+04 E0= -.11772069E+04  d E =-.117721E+04  mag=     5.0000
  10 F= -.11772374E+04 E0= -.11772374E+04  d E =-.117724E+04  mag=     5.0000
  11 F= -.11773000E+04 E0= -.11773000E+04  d E =-.117730E+04  mag=     5.0000
  12 F= -.11774509E+04 E0= -.11774509E+04  d E =-.117745E+04  mag=     5.0000
  13 F= -.11775562E+04 E0= -.11775562E+04  d E =-.117756E+04  mag=     5.0000
  14 F= -.11776791E+04 E0= -.11776791E+04  d E =-.117768E+04  mag=     5.0000
  15 F= -.11777668E+04 E0= -.11777668E+04  d E =-.117777E+04  mag=     5.0000
  16 F= -.11778674E+04 E0= -.11778674E+04  d E =-.117787E+04  mag=     5.0000
  17 F= -.11779226E+04 E0= -.11779226E+04  d E =-.117792E+04  mag=     5.0000
  18 F= -.11779308E+04 E0= -.11779308E+04  d E =-.117793E+04  mag=     5.0000
  19 F= -.11779863E+04 E0= -.11779863E+04  d E =-.117799E+04  mag=     5.0000
  20 F= -.11780038E+04 E0= -.11780038E+04  d E =-.117800E+04  mag=     5.0000
  21 F= -.11780135E+04 E0= -.11780135E+04  d E =-.117801E+04  mag=     5.0000
  22 F= -.11780211E+04 E0= -.11780211E+04  d E =-.117802E+04  mag=     5.0000
  23 F= -.11780276E+04 E0= -.11780276E+04  d E =-.117803E+04  mag=     5.0000
  24 F= -.11780298E+04 E0= -.11780298E+04  d E =-.117803E+04  mag=     5.0000
  25 F= -.11780317E+04 E0= -.11780317E+04  d E =-.117803E+04  mag=     5.0000
  26 F= -.11780343E+04 E0= -.11780343E+04  d E =-.117803E+04  mag=     5.0000
  27 F= -.11780344E+04 E0= -.11780344E+04  d E =-.117803E+04  mag=     5.0000
  28 F= -.11780390E+04 E0= -.11780390E+04  d E =-.117804E+04  mag=     5.0000
  29 F= -.11780382E+04 E0= -.11780382E+04  d E =-.117804E+04  mag=     5.0000
  30 F= -.11780442E+04 E0= -.11780442E+04  d E =-.117804E+04  mag=     5.0000
  31 F= -.11780358E+04 E0= -.11780358E+04  d E =-.117804E+04  mag=     5.0000
  32 F= -.11780503E+04 E0= -.11780503E+04  d E =-.117805E+04  mag=     5.0000
  33 F= -.11780513E+04 E0= -.11780513E+04  d E =-.117805E+04  mag=     5.0000
  34 F= -.11780538E+04 E0= -.11780538E+04  d E =-.117805E+04  mag=     5.0000
  35 F= -.11780461E+04 E0= -.11780461E+04  d E =-.117805E+04  mag=     5.0000
  36 F= -.11780560E+04 E0= -.11780560E+04  d E =-.117806E+04  mag=     5.0000
  37 F= -.11780546E+04 E0= -.11780546E+04  d E =-.117805E+04  mag=     5.0000
  38 F= -.11780592E+04 E0= -.11780592E+04  d E =-.117806E+04  mag=     5.0000
  39 F= -.11780564E+04 E0= -.11780564E+04  d E =-.117806E+04  mag=     5.0000
  40 F= -.11780601E+04 E0= -.11780601E+04  d E =-.117806E+04  mag=     5.0000
  41 F= -.11780601E+04 E0= -.11780601E+04  d E =-.117806E+04  mag=     5.0000
  42 F= -.11780629E+04 E0= -.11780629E+04  d E =-.117806E+04  mag=     5.0000
  43 F= -.11780521E+04 E0= -.11780521E+04  d E =-.117805E+04  mag=     5.0000
  44 F= -.11780640E+04 E0= -.11780640E+04  d E =-.117806E+04  mag=     5.0000
  45 F= -.11780643E+04 E0= -.11780643E+04  d E =-.117806E+04  mag=     5.0000
   1 F= -.11780649E+04 E0= -.11780649E+04  d E =-.765182E-12  mag=     5.0000

       N       E                     dE             d eps       ncg     rms          rms(c)
...
DAV:   4    -0.117806192873E+04    0.65200E-01   -0.21056E-01  1944   0.169E+00    0.731E-01
DAV:   5    -0.117806641614E+04   -0.44874E-02   -0.79132E-02  1640   0.601E-01    0.572E-01
DAV:   6    -0.117806647081E+04   -0.54673E-04   -0.33489E-03  1688   0.131E-01    0.465E-01
DAV:   7    -0.117806573462E+04    0.73619E-03   -0.69880E-04  1288   0.114E-01    0.313E-01
DAV:   8    -0.117806504461E+04    0.69001E-03   -0.18125E-03  1504   0.152E-01    0.129E-01
DAV:   9    -0.117806494035E+04    0.10427E-03   -0.10194E-03  1344   0.766E-02
   1 F= -.11780649E+04 E0= -.11780649E+04  d E =-.765182E-12  mag=     5.0000

  free  energy   TOTEN  =     -1178.06494035 eV
  energy  without entropy=    -1178.06494035  energy(sigma->0) =    -1178.06494035
```

At this charge every ion could keep its nominal one. It started from PET-MAD's structure, slightly shaken. In 47 steps F fell by 14.10 eV, E0 ended at −1178.0649 eV, and the largest force ended at 0.077 eV/Å. The cell's moment is 5.00 μB, against 0.00 without the defect. The relaxation and the second sampling of k took 99 min of wall time on 16 CPU cores.

Its atoms are K 1 to 20, Mn 21 to 41, Se 42 to 53 and Br 54 to 89. These are the relaxed atoms nearest to the defect, and any others that moved far, with the moments that VASP found in their spheres.

| Atom | From the defect (Å) | Offset x, y, z (Å) | Moved (Å) | Moment (μB) |
|---|---|---|---|---|
| Mn41 (the defect's) | 0.00 | 0.00 0.00 0.00 |  | 4.49 |
| Se42 | 2.48 | −1.34 2.03 0.52 | 0.09 | 0.01 |
| Br89 | 2.49 | 2.26 −0.04 1.06 | 0.19 | 0.03 |
| Se45 | 2.58 | −1.25 −2.16 0.64 | 0.20 | 0.02 |
| Br64 | 2.59 | 0.83 −0.43 −2.42 | 0.53 | 0.04 |
| Mn27 | 3.15 | −1.32 −2.16 −1.86 | 2.82 | 4.47 |
| K20 | 3.83 | 0.89 2.02 3.13 | 0.11 | 0.01 |
| K15 | 3.93 | 1.01 −2.16 3.13 | 0.19 | 0.00 |
| Se46 | 3.97 | −2.89 −0.20 −2.72 | 0.17 | 0.00 |
| Mn23 | 3.99 | −3.17 2.01 −1.33 | 0.05 | 4.51 |
| Mn32 | 4.08 | −0.08 4.07 −0.33 | 0.05 | −4.50 |
| K6 | 4.11 | −3.45 −0.07 2.23 | 0.08 | 0.00 |
| Mn22 | 4.32 | −0.06 −4.32 −0.02 | 0.35 | −4.45 |
| K18 | 4.33 | 3.65 2.05 −1.11 | 0.12 | 0.00 |
| Br55 | 4.78 | 0.86 −4.03 −2.42 | 0.46 | −0.01 |
| Mn28 | 5.10 | −4.21 −2.19 −1.86 | 1.15 | −4.45 |
| K9 | 5.39 | −0.22 −2.23 −4.90 | 0.74 | 0.00 |

These pairs are much closer than any of their kind in the perfect crystal: Mn–Mn at 2.90 Å, Mn–Mn at 3.11 Å, Mn–Mn at 3.15 Å and K–Mn at 3.23 Å.

VASP's levels round the last filled one were these, in eV.

```
 spin component 1
 k-point     1 :       0.2300    0.2700   -0.2500
  band No.  band energies     occupation
    365      -0.1235      1.00000
    366      -0.0884      1.00000
    367      -0.0479      1.00000
    368       0.0656      1.00000
    369       0.1028      1.00000
    370       0.2082      1.00000
    371       3.2617      0.00000
    372       3.3487      0.00000
    373       3.4738      0.00000
    374       3.5078      0.00000
    375       3.5621      0.00000
    376       3.5957      0.00000
 spin component 2
 k-point     1 :       0.2300    0.2700   -0.2500
  band No.  band energies     occupation
    360      -0.1406      1.00000
    361      -0.1146      1.00000
    362      -0.0538      1.00000
    363       0.0089      1.00000
    364       0.0617      1.00000
    365       0.2917      1.00000
    366       2.9368      0.00000
    367       3.1431      0.00000
    368       3.2347      0.00000
    369       3.3001      0.00000
    370       3.3836      0.00000
    371       3.4920      0.00000
```

The mean potential at the atoms differs from the perfect cell's so that −0.049 eV is added to each, and the perfect cell's highest filled level, 0.230 eV, is taken away. The shares are from VASP's projections on the atoms.

| Spin | Band | Level (eV) | Filling | Atoms spanned | Largest shares |
|---|---|---|---|---|---|
| up | 370 | −0.07 | 1.00 | 13.6 | Se49 16%, Mn31 14%, Mn23 9% |
| up | 371 | 2.98 | 0.00 | 10.2 | Mn26 21%, Mn28 17%, Mn34 10% |
| down | 365 | 0.01 | 1.00 | 8.4 | Se51 19%, Se52 17%, Mn38 16% |
| down | 366 | 2.66 | 0.00 | 2.4 | Mn27 58%, Mn41 26% |

VASP's potentials at the atoms were these, in eV.

```
       1 -15.8253       2 -15.8284       3 -15.7249       4 -16.0301       5 -15.5772
       6 -15.8524       7 -15.8264       8 -15.8683       9 -16.4395      10 -15.6530
      11 -15.7556      12 -15.7971      13 -15.8061      14 -16.0132      15 -15.6829
      16 -15.7489      17 -15.7830      18 -15.7217      19 -15.8333      20 -15.6651
      21 -79.4061      22 -79.0493      23 -78.8762      24 -79.4315      25 -78.9776
      26 -79.4235      27 -79.5716      28 -79.2224      29 -79.5521      30 -78.9536
      31 -79.2404      32 -78.7752      33 -78.8349      34 -79.4533      35 -78.9305
      36 -79.1935      37 -78.7549      38 -78.6121      39 -79.4496      40 -78.9267
      41 -79.1025      42 -60.6163      43 -61.0069      44 -60.6766      45 -60.9164
      46 -60.9982      47 -60.7099      48 -60.5593      49 -60.3624      50 -60.7066
      51 -60.4266      52 -60.3331      53 -60.6434      54 -69.0134      55 -69.6708
      56 -69.1836      57 -69.2948      58 -69.6143      59 -69.6486      60 -68.9811
      61 -69.5332      62 -69.1427      63 -69.1687      64 -69.7350      65 -69.1887
      66 -69.8766      67 -69.6053      68 -69.7098      69 -69.2487      70 -69.5162
      71 -68.7931      72 -69.0803      73 -69.0495      74 -69.1606      75 -69.2489
      76 -69.6199      77 -69.6112      78 -68.9445      79 -69.4335      80 -68.8294
      81 -69.0210      82 -69.0666      83 -69.1477      84 -69.2379      85 -69.6432
      86 -69.5091      87 -68.8808      88 -69.4663      89 -69.1576
```

The point-charge model gives +0.741 eV for the images. Beyond 6.26 Å the 57 far atoms' potentials differ from the model's by −0.005 V, with a scatter of 0.132 V. So E_corr = 0.741 − (+2)(−0.005) = +0.750 eV.

E_defect − E_perfect = −1178.0649 − (−1161.6506) = −16.414 eV.

With the second sampling of k the same atoms gave this.

```
   1 F= -.11780982E+04 E0= -.11780982E+04  d E =-.379535E-12  mag=     5.0000
```

There the difference is −1178.0982 − (−1161.6801) = −16.418 eV. The error bar is √(0.004² + 0.264² + 0.006²), which is rounded to 0.27 eV.

Against the pure elements, with E_F = 0, E_f = −16.414 + (0.750) − (−13.415) + (+2)(0.223) = −1.80 ± 0.27 eV. It becomes −1.80 − (−2.34) = 0.53 eV when Br-rich and −1.80 − (0.05) = −1.85 eV when Br-poor.

##### Charge +2, another start, from void 2

VASP printed this energy after each step of the relaxation, in eV, and then these last iterations.

```
   1 F= -.11768276E+04 E0= -.11768276E+04  d E =-.553096E-16  mag=     5.0000
   1 F= -.11774790E+04 E0= -.11774790E+04  d E =-.117748E+04  mag=     5.0000
   2 F= -.11777189E+04 E0= -.11777189E+04  d E =-.117772E+04  mag=     5.0000
   3 F= -.11778361E+04 E0= -.11778361E+04  d E =-.117784E+04  mag=     5.0000
   4 F= -.11778768E+04 E0= -.11778768E+04  d E =-.117788E+04  mag=     5.0000
   5 F= -.11778786E+04 E0= -.11778786E+04  d E =-.117788E+04  mag=     5.0000
   6 F= -.11778970E+04 E0= -.11778970E+04  d E =-.117790E+04  mag=     5.0000
   7 F= -.11778966E+04 E0= -.11778966E+04  d E =-.117790E+04  mag=     5.0000
   8 F= -.11779011E+04 E0= -.11779011E+04  d E =-.117790E+04  mag=     5.0000
   9 F= -.11779013E+04 E0= -.11779013E+04  d E =-.117790E+04  mag=     5.0000
  10 F= -.11779048E+04 E0= -.11779048E+04  d E =-.117790E+04  mag=     5.0000
  11 F= -.11779020E+04 E0= -.11779020E+04  d E =-.117790E+04  mag=     5.0000
  12 F= -.11779095E+04 E0= -.11779095E+04  d E =-.117791E+04  mag=     5.0000
  13 F= -.11779066E+04 E0= -.11779066E+04  d E =-.117791E+04  mag=     5.0000
  14 F= -.11779120E+04 E0= -.11779120E+04  d E =-.117791E+04  mag=     5.0000
  15 F= -.11779065E+04 E0= -.11779065E+04  d E =-.117791E+04  mag=     5.0000
  16 F= -.11779135E+04 E0= -.11779135E+04  d E =-.117791E+04  mag=     5.0000
  17 F= -.11779093E+04 E0= -.11779093E+04  d E =-.117791E+04  mag=     5.0000
  18 F= -.11779202E+04 E0= -.11779202E+04  d E =-.117792E+04  mag=     5.0000
  19 F= -.11779234E+04 E0= -.11779234E+04  d E =-.117792E+04  mag=     5.0000
  20 F= -.11779315E+04 E0= -.11779315E+04  d E =-.117793E+04  mag=     5.0000
  21 F= -.11778989E+04 E0= -.11778989E+04  d E =-.117790E+04  mag=     5.0000
  22 F= -.11779425E+04 E0= -.11779425E+04  d E =-.117794E+04  mag=     5.0000
  23 F= -.11779456E+04 E0= -.11779456E+04  d E =-.117795E+04  mag=     5.0000
  24 F= -.11779579E+04 E0= -.11779579E+04  d E =-.117796E+04  mag=     5.0000
  25 F= -.11779654E+04 E0= -.11779654E+04  d E =-.117797E+04  mag=     5.0000
  26 F= -.11779679E+04 E0= -.11779679E+04  d E =-.117797E+04  mag=     5.0000
  27 F= -.11779810E+04 E0= -.11779810E+04  d E =-.117798E+04  mag=     5.0000
  28 F= -.11779956E+04 E0= -.11779956E+04  d E =-.117800E+04  mag=     5.0000
  29 F= -.11780009E+04 E0= -.11780009E+04  d E =-.117800E+04  mag=     5.0000
  30 F= -.11780089E+04 E0= -.11780089E+04  d E =-.117801E+04  mag=     5.0000
  31 F= -.11780159E+04 E0= -.11780159E+04  d E =-.117802E+04  mag=     5.0000
  32 F= -.11780185E+04 E0= -.11780185E+04  d E =-.117802E+04  mag=     5.0000
  33 F= -.11780176E+04 E0= -.11780176E+04  d E =-.117802E+04  mag=     5.0000
  34 F= -.11780185E+04 E0= -.11780185E+04  d E =-.117802E+04  mag=     5.0000
  35 F= -.11780208E+04 E0= -.11780208E+04  d E =-.117802E+04  mag=     5.0000
  36 F= -.11780228E+04 E0= -.11780228E+04  d E =-.117802E+04  mag=     5.0000
  37 F= -.11780238E+04 E0= -.11780238E+04  d E =-.117802E+04  mag=     5.0000
  38 F= -.11780239E+04 E0= -.11780239E+04  d E =-.117802E+04  mag=     5.0000
  39 F= -.11780231E+04 E0= -.11780231E+04  d E =-.117802E+04  mag=     5.0000
   1 F= -.11780232E+04 E0= -.11780232E+04  d E =-.332038E-48  mag=     5.0000

       N       E                     dE             d eps       ncg     rms          rms(c)
DAV:   1    -0.117802312789E+04   -0.11780E+04   -0.53895E-04  1096   0.118E-01    0.355E-02
DAV:   2    -0.117802317074E+04   -0.42848E-04   -0.54345E-04  1088   0.456E-02    0.332E-02
DAV:   3    -0.117802316218E+04    0.85628E-05   -0.32608E-05   816   0.118E-02    0.264E-02
DAV:   4    -0.117802316042E+04    0.17558E-05   -0.61318E-06   816   0.530E-03
   1 F= -.11780232E+04 E0= -.11780232E+04  d E =-.332038E-48  mag=     5.0000

  free  energy   TOTEN  =     -1178.02316042 eV
  energy  without entropy=    -1178.02316042  energy(sigma->0) =    -1178.02316042
```

At this charge every ion could keep its nominal one. It started from PET-OMat's structure, slightly shaken. In 41 steps F fell by 1.20 eV, E0 ended at −1178.0232 eV, and the largest force ended at 0.060 eV/Å. The cell's moment is 5.00 μB, against 0.00 without the defect. The relaxation and the second sampling of k took 140 min of wall time on 16 CPU cores.

Its atoms are K 1 to 20, Mn 21 to 41, Se 42 to 53 and Br 54 to 89. These are the relaxed atoms nearest to the defect, and any others that moved far, with the moments that VASP found in their spheres.

| Atom | From the defect (Å) | Offset x, y, z (Å) | Moved (Å) | Moment (μB) |
|---|---|---|---|---|
| Mn41 (the defect's) | 0.00 | 0.00 0.00 0.00 |  | 4.56 |
| Br75 | 2.60 | 1.79 −1.49 1.16 | 0.08 | 0.02 |
| Se44 | 2.63 | 1.47 0.56 −2.11 | 0.17 | 0.03 |
| Br66 | 2.71 | 1.31 2.13 1.03 | 0.79 | 0.03 |
| Br79 | 2.74 | −1.84 −1.17 −1.67 | 0.34 | 0.02 |
| Br73 | 2.81 | −1.68 −1.09 1.98 | 0.42 | 0.00 |
| Mn21 | 3.42 | 3.35 0.66 0.13 | 0.27 | 4.55 |
| Mn39 | 3.63 | −0.83 0.72 −3.46 | 0.26 | 4.58 |
| Br88 | 3.76 | −1.91 2.70 −1.80 | 0.09 | 0.01 |
| K19 | 3.90 | −3.76 0.85 0.54 | 0.30 | 0.00 |
| K3 | 3.93 | 0.55 0.69 3.83 | 0.29 | 0.00 |
| Br82 | 4.05 | −1.91 2.82 2.19 | 0.11 | 0.02 |
| Mn35 | 4.26 | 2.43 −1.56 −3.14 | 0.17 | 4.51 |
| Se53 | 4.31 | 1.43 −3.54 −1.99 | 0.04 | −0.01 |
| Mn26 | 6.02 | 3.12 5.15 0.07 | 0.33 | −4.56 |

VASP's levels round the last filled one were these, in eV.

```
 spin component 1
 k-point     1 :       0.2300    0.2700   -0.2500
  band No.  band energies     occupation
    365      -0.0567      1.00000
    366      -0.0270      1.00000
    367       0.0148      1.00000
    368       0.1870      1.00000
    369       0.2808      1.00000
    370       0.3130      1.00000
    371       3.0253      0.00000
    372       3.2448      0.00000
    373       3.3346      0.00000
    374       3.4252      0.00000
    375       3.4867      0.00000
    376       3.5286      0.00000
 spin component 2
 k-point     1 :       0.2300    0.2700   -0.2500
  band No.  band energies     occupation
    360      -0.0611      1.00000
    361      -0.0305      1.00000
    362       0.0173      1.00000
    363       0.1581      1.00000
    364       0.2393      1.00000
    365       0.2725      1.00000
    366       2.9353      0.00000
    367       3.0260      0.00000
    368       3.1742      0.00000
    369       3.2411      0.00000
    370       3.3201      0.00000
    371       3.4135      0.00000
```

The mean potential at the atoms differs from the perfect cell's so that −0.073 eV is added to each, and the perfect cell's highest filled level, 0.230 eV, is taken away. The shares are from VASP's projections on the atoms.

| Spin | Band | Level (eV) | Filling | Atoms spanned | Largest shares |
|---|---|---|---|---|---|
| up | 370 | 0.01 | 1.00 | 13.3 | Se42 16%, Mn23 13%, Se49 10% |
| up | 371 | 2.72 | 0.00 | 8.9 | Mn41 28%, Mn30 9%, Mn24 7% |
| down | 365 | −0.03 | 1.00 | 12.2 | Se51 16%, Se52 14%, Mn38 13% |
| down | 366 | 2.63 | 0.00 | 2.3 | Mn41 63%, Mn39 17%, Mn21 9% |
| down | 367 | 2.72 | 0.00 | 3.1 | Mn41 56%, Mn39 7%, Mn21 7% |

VASP's potentials at the atoms were these, in eV.

```
       1 -15.7993       2 -15.8670       3 -15.5462       4 -16.0368       5 -15.6951
       6 -15.8443       7 -15.9201       8 -15.6429       9 -15.8288      10 -15.5688
      11 -15.7904      12 -16.0235      13 -15.4972      14 -15.8061      15 -15.6100
      16 -15.7505      17 -15.9357      18 -15.6799      19 -15.8604      20 -15.6460
      21 -79.3488      22 -78.6613      23 -78.5960      24 -79.6870      25 -79.0759
      26 -79.4048      27 -78.6860      28 -78.6102      29 -79.5713      30 -79.2427
      31 -79.2147      32 -78.9703      33 -78.6124      34 -79.6328      35 -79.2042
      36 -79.2734      37 -78.6891      38 -78.5986      39 -79.6401      40 -79.0415
      41 -80.0120      42 -60.4277      43 -60.3990      44 -61.2227      45 -60.4063
      46 -60.4031      47 -60.9073      48 -60.3979      49 -60.3706      50 -60.7218
      51 -60.4451      52 -60.3198      53 -60.8823      54 -69.2733      55 -68.8514
      56 -69.2223      57 -69.3025      58 -69.7373      59 -69.7906      60 -68.8090
      61 -69.5815      62 -68.6810      63 -69.1348      64 -68.9710      65 -69.2683
      66 -69.4928      67 -69.8029      68 -69.8193      69 -68.9216      70 -69.5513
      71 -68.8056      72 -69.1572      73 -69.6444      74 -69.3206      75 -69.9109
      76 -69.7411      77 -69.7599      78 -68.9296      79 -70.0380      80 -68.9159
      81 -69.2587      82 -68.9778      83 -69.2111      84 -69.2661      85 -69.8113
      86 -69.7864      87 -68.8406      88 -69.5863      89 -68.7881
```

The point-charge model gives +0.741 eV for the images. Beyond 6.26 Å the 50 far atoms' potentials differ from the model's by −0.022 V, with a scatter of 0.070 V. So E_corr = 0.741 − (+2)(−0.022) = +0.784 eV.

E_defect − E_perfect = −1178.0232 − (−1161.6506) = −16.373 eV.

With the second sampling of k the same atoms gave this.

```
   1 F= -.11780558E+04 E0= -.11780558E+04  d E =-.385565E-11  mag=     4.9999
```

There the difference is −1178.0558 − (−1161.6801) = −16.376 eV. The error bar is √(0.003² + 0.141² + 0.007²), which is rounded to 0.14 eV.

Against the pure elements, with E_F = 0, E_f = −16.373 + (0.784) − (−13.415) + (+2)(0.223) = −1.73 ± 0.14 eV. It becomes −1.73 − (−2.34) = 0.61 eV when Br-rich and −1.73 − (0.05) = −1.78 eV when Br-poor. The first start shown for this charge has a formation energy lower by 0.076 eV, and that one counts.

##### Charge +1

VASP printed this energy after each step of the relaxation, in eV, and then these last iterations.

```
   1 F= -.11683362E+04 E0= -.11683362E+04  d E =-.344266E-16  mag=     1.9980
   1 F= -.11714313E+04 E0= -.11714313E+04  d E =-.117143E+04  mag=     2.0006
   2 F= -.11725736E+04 E0= -.11725736E+04  d E =-.117257E+04  mag=     1.9998
   3 F= -.11729690E+04 E0= -.11729690E+04  d E =-.117297E+04  mag=     1.9998
   4 F= -.11747160E+04 E0= -.11747160E+04  d E =-.117472E+04  mag=     3.9941
   1 F= -.11746305E+04 E0= -.11746305E+04  d E =-.235101E-17  mag=     4.0000
   1 F= -.11749654E+04 E0= -.11749654E+04  d E =-.943386E-30  mag=     4.0000
   1 F= -.11750854E+04 E0= -.11750854E+04  d E =-.305582E-13  mag=     4.0000
   1 F= -.11751874E+04 E0= -.11751874E+04  d E =-.247951E-11  mag=     4.0000
   1 F= -.11752627E+04 E0= -.11752627E+04  d E =-.415816E-49  mag=     4.0000
   1 F= -.11753036E+04 E0= -.11753036E+04  d E =-.426133E-37  mag=     4.0000
   1 F= -.11753205E+04 E0= -.11753205E+04  d E =-.359482E-38  mag=     4.0000
   1 F= -.11753271E+04 E0= -.11753271E+04  d E =-.653853E-41  mag=     4.0000

       N       E                     dE             d eps       ncg     rms          rms(c)
...
DAV:  10    -0.117533334988E+04   -0.11728E-02   -0.28300E-02  1544   0.270E-01    0.366E-01
DAV:  11    -0.117533215380E+04    0.11961E-02   -0.11303E-03  1384   0.123E-01    0.260E-01
DAV:  12    -0.117532671019E+04    0.54436E-02   -0.12103E-02  1880   0.535E-01    0.184E-01
DAV:  13    -0.117532709473E+04   -0.38454E-03   -0.14292E-02  1536   0.209E-01    0.164E-01
DAV:  14    -0.117532728089E+04   -0.18616E-03   -0.27633E-03  1504   0.895E-02    0.142E-01
DAV:  15    -0.117532713694E+04    0.14395E-03   -0.29333E-04   928   0.722E-02
   1 F= -.11753271E+04 E0= -.11753271E+04  d E =-.653853E-41  mag=     4.0000

  free  energy   TOTEN  =     -1175.32713694 eV
  energy  without entropy=    -1175.32713694  energy(sigma->0) =    -1175.32713694
```

It has 1 electron more than the nominal charges would give. It started from PET-MAD's structure, with the bonds round one or two ions bent to hold the extra charge, slightly shaken. In 13 steps F fell by 6.99 eV, E0 ended at −1175.3271 eV, and the largest force ended at 0.137 eV/Å. The cell's moment is 4.00 μB, against 0.00 without the defect. The relaxation and the second sampling of k took 127 min of wall time on 16 CPU cores.

Its atoms are K 1 to 20, Mn 21 to 41, Se 42 to 53 and Br 54 to 89. These are the relaxed atoms nearest to the defect, and any others that moved far, with the moments that VASP found in their spheres.

| Atom | From the defect (Å) | Offset x, y, z (Å) | Moved (Å) | Moment (μB) |
|---|---|---|---|---|
| Mn41 (the defect's) | 0.00 | 0.00 0.00 0.00 |  | 4.23 |
| Se42 | 2.44 | −1.28 2.05 0.37 | 0.39 | 0.00 |
| Br89 | 2.49 | 2.38 −0.19 0.71 | 0.16 | 0.01 |
| Mn27 | 2.57 | −0.66 −1.33 −2.09 | 1.87 | 4.01 |
| Se45 | 2.64 | −1.24 −2.33 0.11 | 0.11 | −0.03 |
| Br64 | 3.36 | 1.43 −0.41 −3.02 | 0.19 | 0.01 |
| K20 | 3.57 | 1.09 1.89 2.83 | 0.18 | 0.01 |
| K15 | 3.75 | 1.07 −2.36 2.71 | 0.06 | 0.00 |
| Mn23 | 3.84 | −2.95 1.87 −1.61 | 0.14 | 4.51 |
| K6 | 3.87 | −3.37 −0.23 1.89 | 0.16 | 0.00 |
| Mn32 | 4.01 | 0.06 3.95 −0.64 | 0.08 | −4.50 |
| Se46 | 4.11 | −2.69 −0.24 −3.10 | 0.07 | −0.01 |
| K18 | 4.42 | 3.72 1.85 −1.51 | 0.03 | 0.00 |
| Br67 | 4.47 | −0.87 −0.26 4.38 | 0.03 | −0.02 |
| Mn28 | 4.56 | −3.40 −2.41 −1.86 | 0.42 | −4.49 |
| K9 | 5.63 | −0.18 −2.49 −5.04 | 0.52 | 0.00 |

These pairs are much closer than any of their kind in the perfect crystal: Mn–Mn at 2.57 Å, Mn–Mn at 2.96 Å and K–Mn at 3.21 Å.

VASP's levels round the last filled one were these, in eV.

```
 spin component 1
 k-point     1 :       0.2300    0.2700   -0.2500
  band No.  band energies     occupation
    365      -0.0570      1.00000
    366      -0.0075      1.00000
    367       0.0556      1.00000
    368       0.1469      1.00000
    369       0.1861      1.00000
    370       0.2825      1.00000
    371       3.2506      0.00000
    372       3.3695      0.00000
    373       3.4851      0.00000
    374       3.5120      0.00000
    375       3.5461      0.00000
    376       3.6042      0.00000
 spin component 2
 k-point     1 :       0.2300    0.2700   -0.2500
  band No.  band energies     occupation
    361      -0.1069      1.00000
    362      -0.0890      1.00000
    363       0.0098      1.00000
    364       0.0988      1.00000
    365       0.2789      1.00000
    366       1.6666      1.00000
    367       3.2218      0.00000
    368       3.3480      0.00000
    369       3.4723      0.00000
    370       3.4846      0.00000
    371       3.5649      0.00000
    372       3.5991      0.00000
```

The mean potential at the atoms differs from the perfect cell's so that −0.068 eV is added to each, and the perfect cell's highest filled level, 0.230 eV, is taken away. The shares are from VASP's projections on the atoms.

| Spin | Band | Level (eV) | Filling | Atoms spanned | Largest shares |
|---|---|---|---|---|---|
| up | 370 | −0.02 | 1.00 | 18.2 | Se43 10%, Se48 9%, Se49 9% |
| up | 371 | 2.95 | 0.00 | 10.5 | Mn24 19%, Mn34 19%, Mn26 9% |
| down | 366 | 1.37 | 1.00 | 2.5 | Mn27 53%, Mn41 35%, Se45 3% |
| down | 367 | 2.92 | 0.00 | 13.7 | Mn29 17%, Mn39 10%, Mn23 8% |

VASP's potentials at the atoms were these, in eV.

```
       1 -15.9166       2 -15.9247       3 -15.7018       4 -15.9920       5 -15.6682
       6 -15.9530       7 -15.9281       8 -15.7439       9 -16.2139      10 -15.7075
      11 -15.8109      12 -15.8971      13 -15.7365      14 -15.8996      15 -15.8261
      16 -15.8568      17 -15.8854      18 -15.7254      19 -15.8498      20 -15.7700
      21 -79.2610      22 -78.9210      23 -78.8788      24 -79.5573      25 -79.0448
      26 -79.3662      27 -77.8852      28 -79.0086      29 -79.5987      30 -79.0056
      31 -79.2383      32 -78.8171      33 -78.6730      34 -79.5392      35 -79.0093
      36 -79.1953      37 -78.7541      38 -78.6303      39 -79.5364      40 -79.0121
      41 -78.2222      42 -60.6839      43 -60.4841      44 -60.7238      45 -60.9687
      46 -60.9107      47 -60.7615      48 -60.4840      49 -60.3613      50 -60.7483
      51 -60.4285      52 -60.3219      53 -60.7251      54 -69.1508      55 -69.1655
      56 -69.2978      57 -69.2556      58 -69.6894      59 -69.6749      60 -68.9998
      61 -69.5846      62 -68.9440      63 -69.2182      64 -69.3382      65 -69.2601
      66 -69.5056      67 -69.6914      68 -69.6913      69 -69.1313      70 -69.5604
      71 -68.8128      72 -69.1660      73 -69.0563      74 -69.2571      75 -69.2481
      76 -69.6779      77 -69.6162      78 -68.9210      79 -69.5177      80 -68.8675
      81 -69.1157      82 -69.0236      83 -69.2655      84 -69.2367      85 -69.6982
      86 -69.5762      87 -68.9320      88 -69.5212      89 -69.1487
```

The point-charge model gives +0.185 eV for the images. Beyond 6.26 Å the 55 far atoms' potentials differ from the model's by −0.038 V, with a scatter of 0.062 V. So E_corr = 0.185 − (+1)(−0.038) = +0.223 eV.

E_defect − E_perfect = −1175.3271 − (−1161.6506) = −13.677 eV.

With the second sampling of k the same atoms gave this.

```
   1 F= -.11753572E+04 E0= -.11753572E+04  d E =-.997490E-39  mag=     4.0000
```

There the difference is −1175.3572 − (−1161.6801) = −13.677 eV. The error bar is √(0.001² + 0.062² + 0.064²), which is rounded to 0.09 eV.

Against the pure elements, with E_F = 0, E_f = −13.677 + (0.223) − (−13.415) + (+1)(0.223) = 0.18 ± 0.09 eV. It becomes 0.18 − (−2.34) = 2.52 eV when Br-rich and 0.18 − (0.05) = 0.13 eV when Br-poor.

##### Charge 0, from void 2

VASP printed this energy after each step of the relaxation, in eV, and then these last iterations.

```
   1 F= -.11723558E+04 E0= -.11723558E+04  d E =-.476699E-24  mag=     5.0000
   1 F= -.11726509E+04 E0= -.11726509E+04  d E =-.117265E+04  mag=     4.9998
   2 F= -.11727229E+04 E0= -.11727229E+04  d E =-.117272E+04  mag=     4.9991
   3 F= -.11727656E+04 E0= -.11727656E+04  d E =-.117277E+04  mag=     4.9984
   4 F= -.11727878E+04 E0= -.11727878E+04  d E =-.117279E+04  mag=     4.9989
   5 F= -.11728093E+04 E0= -.11728093E+04  d E =-.117281E+04  mag=     4.9992
   6 F= -.11728040E+04 E0= -.11728040E+04  d E =-.117280E+04  mag=     4.9997
   7 F= -.11728251E+04 E0= -.11728251E+04  d E =-.117283E+04  mag=     5.0003
   8 F= -.11728209E+04 E0= -.11728209E+04  d E =-.117282E+04  mag=     5.0012
   9 F= -.11728337E+04 E0= -.11728337E+04  d E =-.117283E+04  mag=     4.9996
  10 F= -.11728363E+04 E0= -.11728363E+04  d E =-.117284E+04  mag=     5.0008
  11 F= -.11728412E+04 E0= -.11728412E+04  d E =-.117284E+04  mag=     5.0004
  12 F= -.11728326E+04 E0= -.11728326E+04  d E =-.117283E+04  mag=     5.0003
  13 F= -.11728452E+04 E0= -.11728452E+04  d E =-.117285E+04  mag=     5.0003
  14 F= -.11728458E+04 E0= -.11728458E+04  d E =-.117285E+04  mag=     5.0015
  15 F= -.11728466E+04 E0= -.11728466E+04  d E =-.117285E+04  mag=     5.0002
  16 F= -.11728481E+04 E0= -.11728481E+04  d E =-.117285E+04  mag=     5.0002
  17 F= -.11728488E+04 E0= -.11728488E+04  d E =-.117285E+04  mag=     5.0001
  18 F= -.11728495E+04 E0= -.11728495E+04  d E =-.117285E+04  mag=     4.9997
  19 F= -.11728511E+04 E0= -.11728511E+04  d E =-.117285E+04  mag=     4.9995
  20 F= -.11728503E+04 E0= -.11728503E+04  d E =-.117285E+04  mag=     5.0001
   1 F= -.11728541E+04 E0= -.11728541E+04  d E =-.434342E-25  mag=     5.0000
   1 F= -.11727564E+04 E0= -.11727564E+04  d E =-.489985E-43  mag=     5.0000
   1 F= -.11728515E+04 E0= -.11728515E+04  d E =-.250514E-28  mag=     5.0002

       N       E                     dE             d eps       ncg     rms          rms(c)
...
DAV:  13    -0.117285173982E+04    0.98463E-02   -0.18514E-02  1984   0.582E-01    0.227E-01
DAV:  14    -0.117285218924E+04   -0.44941E-03   -0.22663E-02  1528   0.244E-01    0.166E-01
DAV:  15    -0.117285205947E+04    0.12977E-03   -0.23006E-03  1616   0.103E-01    0.130E-01
DAV:  16    -0.117285175708E+04    0.30238E-03   -0.41076E-04   984   0.774E-02    0.863E-02
DAV:  17    -0.117285146877E+04    0.28832E-03   -0.80413E-04  1184   0.951E-02    0.405E-02
DAV:  18    -0.117285148838E+04   -0.19610E-04   -0.71903E-04  1216   0.493E-02
   1 F= -.11728515E+04 E0= -.11728515E+04  d E =-.250514E-28  mag=     5.0002

  free  energy   TOTEN  =     -1172.85148838 eV
  energy  without entropy=    -1172.85148838  energy(sigma->0) =    -1172.85148838
```

It has 2 electrons more than the nominal charges would give. It started from PET-OMat's structure, with the bonds round one or two ions bent to hold the extra charge, slightly shaken. In 24 steps F fell by 0.50 eV, E0 ended at −1172.8515 eV, and the largest force ended at 0.098 eV/Å. The cell's moment is 5.00 μB, against 0.00 without the defect. The relaxation and the second sampling of k took 117 min of wall time on 16 CPU cores.

Its atoms are K 1 to 20, Mn 21 to 41, Se 42 to 53 and Br 54 to 89. These are the relaxed atoms nearest to the defect, and any others that moved far, with the moments that VASP found in their spheres.

| Atom | From the defect (Å) | Offset x, y, z (Å) | Moved (Å) | Moment (μB) |
|---|---|---|---|---|
| Mn41 (the defect's) | 0.00 | 0.00 0.00 0.00 |  | 4.56 |
| Se44 | 2.70 | 1.42 −0.09 −2.29 | 0.17 | 0.02 |
| Mn21 | 2.77 | 2.76 −0.13 0.16 | 0.24 | 4.28 |
| Br66 | 2.96 | 1.66 2.21 1.06 | 0.23 | 0.00 |
| Br75 | 3.09 | 1.63 −2.41 1.04 | 0.20 | 0.01 |
| Br88 | 3.47 | −2.03 1.98 −2.01 | 0.08 | 0.02 |
| Br82 | 3.48 | −1.95 2.04 2.03 | 0.06 | 0.04 |
| K3 | 3.54 | 0.41 −0.11 3.52 | 0.13 | 0.01 |
| Br73 | 3.60 | −1.95 −2.23 2.05 | 0.04 | −0.01 |
| Br79 | 3.61 | −2.04 −2.19 −2.01 | 0.07 | 0.01 |
| Mn39 | 3.65 | −0.93 −0.12 −3.53 | 0.17 | 4.58 |
| K19 | 3.69 | −3.67 −0.10 0.39 | 0.05 | 0.01 |
| Mn30 | 4.48 | 2.34 2.10 −3.19 | 0.13 | −4.49 |
| Mn35 | 4.57 | 2.34 −2.28 −3.19 | 0.11 | 4.50 |

These pairs are much closer than any of their kind in the perfect crystal: Mn–Mn at 2.77 Å.

VASP's levels round the last filled one were these, in eV.

```
 spin component 1
 k-point     1 :       0.2300    0.2700   -0.2500
  band No.  band energies     occupation
    366      -0.0577      1.00000
    367       0.0732      1.00000
    368       0.2128      1.00000
    369       0.2411      1.00000
    370       0.3684      1.00000
    371       2.0132      1.00000
    372       3.2444      0.00000
    373       3.4691      0.00000
    374       3.4835      0.00000
    375       3.5406      0.00000
    376       3.5914      0.00000
    377       3.6283      0.00000
 spin component 2
 k-point     1 :       0.2300    0.2700   -0.2500
  band No.  band energies     occupation
    361      -0.0618      1.00000
    362       0.0338      1.00000
    363       0.1877      1.00000
    364       0.2400      1.00000
    365       0.3220      1.00000
    366       2.3605      1.00000
    367       3.1956      0.00000
    368       3.3795      0.00000
    369       3.4597      0.00000
    370       3.4794      0.00000
    371       3.5481      0.00000
    372       3.5843      0.00000
```

The mean potential at the atoms differs from the perfect cell's so that −0.086 eV is added to each, and the perfect cell's highest filled level, 0.230 eV, is taken away. The shares are from VASP's projections on the atoms.

| Spin | Band | Level (eV) | Filling | Atoms spanned | Largest shares |
|---|---|---|---|---|---|
| up | 371 | 1.70 | 1.00 | 4.3 | Mn41 46%, Se44 7%, Br82 5% |
| up | 372 | 2.93 | 0.00 | 6.8 | Mn24 26%, Mn34 26%, Mn39 7% |
| down | 366 | 2.04 | 1.00 | 3.3 | Mn21 39%, Mn41 38%, Br66 4% |
| down | 367 | 2.88 | 0.00 | 4.8 | Mn39 42%, Mn29 13%, Mn41 7% |

E_defect − E_perfect = −1172.8515 − (−1161.6506) = −11.201 eV.

With the second sampling of k the same atoms gave this.

```
   1 F= -.11728646E+04 E0= -.11728646E+04  d E =-.256977E-13  mag=     5.0000
```

There the difference is −1172.8646 − (−1161.6801) = −11.184 eV. The error bar is √(0.016² + 0.005²), which is rounded to 0.02 eV.

Against the pure elements, with E_F = 0, E_f = −11.201 − (−13.415) = 2.21 ± 0.02 eV. It becomes 2.21 − (−2.34) = 4.55 eV when Br-rich and 2.21 − (0.05) = 2.16 eV when Br-poor.

##### Charge 0, another start

VASP printed this energy after each step of the relaxation, in eV, and then these last iterations.

```
   1 F= -.11680976E+04 E0= -.11680976E+04  d E =-.795963E-16  mag=     3.0002
   1 F= -.11708050E+04 E0= -.11708050E+04  d E =-.117080E+04  mag=     3.0000
   2 F= -.11719835E+04 E0= -.11719835E+04  d E =-.117198E+04  mag=     3.0000
   3 F= -.11718493E+04 E0= -.11718493E+04  d E =-.117185E+04  mag=     3.0036
   4 F= -.11722846E+04 E0= -.11722846E+04  d E =-.117228E+04  mag=     2.9997
   5 F= -.11723351E+04 E0= -.11723351E+04  d E =-.117234E+04  mag=     2.9999
   6 F= -.11723500E+04 E0= -.11723500E+04  d E =-.117235E+04  mag=     2.9997
   7 F= -.11723550E+04 E0= -.11723550E+04  d E =-.117236E+04  mag=     3.0000
   8 F= -.11723059E+04 E0= -.11723059E+04  d E =-.117231E+04  mag=     3.0000
   9 F= -.11723580E+04 E0= -.11723580E+04  d E =-.117236E+04  mag=     3.0001
  10 F= -.11723603E+04 E0= -.11723603E+04  d E =-.117236E+04  mag=     3.0001
  11 F= -.11723098E+04 E0= -.11723098E+04  d E =-.117231E+04  mag=     3.0002
  12 F= -.11723613E+04 E0= -.11723613E+04  d E =-.117236E+04  mag=     3.0001
  13 F= -.11723632E+04 E0= -.11723632E+04  d E =-.117236E+04  mag=     3.0000
  14 F= -.11722837E+04 E0= -.11722837E+04  d E =-.117228E+04  mag=     2.9999
  15 F= -.11723628E+04 E0= -.11723628E+04  d E =-.117236E+04  mag=     3.0000
  16 F= -.11723643E+04 E0= -.11723643E+04  d E =-.117236E+04  mag=     3.0000
  17 F= -.11723496E+04 E0= -.11723496E+04  d E =-.117235E+04  mag=     3.0000
   1 F= -.11723497E+04 E0= -.11723497E+04  d E =-.526869E-31  mag=     3.0000

       N       E                     dE             d eps       ncg     rms          rms(c)
DAV:   1    -0.117234973026E+04   -0.11723E+04   -0.41221E-04   952   0.101E-01    0.377E-02
DAV:   2    -0.117234974843E+04   -0.18176E-04   -0.31382E-04   880   0.434E-02    0.325E-02
DAV:   3    -0.117234975104E+04   -0.26038E-05   -0.48370E-05   816   0.127E-02    0.194E-02
DAV:   4    -0.117234974864E+04    0.23971E-05   -0.79285E-06   816   0.753E-03
   1 F= -.11723497E+04 E0= -.11723497E+04  d E =-.526869E-31  mag=     3.0000

  free  energy   TOTEN  =     -1172.34974864 eV
  energy  without entropy=    -1172.34974864  energy(sigma->0) =    -1172.34974864
```

It has 2 electrons more than the nominal charges would give. It started from PET-MAD's structure, with the bonds round one or two ions bent to hold the extra charge, slightly shaken. In 19 steps F fell by 4.25 eV, E0 ended at −1172.3498 eV, and the largest force ended at 0.129 eV/Å. The cell's moment is 3.00 μB, against 0.00 without the defect. The relaxation and the second sampling of k took 139 min of wall time on 16 CPU cores.

Its atoms are K 1 to 20, Mn 21 to 41, Se 42 to 53 and Br 54 to 89. These are the relaxed atoms nearest to the defect, and any others that moved far, with the moments that VASP found in their spheres.

| Atom | From the defect (Å) | Offset x, y, z (Å) | Moved (Å) | Moment (μB) |
|---|---|---|---|---|
| Mn41 (the defect's) | 0.00 | 0.00 0.00 0.00 |  | 4.03 |
| Se42 | 2.44 | −1.16 2.07 0.59 | 0.77 | −0.04 |
| Mn27 | 2.48 | −0.49 −1.05 −2.19 | 1.62 | 3.89 |
| Br89 | 2.50 | 2.42 −0.36 0.54 | 0.08 | 0.01 |
| Se45 | 2.67 | −1.06 −2.45 −0.12 | 0.13 | −0.04 |
| Mn23 | 3.23 | −2.41 1.47 −1.58 | 0.58 | 4.32 |
| K20 | 3.48 | 1.29 1.74 2.73 | 0.23 | 0.01 |
| K6 | 3.71 | −3.25 −0.39 1.75 | 0.16 | 0.00 |
| Br64 | 3.73 | 1.66 −0.60 −3.29 | 0.35 | 0.00 |
| K15 | 3.76 | 1.19 −2.50 2.54 | 0.04 | 0.00 |
| Mn32 | 3.87 | 0.12 3.79 −0.74 | 0.13 | −4.49 |
| Se46 | 4.25 | −2.64 −0.41 −3.31 | 0.16 | −0.03 |
| Br67 | 4.34 | −0.73 −0.41 4.26 | 0.03 | −0.02 |
| Mn28 | 4.40 | −3.07 −2.52 −1.90 | 0.20 | −4.47 |
| K11 | 5.48 | −3.48 3.85 1.77 | 0.40 | 0.00 |
| K9 | 5.70 | −0.10 −2.70 −5.02 | 0.38 | 0.00 |

These pairs are much closer than any of their kind in the perfect crystal: Mn–Mn at 2.48 Å, Mn–Mn at 2.97 Å, Mn–Mn at 3.23 Å and Mn–Mn at 3.23 Å.

VASP's levels round the last filled one were these, in eV.

```
 spin component 1
 k-point     1 :       0.2300    0.2700   -0.2500
  band No.  band energies     occupation
    365       0.1375      1.00000
    366       0.2214      1.00000
    367       0.2519      1.00000
    368       0.3399      1.00000
    369       0.5465      1.00000
    370       0.7428      1.00000
    371       3.2100      0.00000
    372       3.3977      0.00000
    373       3.4505      0.00000
    374       3.5011      0.00000
    375       3.5436      0.00000
    376       3.5695      0.00000
 spin component 2
 k-point     1 :       0.2300    0.2700   -0.2500
  band No.  band energies     occupation
    362      -0.0072      1.00000
    363       0.0738      1.00000
    364       0.1822      1.00000
    365       0.2929      1.00000
    366       1.7996      1.00000
    367       2.7168      1.00000
    368       3.2144      0.00000
    369       3.4426      0.00000
    370       3.4562      0.00000
    371       3.5385      0.00000
    372       3.5652      0.00000
    373       3.5988      0.00000
```

The mean potential at the atoms differs from the perfect cell's so that −0.077 eV is added to each, and the perfect cell's highest filled level, 0.230 eV, is taken away. The shares are from VASP's projections on the atoms.

| Spin | Band | Level (eV) | Filling | Atoms spanned | Largest shares |
|---|---|---|---|---|---|
| up | 369 | 0.24 | 1.00 | 4 | Mn27 46%, Se46 14%, Mn23 10% |
| up | 370 | 0.44 | 1.00 | 5.4 | Mn41 35%, Mn23 16%, Se42 15% |
| up | 371 | 2.90 | 0.00 | 7.6 | Mn24 24%, Mn34 24%, Mn29 6% |
| down | 366 | 1.49 | 1.00 | 3.9 | Mn27 37%, Mn41 32%, Mn23 9% |
| down | 367 | 2.41 | 1.00 | 3.4 | Mn27 40%, Mn41 32%, Mn23 17% |
| down | 368 | 2.91 | 0.00 | 7 | Mn29 28%, Mn39 23%, Mn24 7% |

E_defect − E_perfect = −1172.3498 − (−1161.6506) = −10.699 eV.

With the second sampling of k the same atoms gave this.

```
   1 F= -.11723763E+04 E0= -.11723763E+04  d E =-.330793E-13  mag=     3.0000
```

There the difference is −1172.3763 − (−1161.6801) = −10.696 eV. The error bar is √(0.003² + 0.021²), which is rounded to 0.02 eV.

Against the pure elements, with E_F = 0, E_f = −10.699 − (−13.415) = 2.72 ± 0.02 eV. It becomes 2.72 − (−2.34) = 5.05 eV when Br-rich and 2.72 − (0.05) = 2.67 eV when Br-poor. The first start shown for this charge has a formation energy lower by 0.502 eV, and that one counts.

##### Charge −1

VASP printed this energy after each step of the relaxation, in eV, and then these last iterations.

```
   1 F= -.11648375E+04 E0= -.11648321E+04  d E =-.109161E-01  mag=     1.2119
   1 F= -.11671513E+04 E0= -.11671512E+04  d E =-.116715E+04  mag=     2.0025
   2 F= -.11684496E+04 E0= -.11684493E+04  d E =-.116845E+04  mag=     2.0072
   3 F= -.11688447E+04 E0= -.11688446E+04  d E =-.116884E+04  mag=     2.0012
   4 F= -.11689983E+04 E0= -.11689981E+04  d E =-.116900E+04  mag=     2.0139
   5 F= -.11690191E+04 E0= -.11690191E+04  d E =-.116902E+04  mag=     2.0000
   6 F= -.11691121E+04 E0= -.11691121E+04  d E =-.116911E+04  mag=     2.0000
   7 F= -.11691305E+04 E0= -.11691305E+04  d E =-.116913E+04  mag=     2.0000
   8 F= -.11691358E+04 E0= -.11691358E+04  d E =-.116914E+04  mag=     2.0000
   9 F= -.11691455E+04 E0= -.11691455E+04  d E =-.116915E+04  mag=     2.0000
  10 F= -.11691524E+04 E0= -.11691524E+04  d E =-.116915E+04  mag=     2.0000
  11 F= -.11691486E+04 E0= -.11691486E+04  d E =-.116915E+04  mag=     2.0000
  12 F= -.11691551E+04 E0= -.11691551E+04  d E =-.116916E+04  mag=     2.0000
  13 F= -.11690636E+04 E0= -.11690636E+04  d E =-.116906E+04  mag=     2.0000
  14 F= -.11691560E+04 E0= -.11691560E+04  d E =-.116916E+04  mag=     2.0000
  15 F= -.11691597E+04 E0= -.11691597E+04  d E =-.116916E+04  mag=     2.0000
  16 F= -.11691465E+04 E0= -.11691465E+04  d E =-.116915E+04  mag=     2.0000
  17 F= -.11691516E+04 E0= -.11691516E+04  d E =-.116915E+04  mag=     2.0000
  18 F= -.11685809E+04 E0= -.11685809E+04  d E =-.116858E+04  mag=     2.0000
  19 F= -.11691395E+04 E0= -.11691395E+04  d E =-.116914E+04  mag=     2.0000
   1 F= -.11691431E+04 E0= -.11691431E+04  d E =-.846727E-09  mag=     2.0000
   1 F= -.11691604E+04 E0= -.11691604E+04  d E =-.726470E-09  mag=     2.0000

       N       E                     dE             d eps       ncg     rms          rms(c)
DAV:   1    -0.116916043252E+04   -0.11692E+04   -0.73922E-04   904   0.487E-02    0.342E-02
DAV:   2    -0.116916043696E+04   -0.44399E-05   -0.51736E-05   864   0.164E-02    0.281E-02
DAV:   3    -0.116916043808E+04   -0.11127E-05   -0.12660E-05   816   0.789E-03
   1 F= -.11691604E+04 E0= -.11691604E+04  d E =-.726470E-09  mag=     2.0000

  free  energy   TOTEN  =     -1169.16043808 eV
  energy  without entropy=    -1169.16043808  energy(sigma->0) =    -1169.16043808
```

It started from PET-MAD's structure, with the bonds round one or two ions bent to hold the extra charge, slightly shaken. In 22 steps F fell by 4.32 eV, E0 ended at −1169.1604 eV, and the largest force ended at 0.049 eV/Å. The cell's moment is 2.00 μB, against 0.00 without the defect. The relaxation and the second sampling of k took 116 min of wall time on 16 CPU cores.

Its atoms are K 1 to 20, Mn 21 to 41, Se 42 to 53 and Br 54 to 89. These are the relaxed atoms nearest to the defect, and any others that moved far, with the moments that VASP found in their spheres.

| Atom | From the defect (Å) | Offset x, y, z (Å) | Moved (Å) | Moment (μB) |
|---|---|---|---|---|
| Mn41 (the defect's) | 0.00 | 0.00 0.00 0.00 |  | 4.00 |
| Se42 | 2.43 | −1.13 2.08 0.55 | 0.75 | −0.04 |
| Mn27 | 2.47 | −0.50 −0.96 −2.22 | 1.60 | 3.90 |
| Br89 | 2.51 | 2.43 −0.33 0.53 | 0.10 | 0.01 |
| Se45 | 2.63 | −1.05 −2.41 −0.16 | 0.14 | −0.04 |
| Mn23 | 3.25 | −2.39 1.49 −1.61 | 0.60 | 4.31 |
| K20 | 3.49 | 1.26 1.77 2.73 | 0.26 | 0.01 |
| K6 | 3.67 | −3.22 −0.36 1.72 | 0.14 | 0.00 |
| K15 | 3.74 | 1.17 −2.48 2.54 | 0.03 | −0.01 |
| Br64 | 3.76 | 1.68 −0.56 −3.32 | 0.34 | 0.00 |
| Mn32 | 3.89 | 0.14 3.81 −0.78 | 0.11 | −4.49 |
| Se46 | 4.28 | −2.62 −0.37 −3.37 | 0.15 | −0.03 |
| Br67 | 4.32 | −0.75 −0.41 4.24 | 0.01 | −0.02 |
| Mn28 | 4.40 | −3.06 −2.49 −1.97 | 0.20 | −4.47 |
| K11 | 5.47 | −3.43 3.89 1.74 | 0.35 | 0.00 |
| K9 | 5.71 | −0.08 −2.66 −5.05 | 0.38 | −0.01 |

These pairs are much closer than any of their kind in the perfect crystal: Mn–Mn at 2.47 Å, Mn–Mn at 2.99 Å, Mn–Mn at 3.16 Å and Mn–Mn at 3.25 Å.

VASP's levels round the last filled one were these, in eV.

```
 spin component 1
 k-point     1 :       0.2300    0.2700   -0.2500
  band No.  band energies     occupation
    365       0.1395      1.00000
    366       0.2138      1.00000
    367       0.2580      1.00000
    368       0.3236      1.00000
    369       0.5338      1.00000
    370       0.7122      1.00000
    371       3.3340      0.00000
    372       3.4380      0.00000
    373       3.5530      0.00000
    374       3.5851      0.00000
    375       3.5990      0.00000
    376       3.6292      0.00000
 spin component 2
 k-point     1 :       0.2300    0.2700   -0.2500
  band No.  band energies     occupation
    363       0.0290      1.00000
    364       0.1171      1.00000
    365       0.2539      1.00000
    366       1.7518      1.00000
    367       2.6477      1.00000
    368       3.1713      1.00000
    369       3.5557      0.00000
    370       3.6116      0.00000
    371       3.6344      0.00000
    372       3.6712      0.00000
    373       3.6887      0.00000
    374       3.7846      0.00000
```

The mean potential at the atoms differs from the perfect cell's so that −0.093 eV is added to each, and the perfect cell's highest filled level, 0.230 eV, is taken away. The shares are from VASP's projections on the atoms.

| Spin | Band | Level (eV) | Filling | Atoms spanned | Largest shares |
|---|---|---|---|---|---|
| up | 369 | 0.21 | 1.00 | 3.9 | Mn27 46%, Se46 13%, Mn41 12% |
| up | 370 | 0.39 | 1.00 | 5.4 | Mn41 35%, Mn23 17%, Se42 15% |
| up | 371 | 3.01 | 0.00 | 12.5 | Mn34 17%, Mn24 14%, Mn26 9% |
| down | 366 | 1.43 | 1.00 | 4 | Mn27 35%, Mn41 34%, Mn23 10% |
| down | 367 | 2.32 | 1.00 | 3.3 | Mn27 40%, Mn41 33%, Mn23 17% |
| down | 368 | 2.85 | 1.00 | 10.7 | Mn29 20%, Mn39 17%, Mn24 10% |
| down | 369 | 3.23 | 0.00 | 12 | Mn21 16%, Mn29 15%, Mn31 8% |

The orbital that holds the electron, or part of it, spans 10.7 atoms and lies near the conduction band's edge, so the electron has gone to the band. From this start the defect doesn't localise that carrier, so this isn't counted as a charge state of its own. The carrier is taken as free, which leaves out any weaker binding.

##### Its transition levels

Its lowest states cross where E_F = (0.18 − (−1.80))/1 = 1.99 eV, from +2 to +1 and E_F = (2.21 − (0.18))/1 = 2.03 eV, from +1 to 0.

#### The Mn-on-K antisite, on site K5

##### Charge +1, from K4

VASP printed this energy after each step of the relaxation, in eV, and then these last iterations.

```
   1 F= -.11671899E+04 E0= -.11671899E+04  d E =-.328571E-16  mag=     5.0000
   1 F= -.11681194E+04 E0= -.11681194E+04  d E =-.116812E+04  mag=     5.0000
   2 F= -.11685660E+04 E0= -.11685660E+04  d E =-.116857E+04  mag=     5.0000
   3 F= -.11687731E+04 E0= -.11687731E+04  d E =-.116877E+04  mag=     5.0000
   4 F= -.11689190E+04 E0= -.11689190E+04  d E =-.116892E+04  mag=     5.0000
   5 F= -.11690138E+04 E0= -.11690138E+04  d E =-.116901E+04  mag=     5.0000
   6 F= -.11690570E+04 E0= -.11690570E+04  d E =-.116906E+04  mag=     5.0000
   7 F= -.11690772E+04 E0= -.11690772E+04  d E =-.116908E+04  mag=     5.0000
   8 F= -.11690828E+04 E0= -.11690828E+04  d E =-.116908E+04  mag=     5.0000
   9 F= -.11690972E+04 E0= -.11690972E+04  d E =-.116910E+04  mag=     5.0000
  10 F= -.11690650E+04 E0= -.11690650E+04  d E =-.116906E+04  mag=     5.0000
  11 F= -.11691137E+04 E0= -.11691137E+04  d E =-.116911E+04  mag=     5.0000
  12 F= -.11691095E+04 E0= -.11691095E+04  d E =-.116911E+04  mag=     5.0000
  13 F= -.11691281E+04 E0= -.11691281E+04  d E =-.116913E+04  mag=     5.0000
  14 F= -.11691121E+04 E0= -.11691121E+04  d E =-.116911E+04  mag=     5.0000
  15 F= -.11691440E+04 E0= -.11691440E+04  d E =-.116914E+04  mag=     5.0000
  16 F= -.11691396E+04 E0= -.11691396E+04  d E =-.116914E+04  mag=     5.0000
  17 F= -.11691506E+04 E0= -.11691506E+04  d E =-.116915E+04  mag=     5.0000
  18 F= -.11691444E+04 E0= -.11691444E+04  d E =-.116914E+04  mag=     5.0000
  19 F= -.11691570E+04 E0= -.11691570E+04  d E =-.116916E+04  mag=     5.0000
  20 F= -.11691524E+04 E0= -.11691524E+04  d E =-.116915E+04  mag=     5.0000
  21 F= -.11691611E+04 E0= -.11691611E+04  d E =-.116916E+04  mag=     5.0000
  22 F= -.11691584E+04 E0= -.11691584E+04  d E =-.116916E+04  mag=     5.0000
  23 F= -.11691619E+04 E0= -.11691619E+04  d E =-.116916E+04  mag=     5.0000
  24 F= -.11691579E+04 E0= -.11691579E+04  d E =-.116916E+04  mag=     5.0000
  25 F= -.11691631E+04 E0= -.11691631E+04  d E =-.116916E+04  mag=     5.0000
  26 F= -.11691597E+04 E0= -.11691597E+04  d E =-.116916E+04  mag=     5.0000
  27 F= -.11691623E+04 E0= -.11691623E+04  d E =-.116916E+04  mag=     5.0000
  28 F= -.11691591E+04 E0= -.11691591E+04  d E =-.116916E+04  mag=     5.0000
   1 F= -.11691592E+04 E0= -.11691592E+04  d E =-.218213E-17  mag=     5.0000

       N       E                     dE             d eps       ncg     rms          rms(c)
DAV:   1    -0.116915913055E+04   -0.11692E+04   -0.80809E-04  1216   0.155E-01    0.415E-02
DAV:   2    -0.116915918695E+04   -0.56398E-04   -0.72536E-04  1200   0.513E-02    0.348E-02
DAV:   3    -0.116915917187E+04    0.15079E-04   -0.30238E-05   832   0.127E-02    0.282E-02
DAV:   4    -0.116915916232E+04    0.95484E-05   -0.80534E-06   832   0.778E-03
   1 F= -.11691592E+04 E0= -.11691592E+04  d E =-.218213E-17  mag=     5.0000

  free  energy   TOTEN  =     -1169.15916232 eV
  energy  without entropy=    -1169.15916232  energy(sigma->0) =    -1169.15916232
```

At this charge every ion could keep its nominal one. It started from the perfect crystal's positions, slightly shaken. In 30 steps F fell by 1.97 eV, E0 ended at −1169.1592 eV, and the largest force ended at 0.080 eV/Å. The cell's moment is 5.00 μB, against 0.00 without the defect. The relaxation and the second sampling of k took 53 min of wall time on 16 CPU cores.

Its atoms are K 1 to 19, Mn 20 to 40, Se 41 to 52 and Br 53 to 88. These are the relaxed atoms nearest to the defect, and any others that moved far, with the moments that VASP found in their spheres.

| Atom | From the defect (Å) | Offset x, y, z (Å) | Moved (Å) | Moment (μB) |
|---|---|---|---|---|
| Mn20 (the defect's) | 0.00 | 0.00 0.00 0.00 | 1.17 | 4.55 |
| Br58 | 2.66 | −1.27 0.01 −2.34 | 0.71 | 0.02 |
| Se45 | 2.70 | −1.65 −2.00 0.73 | 0.24 | 0.02 |
| Br72 | 2.71 | 2.01 1.72 0.62 | 0.65 | 0.00 |
| Se48 | 2.73 | −1.69 2.01 0.74 | 0.25 | 0.01 |
| Br63 | 2.75 | 2.03 −1.75 0.62 | 0.64 | 0.03 |
| Mn23 | 3.15 | −2.20 −0.01 2.26 | 0.42 | 4.48 |
| Mn32 | 3.74 | 0.98 2.04 2.97 | 0.20 | −4.49 |
| Mn27 | 3.77 | 0.98 −2.12 2.96 | 0.20 | 4.50 |
| Se41 | 3.88 | −0.17 −0.03 3.87 | 0.17 | 0.03 |
| Mn26 | 4.22 | −3.45 −2.14 −1.17 | 0.04 | −4.56 |
| Mn31 | 4.24 | −3.49 2.11 −1.17 | 0.09 | 4.57 |
| K18 | 4.33 | 0.76 4.17 −0.93 | 0.09 | 0.00 |
| K8 | 4.37 | 0.80 −4.20 −0.92 | 0.07 | 0.00 |
| Br59 | 5.65 | −4.06 −0.03 3.92 | 0.35 | 0.02 |

These pairs are much closer than any of their kind in the perfect crystal: Mn–Mn at 3.15 Å.

VASP's levels round the last filled one were these, in eV.

```
 spin component 1
 k-point     1 :       0.2300    0.2700   -0.2500
  band No.  band energies     occupation
    362      -0.1937      1.00000
    363      -0.1395      1.00000
    364      -0.0603      1.00000
    365       0.0390      1.00000
    366       0.0655      1.00000
    367       0.2242      1.00000
    368       3.2802      0.00000
    369       3.4082      0.00000
    370       3.4886      0.00000
    371       3.5335      0.00000
    372       3.5776      0.00000
    373       3.6192      0.00000
 spin component 2
 k-point     1 :       0.2300    0.2700   -0.2500
  band No.  band energies     occupation
    357      -0.1869      1.00000
    358      -0.1439      1.00000
    359      -0.1282      1.00000
    360       0.0291      1.00000
    361       0.0940      1.00000
    362       0.1882      1.00000
    363       3.0402      0.00000
    364       3.1824      0.00000
    365       3.3821      0.00000
    366       3.4061      0.00000
    367       3.4443      0.00000
    368       3.5476      0.00000
```

The mean potential at the atoms differs from the perfect cell's so that −0.030 eV is added to each, and the perfect cell's highest filled level, 0.230 eV, is taken away. The shares are from VASP's projections on the atoms.

| Spin | Band | Level (eV) | Filling | Atoms spanned | Largest shares |
|---|---|---|---|---|---|
| up | 367 | −0.04 | 1.00 | 9.6 | Se47 18%, Se42 16%, Mn33 14% |
| up | 368 | 3.02 | 0.00 | 11.7 | Mn34 21%, Mn24 13%, Mn26 8% |
| down | 362 | −0.07 | 1.00 | 14.6 | Se51 14%, Mn36 13%, Se50 10% |
| down | 363 | 2.78 | 0.00 | 2.5 | Mn20 59%, Mn23 23%, Mn31 3% |

VASP's potentials at the atoms were these, in eV.

```
       1 -15.9431       2 -15.9303       3 -15.8231       4 -15.7725       5 -15.8962
       6 -15.8162       7 -15.8114       8 -15.9851       9 -15.7362      10 -15.9125
      11 -15.8362      12 -15.8885      13 -15.9541      14 -15.7784      15 -15.9052
      16 -15.9506      17 -15.8267      18 -15.9883      19 -15.8383      20 -79.6484
      21 -79.2475      22 -78.8251      23 -78.9710      24 -79.5015      25 -79.1472
      26 -79.3550      27 -78.9782      28 -78.8263      29 -79.5321      30 -79.0199
      31 -79.3968      32 -78.9871      33 -78.7096      34 -79.6094      35 -79.0246
      36 -79.2755      37 -78.8442      38 -78.8319      39 -79.4627      40 -79.0459
      41 -60.6728      42 -60.4423      43 -60.7232      44 -60.5714      45 -60.8509
      46 -60.8715      47 -60.4947      48 -60.8383      49 -60.8453      50 -60.5997
      51 -60.4156      52 -60.7683      53 -69.1378      54 -69.1096      55 -69.3990
      56 -69.3713      57 -69.8249      58 -69.5414      59 -69.2147      60 -69.5327
      61 -68.8818      62 -69.1389      63 -69.5060      64 -69.2556      65 -69.2999
      66 -69.6097      67 -69.6212      68 -69.0382      69 -69.4132      70 -68.9419
      71 -69.1427      72 -69.5615      73 -69.2818      74 -69.3065      75 -69.5832
      76 -69.5923      77 -68.9793      78 -69.3826      79 -69.0619      80 -69.1224
      81 -69.1147      82 -69.2766      83 -69.3495      84 -69.6606      85 -69.6298
      86 -69.0321      87 -69.5222      88 -69.0789
```

The point-charge model gives +0.185 eV for the images. Beyond 6.26 Å the 57 far atoms' potentials differ from the model's by −0.018 V, with a scatter of 0.056 V. So E_corr = 0.185 − (+1)(−0.018) = +0.203 eV.

E_defect − E_perfect = −1169.1592 − (−1161.6506) = −7.509 eV.

With the second sampling of k the same atoms gave this.

```
   1 F= -.11691913E+04 E0= -.11691913E+04  d E =-.138090E-21  mag=     5.0000
```

There the difference is −1169.1913 − (−1161.6801) = −7.511 eV. The error bar is √(0.003² + 0.056² + 0.010²), which is rounded to 0.06 eV.

Against the pure elements, with E_F = 0, E_f = −7.509 + (0.203) + (−5.709) − (−13.415) + (+1)(0.223) = 0.62 ± 0.06 eV. It becomes 0.62 + (−2.84) − (−2.34) = 0.12 eV when Br-rich and 0.62 + (−1.64) − (0.05) = −1.07 eV when Br-poor.

##### Charge +1, another start

VASP printed this energy after each step of the relaxation, in eV, and then these last iterations.

```
   1 F= -.11673947E+04 E0= -.11673947E+04  d E =-.298718E-11  mag=     5.0000
   1 F= -.11683931E+04 E0= -.11683931E+04  d E =-.116839E+04  mag=     5.0000
   2 F= -.11684997E+04 E0= -.11684997E+04  d E =-.116850E+04  mag=     5.0000
   3 F= -.11686948E+04 E0= -.11686948E+04  d E =-.116869E+04  mag=     5.0000
   4 F= -.11687447E+04 E0= -.11687447E+04  d E =-.116874E+04  mag=     5.0000
   5 F= -.11687997E+04 E0= -.11687997E+04  d E =-.116880E+04  mag=     5.0000
   6 F= -.11688948E+04 E0= -.11688948E+04  d E =-.116889E+04  mag=     5.0000
   7 F= -.11689754E+04 E0= -.11689754E+04  d E =-.116898E+04  mag=     5.0000
   8 F= -.11690092E+04 E0= -.11690092E+04  d E =-.116901E+04  mag=     5.0000
   9 F= -.11690411E+04 E0= -.11690411E+04  d E =-.116904E+04  mag=     5.0000
  10 F= -.11690598E+04 E0= -.11690598E+04  d E =-.116906E+04  mag=     5.0000
  11 F= -.11690400E+04 E0= -.11690400E+04  d E =-.116904E+04  mag=     5.0000
  12 F= -.11690722E+04 E0= -.11690722E+04  d E =-.116907E+04  mag=     5.0000
  13 F= -.11690730E+04 E0= -.11690730E+04  d E =-.116907E+04  mag=     5.0000
  14 F= -.11690806E+04 E0= -.11690806E+04  d E =-.116908E+04  mag=     5.0000
  15 F= -.11690785E+04 E0= -.11690785E+04  d E =-.116908E+04  mag=     5.0000
  16 F= -.11690817E+04 E0= -.11690817E+04  d E =-.116908E+04  mag=     5.0000
  17 F= -.11690772E+04 E0= -.11690772E+04  d E =-.116908E+04  mag=     5.0000
  18 F= -.11690858E+04 E0= -.11690858E+04  d E =-.116909E+04  mag=     5.0000
  19 F= -.11690841E+04 E0= -.11690841E+04  d E =-.116908E+04  mag=     5.0000
  20 F= -.11690877E+04 E0= -.11690877E+04  d E =-.116909E+04  mag=     5.0000
  21 F= -.11690861E+04 E0= -.11690861E+04  d E =-.116909E+04  mag=     5.0000
  22 F= -.11690887E+04 E0= -.11690887E+04  d E =-.116909E+04  mag=     5.0000
  23 F= -.11690798E+04 E0= -.11690798E+04  d E =-.116908E+04  mag=     5.0000
  24 F= -.11690895E+04 E0= -.11690895E+04  d E =-.116909E+04  mag=     5.0000
  25 F= -.11690890E+04 E0= -.11690890E+04  d E =-.116909E+04  mag=     5.0000
   1 F= -.11690908E+04 E0= -.11690908E+04  d E =-.928482E-14  mag=     5.0000

       N       E                     dE             d eps       ncg     rms          rms(c)
...
DAV:   5    -0.116909376232E+04   -0.49406E-02   -0.94327E-02  1664   0.684E-01    0.674E-01
DAV:   6    -0.116909362600E+04    0.13632E-03   -0.43686E-03  1680   0.166E-01    0.514E-01
DAV:   7    -0.116909248820E+04    0.11378E-02   -0.94683E-04  1336   0.123E-01    0.356E-01
DAV:   8    -0.116909108653E+04    0.14017E-02   -0.23660E-03  1560   0.182E-01    0.134E-01
DAV:   9    -0.116909084789E+04    0.23864E-03   -0.15574E-03  1512   0.869E-02    0.909E-02
DAV:  10    -0.116909084167E+04    0.62164E-05   -0.39414E-04   936   0.317E-02
   1 F= -.11690908E+04 E0= -.11690908E+04  d E =-.928482E-14  mag=     5.0000

  free  energy   TOTEN  =     -1169.09084167 eV
  energy  without entropy=    -1169.09084167  energy(sigma->0) =    -1169.09084167
```

At this charge every ion could keep its nominal one. It started from the perfect crystal's positions, slightly shaken. In 27 steps F fell by 1.70 eV, E0 ended at −1169.0908 eV, and the largest force ended at 0.045 eV/Å. The cell's moment is 5.00 μB, against 0.00 without the defect. The relaxation and the second sampling of k took 95 min of wall time on 16 CPU cores.

Its atoms are K 1 to 19, Mn 20 to 40, Se 41 to 52 and Br 53 to 88. These are the relaxed atoms nearest to the defect, and any others that moved far, with the moments that VASP found in their spheres.

| Atom | From the defect (Å) | Offset x, y, z (Å) | Moved (Å) | Moment (μB) |
|---|---|---|---|---|
| Mn20 (the defect's) | 0.00 | 0.00 0.00 0.00 | 0.88 | 4.55 |
| Se50 | 2.62 | −1.78 −0.06 −1.92 | 0.26 | 0.00 |
| Br70 | 2.62 | 1.39 1.81 −1.28 | 0.55 | 0.04 |
| Br79 | 2.64 | 1.46 −1.84 −1.21 | 0.55 | −0.01 |
| Br84 | 2.78 | −1.06 1.74 1.90 | 0.58 | 0.00 |
| Br75 | 2.81 | −1.03 −1.81 1.89 | 0.60 | 0.04 |
| Mn32 | 3.66 | −0.64 −2.16 −2.89 | 0.32 | −4.50 |
| Mn37 | 3.72 | −0.78 2.06 −3.00 | 0.50 | 4.52 |
| Br64 | 3.94 | 2.65 1.99 2.14 | 0.17 | −0.02 |
| Br73 | 4.08 | 2.68 −2.16 2.18 | 0.17 | 0.02 |
| K9 | 4.28 | 0.64 4.18 0.68 | 0.08 | 0.01 |
| K15 | 4.32 | −3.78 2.08 −0.23 | 0.16 | 0.00 |
| K10 | 4.36 | −3.76 −2.19 −0.23 | 0.15 | 0.00 |
| K19 | 4.36 | 0.65 −4.26 0.66 | 0.06 | 0.01 |
| Mn38 | 5.37 | −3.70 −0.06 −3.90 | 0.32 | −4.50 |

VASP's levels round the last filled one were these, in eV.

```
 spin component 1
 k-point     1 :       0.2300    0.2700   -0.2500
  band No.  band energies     occupation
    362      -0.1685      1.00000
    363      -0.1069      1.00000
    364      -0.0121      1.00000
    365       0.1263      1.00000
    366       0.1529      1.00000
    367       0.2606      1.00000
    368       3.2370      0.00000
    369       3.3528      0.00000
    370       3.4472      0.00000
    371       3.5014      0.00000
    372       3.5311      0.00000
    373       3.5486      0.00000
 spin component 2
 k-point     1 :       0.2300    0.2700   -0.2500
  band No.  band energies     occupation
    357      -0.1926      1.00000
    358      -0.1650      1.00000
    359      -0.1153      1.00000
    360      -0.0557      1.00000
    361       0.1080      1.00000
    362       0.2154      1.00000
    363       3.2515      0.00000
    364       3.4126      0.00000
    365       3.4473      0.00000
    366       3.4744      0.00000
    367       3.4938      0.00000
    368       3.5297      0.00000
```

The mean potential at the atoms differs from the perfect cell's so that −0.035 eV is added to each, and the perfect cell's highest filled level, 0.230 eV, is taken away. The shares are from VASP's projections on the atoms.

| Spin | Band | Level (eV) | Filling | Atoms spanned | Largest shares |
|---|---|---|---|---|---|
| up | 367 | 0.00 | 1.00 | 9.8 | Se47 18%, Se42 16%, Mn33 15% |
| up | 368 | 2.97 | 0.00 | 7.8 | Mn34 24%, Mn24 24%, Mn29 6% |
| down | 362 | −0.05 | 1.00 | 7.8 | Se44 20%, Se45 19%, Mn28 17% |
| down | 363 | 2.99 | 0.00 | 15.1 | Mn29 14%, Mn31 13%, Mn21 9% |

VASP's potentials at the atoms were these, in eV.

```
       1 -15.9152       2 -15.8994       3 -15.8364       4 -16.0222       5 -15.9377
       6 -15.9511       7 -15.8318       8 -15.8695       9 -15.6639      10 -15.8838
      11 -15.9504      12 -15.7687      13 -15.9908      14 -15.6818      15 -15.8773
      16 -15.8861      17 -15.8632      18 -16.0969      19 -15.6746      20 -79.5892
      21 -79.2473      22 -78.8071      23 -78.7111      24 -79.6357      25 -79.0677
      26 -79.2697      27 -78.8230      28 -78.6869      29 -79.5859      30 -79.0552
      31 -79.3568      32 -79.0131      33 -78.7402      34 -79.6366      35 -79.0626
      36 -79.3906      37 -78.9898      38 -78.9185      39 -79.5963      40 -79.0401
      41 -60.5199      42 -60.3697      43 -60.7580      44 -60.4790      45 -60.3845
      46 -60.8498      47 -60.4644      48 -60.5629      49 -60.7619      50 -60.8762
      51 -60.5914      52 -60.8128      53 -69.2743      54 -69.0558      55 -69.2651
      56 -69.2966      57 -69.6876      58 -69.6791      59 -68.9959      60 -69.7111
      61 -68.8727      62 -69.1555      63 -69.0867      64 -69.0541      65 -69.2789
      66 -69.6936      67 -69.6032      68 -69.0218      69 -69.7223      70 -69.2326
      71 -69.2580      72 -69.2413      73 -69.0678      74 -69.2973      75 -69.6982
      76 -69.6715      77 -69.0663      78 -69.5550      79 -69.3393      80 -69.1997
      81 -69.1750      82 -69.2417      83 -69.4606      84 -69.7086      85 -69.6702
      86 -69.0580      87 -69.5453      88 -68.8720
```

The point-charge model gives +0.185 eV for the images. Beyond 6.26 Å the 58 far atoms' potentials differ from the model's by +0.015 V, with a scatter of 0.082 V. So E_corr = 0.185 − (+1)(0.015) = +0.171 eV.

E_defect − E_perfect = −1169.0908 − (−1161.6506) = −7.440 eV.

With the second sampling of k the same atoms gave this.

```
   1 F= -.11691240E+04 E0= -.11691240E+04  d E =-.492120E-19  mag=     5.0001
```

There the difference is −1169.1240 − (−1161.6801) = −7.444 eV. The error bar is √(0.004² + 0.082² + 0.006²), which is rounded to 0.08 eV.

Against the pure elements, with E_F = 0, E_f = −7.440 + (0.171) + (−5.709) − (−13.415) + (+1)(0.223) = 0.66 ± 0.08 eV. It becomes 0.66 + (−2.84) − (−2.34) = 0.16 eV when Br-rich and 0.66 + (−1.64) − (0.05) = −1.03 eV when Br-poor. The first start shown for this charge has a formation energy lower by 0.036 eV, and that one counts.

##### Charge 0, from K4

VASP printed this energy after each step of the relaxation, in eV, and then these last iterations.

```
   1 F= -.11658327E+04 E0= -.11658327E+04  d E =-.625684E-27  mag=     6.0006
   1 F= -.11663296E+04 E0= -.11663296E+04  d E =-.116633E+04  mag=     6.0001
   2 F= -.11664127E+04 E0= -.11664127E+04  d E =-.116641E+04  mag=     5.9998
   3 F= -.11664305E+04 E0= -.11664305E+04  d E =-.116643E+04  mag=     6.0001
   4 F= -.11664343E+04 E0= -.11664343E+04  d E =-.116643E+04  mag=     5.9999
   5 F= -.11664387E+04 E0= -.11664387E+04  d E =-.116644E+04  mag=     6.0001
   6 F= -.11664374E+04 E0= -.11664374E+04  d E =-.116644E+04  mag=     5.9999
   7 F= -.11664443E+04 E0= -.11664443E+04  d E =-.116644E+04  mag=     6.0000
   8 F= -.11664433E+04 E0= -.11664433E+04  d E =-.116644E+04  mag=     6.0001
   9 F= -.11664472E+04 E0= -.11664472E+04  d E =-.116645E+04  mag=     6.0000
  10 F= -.11664300E+04 E0= -.11664300E+04  d E =-.116643E+04  mag=     6.0004
  11 F= -.11664453E+04 E0= -.11664453E+04  d E =-.116645E+04  mag=     6.0000
  12 F= -.11664403E+04 E0= -.11664403E+04  d E =-.116644E+04  mag=     5.9998
  13 F= -.11664465E+04 E0= -.11664465E+04  d E =-.116645E+04  mag=     6.0000
  14 F= -.11664478E+04 E0= -.11664478E+04  d E =-.116645E+04  mag=     6.0002
   1 F= -.11664455E+04 E0= -.11664455E+04  d E =-.399858E-30  mag=     6.0000

       N       E                     dE             d eps       ncg     rms          rms(c)
...
DAV:   9    -0.116644637339E+04    0.12989E-02   -0.50520E-03  1720   0.184E-01    0.148E-01
DAV:  10    -0.116644639345E+04   -0.20056E-04   -0.21587E-03  1480   0.705E-02    0.112E-01
DAV:  11    -0.116644599790E+04    0.39555E-03   -0.31987E-04   928   0.799E-02    0.823E-02
DAV:  12    -0.116644545710E+04    0.54080E-03   -0.16800E-03  1328   0.142E-01    0.838E-02
DAV:  13    -0.116644548054E+04   -0.23446E-04   -0.17811E-03  1520   0.774E-02    0.570E-02
DAV:  14    -0.116644549304E+04   -0.12493E-04   -0.32102E-04   864   0.333E-02
   1 F= -.11664455E+04 E0= -.11664455E+04  d E =-.399858E-30  mag=     6.0000

  free  energy   TOTEN  =     -1166.44549304 eV
  energy  without entropy=    -1166.44549304  energy(sigma->0) =    -1166.44549304
```

It has 1 electron more than the nominal charges would give. It started from PET-OMat's structure, with the bonds round one or two ions bent to hold the extra charge, slightly shaken. In 16 steps F fell by 0.61 eV, E0 ended at −1166.4455 eV, and the largest force ended at 0.081 eV/Å. The cell's moment is 6.00 μB, against 0.00 without the defect. The relaxation and the second sampling of k took 57 min of wall time on 16 CPU cores.

Its atoms are K 1 to 19, Mn 20 to 40, Se 41 to 52 and Br 53 to 88. These are the relaxed atoms nearest to the defect, and any others that moved far, with the moments that VASP found in their spheres.

| Atom | From the defect (Å) | Offset x, y, z (Å) | Moved (Å) | Moment (μB) |
|---|---|---|---|---|
| Mn20 (the defect's) | 0.00 | 0.00 0.00 0.00 | 0.67 | 4.89 |
| Se45 | 2.91 | −1.89 −2.01 0.91 | 0.08 | 0.03 |
| Br72 | 2.92 | 1.96 1.86 1.11 | 0.26 | 0.01 |
| Se48 | 2.94 | −1.92 2.03 0.92 | 0.07 | 0.03 |
| Br63 | 2.98 | 1.99 −1.92 1.10 | 0.23 | 0.05 |
| Br58 | 3.31 | −2.37 −0.04 −2.31 | 0.09 | 0.04 |
| Mn23 | 3.38 | −2.37 −0.01 2.41 | 0.15 | 4.49 |
| Mn32 | 3.98 | 0.74 2.03 3.34 | 0.06 | −4.49 |
| Mn27 | 3.99 | 0.74 −2.09 3.31 | 0.05 | 4.50 |
| Br78 | 4.10 | 2.05 2.12 −2.84 | 0.11 | 0.01 |
| Br69 | 4.13 | 2.04 −2.16 −2.86 | 0.10 | 0.01 |
| K18 | 4.14 | 0.41 4.07 −0.58 | 0.10 | 0.00 |
| K8 | 4.17 | 0.42 −4.11 −0.59 | 0.11 | 0.00 |
| Se41 | 4.21 | −0.47 −0.03 4.18 | 0.09 | 0.02 |

VASP's levels round the last filled one were these, in eV.

```
 spin component 1
 k-point     1 :       0.2300    0.2700   -0.2500
  band No.  band energies     occupation
    363      -0.1418      1.00000
    364      -0.0448      1.00000
    365       0.0638      1.00000
    366       0.0998      1.00000
    367       0.2327      1.00000
    368       2.0821      1.00000
    369       3.2771      0.00000
    370       3.4811      0.00000
    371       3.5024      0.00000
    372       3.5475      0.00000
    373       3.6207      0.00000
    374       3.6367      0.00000
 spin component 2
 k-point     1 :       0.2300    0.2700   -0.2500
  band No.  band energies     occupation
    357      -0.1775      1.00000
    358      -0.1438      1.00000
    359      -0.0949      1.00000
    360       0.0499      1.00000
    361       0.1223      1.00000
    362       0.2186      1.00000
    363       3.2493      0.00000
    364       3.4043      0.00000
    365       3.4971      0.00000
    366       3.5158      0.00000
    367       3.5501      0.00000
    368       3.6307      0.00000
```

The mean potential at the atoms differs from the perfect cell's so that −0.037 eV is added to each, and the perfect cell's highest filled level, 0.230 eV, is taken away. The shares are from VASP's projections on the atoms.

| Spin | Band | Level (eV) | Filling | Atoms spanned | Largest shares |
|---|---|---|---|---|---|
| up | 368 | 1.82 | 1.00 | 4.1 | Mn20 47%, Br63 7%, Br72 7% |
| up | 369 | 3.01 | 0.00 | 9.5 | Mn34 21%, Mn24 20%, Mn36 7% |
| down | 362 | −0.05 | 1.00 | 17.4 | Se51 9%, Se45 9%, Mn36 9% |
| down | 363 | 2.98 | 0.00 | 13.5 | Mn39 15%, Mn29 15%, Mn31 8% |

E_defect − E_perfect = −1166.4455 − (−1161.6506) = −4.795 eV.

With the second sampling of k the same atoms gave this.

```
   1 F= -.11664777E+04 E0= -.11664777E+04  d E =-.539495E-38  mag=     6.0001
```

There the difference is −1166.4777 − (−1161.6801) = −4.798 eV. The error bar is √(0.003² + 0.006²), which is rounded to 0.01 eV.

Against the pure elements, with E_F = 0, E_f = −4.795 + (−5.709) − (−13.415) = 2.91 ± 0.01 eV. It becomes 2.91 + (−2.84) − (−2.34) = 2.41 eV when Br-rich and 2.91 + (−1.64) − (0.05) = 1.22 eV when Br-poor.

##### Charge 0, another start

VASP printed this energy after each step of the relaxation, in eV, and then these last iterations.

```
   1 F= -.11649063E+04 E0= -.11649063E+04  d E =-.520818E-13  mag=     4.0003
   1 F= -.11657804E+04 E0= -.11657804E+04  d E =-.116578E+04  mag=     3.9996
   2 F= -.11659138E+04 E0= -.11659138E+04  d E =-.116591E+04  mag=     3.9996
   3 F= -.11659380E+04 E0= -.11659380E+04  d E =-.116594E+04  mag=     4.0007
   4 F= -.11659470E+04 E0= -.11659470E+04  d E =-.116595E+04  mag=     4.0001
   5 F= -.11659430E+04 E0= -.11659430E+04  d E =-.116594E+04  mag=     4.0001
   6 F= -.11659458E+04 E0= -.11659458E+04  d E =-.116595E+04  mag=     3.9999
   7 F= -.11659420E+04 E0= -.11659420E+04  d E =-.116594E+04  mag=     4.0002
   8 F= -.11659500E+04 E0= -.11659500E+04  d E =-.116595E+04  mag=     4.0000
   9 F= -.11659513E+04 E0= -.11659513E+04  d E =-.116595E+04  mag=     3.9995
  10 F= -.11659502E+04 E0= -.11659502E+04  d E =-.116595E+04  mag=     4.0001
  11 F= -.11659520E+04 E0= -.11659520E+04  d E =-.116595E+04  mag=     4.0001
  12 F= -.11659518E+04 E0= -.11659518E+04  d E =-.116595E+04  mag=     3.9997
   1 F= -.11659532E+04 E0= -.11659532E+04  d E =-.467968E-37  mag=     4.0000

       N       E                     dE             d eps       ncg     rms          rms(c)
...
DAV:   5    -0.116595625021E+04   -0.44518E-02   -0.10382E-01  1696   0.739E-01    0.651E-01
DAV:   6    -0.116595608686E+04    0.16335E-03   -0.55581E-03  1664   0.186E-01    0.501E-01
DAV:   7    -0.116595482389E+04    0.12630E-02   -0.10910E-03  1368   0.138E-01    0.359E-01
DAV:   8    -0.116595335595E+04    0.14679E-02   -0.29703E-03  1568   0.201E-01    0.152E-01
DAV:   9    -0.116595316863E+04    0.18732E-03   -0.17577E-03  1480   0.904E-02    0.101E-01
DAV:  10    -0.116595316535E+04    0.32766E-05   -0.30676E-04   864   0.320E-02
   1 F= -.11659532E+04 E0= -.11659532E+04  d E =-.467968E-37  mag=     4.0000

  free  energy   TOTEN  =     -1165.95316535 eV
  energy  without entropy=    -1165.95316535  energy(sigma->0) =    -1165.95316535
```

It has 1 electron more than the nominal charges would give. It started from PET-MAD's structure, with the bonds round one or two ions bent to hold the extra charge, slightly shaken. In 14 steps F fell by 1.05 eV, E0 ended at −1165.9532 eV, and the largest force ended at 0.034 eV/Å. The cell's moment is 4.00 μB, against 0.00 without the defect. The relaxation and the second sampling of k took 31 min of wall time on 16 CPU cores.

Its atoms are K 1 to 19, Mn 20 to 40, Se 41 to 52 and Br 53 to 88. These are the relaxed atoms nearest to the defect, and any others that moved far, with the moments that VASP found in their spheres.

| Atom | From the defect (Å) | Offset x, y, z (Å) | Moved (Å) | Moment (μB) |
|---|---|---|---|---|
| Mn20 (the defect's) | 0.00 | 0.00 0.00 0.00 | 1.46 | 4.09 |
| Br79 | 2.61 | −0.27 −1.94 −1.74 | 0.19 | −0.02 |
| Br70 | 2.62 | −0.27 1.94 −1.74 | 0.19 | 0.03 |
| Br64 | 2.69 | 0.42 1.95 1.81 | 0.16 | −0.01 |
| Br73 | 2.70 | 0.41 −1.95 1.82 | 0.15 | 0.01 |
| K2 | 4.19 | 2.51 0.01 3.35 | 0.09 | −0.01 |
| K3 | 4.20 | 1.29 0.00 −4.00 | 0.06 | −0.01 |
| Se50 | 4.38 | −3.68 −0.01 −2.37 | 0.07 | −0.02 |
| K19 | 4.39 | −1.50 −4.12 0.23 | 0.09 | 0.01 |
| K9 | 4.39 | −1.50 4.12 0.23 | 0.09 | 0.01 |
| Br75 | 4.43 | −3.38 −2.06 1.99 | 0.06 | 0.02 |
| Br84 | 4.43 | −3.37 2.09 1.98 | 0.05 | −0.03 |
| Mn30 | 4.47 | −1.26 2.03 3.78 | 0.10 | −4.50 |
| Mn35 | 4.49 | −1.27 −2.04 3.79 | 0.09 | 4.50 |

VASP's levels round the last filled one were these, in eV.

```
 spin component 1
 k-point     1 :       0.2300    0.2700   -0.2500
  band No.  band energies     occupation
    362      -0.1225      1.00000
    363      -0.0137      1.00000
    364       0.1047      1.00000
    365       0.1525      1.00000
    366       0.1774      1.00000
    367       0.2707      1.00000
    368       3.2454      0.00000
    369       3.4844      0.00000
    370       3.4985      0.00000
    371       3.5361      0.00000
    372       3.5972      0.00000
    373       3.6118      0.00000
 spin component 2
 k-point     1 :       0.2300    0.2700   -0.2500
  band No.  band energies     occupation
    358      -0.0983      1.00000
    359       0.0256      1.00000
    360       0.1540      1.00000
    361       0.2042      1.00000
    362       0.3380      1.00000
    363       2.8726      1.00000
    364       3.2454      0.00000
    365       3.4570      0.00000
    366       3.4704      0.00000
    367       3.5371      0.00000
    368       3.6028      0.00000
    369       3.6327      0.00000
```

The mean potential at the atoms differs from the perfect cell's so that −0.028 eV is added to each, and the perfect cell's highest filled level, 0.230 eV, is taken away. The shares are from VASP's projections on the atoms.

| Spin | Band | Level (eV) | Filling | Atoms spanned | Largest shares |
|---|---|---|---|---|---|
| up | 367 | 0.01 | 1.00 | 19 | Se48 9%, Se42 9%, Mn31 8% |
| up | 368 | 2.99 | 0.00 | 8.7 | Mn34 22%, Mn24 22%, Mn29 7% |
| down | 363 | 2.62 | 1.00 | 1.4 | Mn20 83% |
| down | 364 | 2.99 | 0.00 | 8.6 | Mn29 25%, Mn39 19%, Mn24 6% |

E_defect − E_perfect = −1165.9532 − (−1161.6506) = −4.303 eV.

With the second sampling of k the same atoms gave this.

```
   1 F= -.11659812E+04 E0= -.11659812E+04  d E =-.253531E-46  mag=     4.0005
```

There the difference is −1165.9813 − (−1161.6801) = −4.301 eV. The error bar is √(0.001² + 0.003²), which is rounded to 0.01 eV.

Against the pure elements, with E_F = 0, E_f = −4.303 + (−5.709) − (−13.415) = 3.40 ± 0.01 eV. It becomes 3.40 + (−2.84) − (−2.34) = 2.90 eV when Br-rich and 3.40 + (−1.64) − (0.05) = 1.71 eV when Br-poor. The first start shown for this charge has a formation energy lower by 0.492 eV, and that one counts.

##### Charge −1

VASP printed this energy after each step of the relaxation, in eV, and then these last iterations.

```
   1 F= -.11624668E+04 E0= -.11624668E+04  d E =-.119023E-12  mag=     5.0000
   1 F= -.11629269E+04 E0= -.11629269E+04  d E =-.116293E+04  mag=     4.9982
   2 F= -.11630530E+04 E0= -.11630530E+04  d E =-.116305E+04  mag=     4.9990
   3 F= -.11631235E+04 E0= -.11631235E+04  d E =-.116312E+04  mag=     4.9968
   4 F= -.11631596E+04 E0= -.11631596E+04  d E =-.116316E+04  mag=     4.9994
   5 F= -.11631895E+04 E0= -.11631895E+04  d E =-.116319E+04  mag=     5.0040
   6 F= -.11632027E+04 E0= -.11632027E+04  d E =-.116320E+04  mag=     5.0008
   7 F= -.11632433E+04 E0= -.11632433E+04  d E =-.116324E+04  mag=     4.9985
   8 F= -.11632550E+04 E0= -.11632550E+04  d E =-.116326E+04  mag=     4.9994
   9 F= -.11632589E+04 E0= -.11632589E+04  d E =-.116326E+04  mag=     4.9992
  10 F= -.11632706E+04 E0= -.11632706E+04  d E =-.116327E+04  mag=     4.9992
  11 F= -.11632749E+04 E0= -.11632749E+04  d E =-.116327E+04  mag=     4.9979
  12 F= -.11632808E+04 E0= -.11632808E+04  d E =-.116328E+04  mag=     4.9990
  13 F= -.11632589E+04 E0= -.11632589E+04  d E =-.116326E+04  mag=     4.9997
  14 F= -.11632824E+04 E0= -.11632824E+04  d E =-.116328E+04  mag=     4.9997
  15 F= -.11632831E+04 E0= -.11632831E+04  d E =-.116328E+04  mag=     4.9998
  16 F= -.11632821E+04 E0= -.11632821E+04  d E =-.116328E+04  mag=     5.0008
  17 F= -.11632776E+04 E0= -.11632776E+04  d E =-.116328E+04  mag=     4.9993
  18 F= -.11632838E+04 E0= -.11632838E+04  d E =-.116328E+04  mag=     4.9993
  19 F= -.11632847E+04 E0= -.11632847E+04  d E =-.116328E+04  mag=     5.0000
   1 F= -.11632876E+04 E0= -.11632876E+04  d E =-.716497E-10  mag=     5.0000
   1 F= -.11630646E+04 E0= -.11630646E+04  d E =-.780632E-10  mag=     5.0785
   1 F= -.11632872E+04 E0= -.11632872E+04  d E =-.671657E-10  mag=     4.9999

       N       E                     dE             d eps       ncg     rms          rms(c)
...
DAV:  20    -0.116328163557E+04   -0.75248E-02   -0.20159E-02  1744   0.417E-01    0.244E-01
DAV:  21    -0.116328514480E+04   -0.35092E-02   -0.12779E-02  1776   0.275E-01    0.170E-01
DAV:  22    -0.116328634074E+04   -0.11959E-02   -0.46800E-03  1560   0.138E-01    0.143E-01
DAV:  23    -0.116328671461E+04   -0.37387E-03   -0.46299E-04  1072   0.646E-02    0.103E-01
DAV:  24    -0.116328710014E+04   -0.38553E-03   -0.84271E-04  1240   0.751E-02    0.540E-02
DAV:  25    -0.116328719412E+04   -0.93977E-04   -0.27945E-04   864   0.450E-02
   1 F= -.11632872E+04 E0= -.11632872E+04  d E =-.671657E-10  mag=     4.9999

  free  energy   TOTEN  =     -1163.28719412 eV
  energy  without entropy=    -1163.28719412  energy(sigma->0) =    -1163.28719412
```

It started from the perfect crystal's positions, with the bonds round one or two ions bent to hold the extra charge, slightly shaken. In 23 steps F fell by 0.82 eV, E0 ended at −1163.2872 eV, and the largest force ended at 0.043 eV/Å. The cell's moment is 5.00 μB, against 0.00 without the defect. The relaxation and the second sampling of k took 136 min of wall time on 16 CPU cores.

Its atoms are K 1 to 19, Mn 20 to 40, Se 41 to 52 and Br 53 to 88. These are the relaxed atoms nearest to the defect, and any others that moved far, with the moments that VASP found in their spheres.

| Atom | From the defect (Å) | Offset x, y, z (Å) | Moved (Å) | Moment (μB) |
|---|---|---|---|---|
| Mn20 (the defect's) | 0.00 | 0.00 0.00 0.00 | 0.77 | 4.85 |
| Br79 | 2.70 | 1.26 −1.97 −1.35 | 0.29 | 0.01 |
| Br70 | 2.70 | 1.28 1.95 −1.37 | 0.26 | 0.06 |
| Se50 | 2.77 | −1.97 −0.04 −1.94 | 0.11 | 0.01 |
| Br84 | 3.71 | −1.72 2.11 2.52 | 0.11 | −0.01 |
| Br75 | 3.72 | −1.71 −2.14 2.51 | 0.10 | 0.04 |
| Br64 | 3.73 | 2.07 2.04 2.35 | 0.10 | −0.01 |
| Br73 | 3.79 | 2.09 −2.11 2.35 | 0.07 | 0.03 |
| Mn37 | 3.79 | −1.02 2.10 −2.99 | 0.45 | 4.50 |
| Mn32 | 3.82 | −1.00 −2.16 −2.99 | 0.43 | −4.49 |
| K9 | 4.17 | 0.19 4.10 0.74 | 0.10 | 0.01 |
| K19 | 4.22 | 0.21 −4.15 0.73 | 0.08 | 0.01 |
| K15 | 4.47 | −3.96 2.07 −0.09 | 0.05 | −0.01 |
| K10 | 4.49 | −3.96 −2.12 −0.10 | 0.05 | 0.00 |

VASP's levels round the last filled one were these, in eV.

```
 spin component 1
 k-point     1 :       0.2300    0.2700   -0.2500
  band No.  band energies     occupation
    363      -0.1019      1.00000
    364       0.0098      1.00000
    365       0.0940      1.00000
    366       0.1562      1.00000
    367       0.2831      1.00000
    368       2.0663      1.00000
    369       3.3231      0.00000
    370       3.5573      0.00000
    371       3.6008      0.00000
    372       3.6303      0.00000
    373       3.6707      0.00000
    374       3.7354      0.00000
 spin component 2
 k-point     1 :       0.2300    0.2700   -0.2500
  band No.  band energies     occupation
    358      -0.1223      1.00000
    359      -0.0629      1.00000
    360      -0.0273      1.00000
    361       0.0664      1.00000
    362       0.1973      1.00000
    363       3.1490      1.00000
    364       3.4963      0.00000
    365       3.6029      0.00000
    366       3.6292      0.00000
    367       3.6410      0.00000
    368       3.7054      0.00000
    369       3.7255      0.00000
```

The mean potential at the atoms differs from the perfect cell's so that −0.054 eV is added to each, and the perfect cell's highest filled level, 0.230 eV, is taken away. The shares are from VASP's projections on the atoms.

| Spin | Band | Level (eV) | Filling | Atoms spanned | Largest shares |
|---|---|---|---|---|---|
| up | 368 | 1.78 | 1.00 | 3.8 | Mn20 49%, Se50 8%, Br70 7% |
| up | 369 | 3.04 | 0.00 | 14.6 | Mn34 12%, Mn24 12%, Mn36 12% |
| down | 363 | 2.87 | 1.00 | 14.6 | Mn29 14%, Mn39 12%, Mn31 9% |
| down | 364 | 3.21 | 0.00 | 10.1 | Mn29 20%, Mn39 14%, Mn31 14% |

The orbital that holds the electron, or part of it, spans 14.6 atoms and lies near the conduction band's edge, so the electron has gone to the band. From this start the defect doesn't localise that carrier, so this isn't counted as a charge state of its own. The carrier is taken as free, which leaves out any weaker binding.

##### Its transition levels

Its lowest states cross where E_F = (2.91 − (0.62))/1 = 2.29 eV, from +1 to 0.

#### The Se vacancy, on site Se2

##### Charge +2

VASP printed this energy after each step of the relaxation, in eV, and then these last iterations.

```
   1 F= -.11454374E+04 E0= -.11454374E+04  d E =-.297513E-38  mag=     0.0000
   1 F= -.11466763E+04 E0= -.11466763E+04  d E =-.114668E+04  mag=     0.0000
   2 F= -.11472044E+04 E0= -.11472044E+04  d E =-.114720E+04  mag=     0.0000
   3 F= -.11472817E+04 E0= -.11472817E+04  d E =-.114728E+04  mag=     0.0000
   4 F= -.11473229E+04 E0= -.11473229E+04  d E =-.114732E+04  mag=     0.0000
   5 F= -.11473593E+04 E0= -.11473593E+04  d E =-.114736E+04  mag=     0.0000
   6 F= -.11473807E+04 E0= -.11473807E+04  d E =-.114738E+04  mag=     0.0000
   7 F= -.11473990E+04 E0= -.11473990E+04  d E =-.114740E+04  mag=     0.0000
   8 F= -.11474109E+04 E0= -.11474109E+04  d E =-.114741E+04  mag=     0.0000
   9 F= -.11473960E+04 E0= -.11473960E+04  d E =-.114740E+04  mag=     0.0000
  10 F= -.11474161E+04 E0= -.11474161E+04  d E =-.114742E+04  mag=     0.0000
  11 F= -.11474125E+04 E0= -.11474125E+04  d E =-.114741E+04  mag=     0.0000
  12 F= -.11474064E+04 E0= -.11474064E+04  d E =-.114741E+04  mag=     0.0000
  13 F= -.11474183E+04 E0= -.11474183E+04  d E =-.114742E+04  mag=     0.0000
  14 F= -.11474136E+04 E0= -.11474136E+04  d E =-.114741E+04  mag=     0.0000
  15 F= -.11474174E+04 E0= -.11474174E+04  d E =-.114742E+04  mag=     0.0000
  16 F= -.11474176E+04 E0= -.11474176E+04  d E =-.114742E+04  mag=     0.0000
  17 F= -.11474212E+04 E0= -.11474212E+04  d E =-.114742E+04  mag=     0.0000
   1 F= -.11474212E+04 E0= -.11474212E+04  d E =-.191524E-29  mag=     0.0000

       N       E                     dE             d eps       ncg     rms          rms(c)
DAV:   1    -0.114742116529E+04   -0.11474E+04   -0.77503E-04  1184   0.168E-01    0.374E-02
DAV:   2    -0.114742119657E+04   -0.31277E-04   -0.61921E-04  1224   0.470E-02    0.325E-02
DAV:   3    -0.114742118296E+04    0.13603E-04   -0.24314E-05   816   0.116E-02    0.254E-02
DAV:   4    -0.114742115775E+04    0.25212E-04   -0.10965E-05   816   0.135E-02
   1 F= -.11474212E+04 E0= -.11474212E+04  d E =-.191524E-29  mag=     0.0000

  free  energy   TOTEN  =     -1147.42115775 eV
  energy  without entropy=    -1147.42115775  energy(sigma->0) =    -1147.42115775
```

At this charge every ion could keep its nominal one. It started from the perfect crystal's positions, slightly shaken. In 19 steps F fell by 1.98 eV, E0 ended at −1147.4212 eV, and the largest force ended at 0.072 eV/Å. The cell's moment is 0.00 μB, against 0.00 without the defect. The relaxation and the second sampling of k took 50 min of wall time on 16 CPU cores.

Its atoms are K 1 to 20, Mn 21 to 40, Se 41 to 51 and Br 52 to 87. These are the relaxed atoms nearest to the defect, and any others that moved far, with the moments that VASP found in their spheres.

| Atom | From the defect (Å) | Offset x, y, z (Å) | Moved (Å) | Moment (μB) |
|---|---|---|---|---|
| Mn21 | 2.88 | −1.98 0.00 −2.09 | 0.36 | 4.55 |
| Mn33 | 3.07 | −0.65 −2.59 1.51 | 0.57 | 4.50 |
| Mn28 | 3.11 | −0.70 2.60 1.56 | 0.61 | −4.52 |
| Br64 | 3.25 | −2.63 1.87 −0.36 | 0.74 | −0.01 |
| Br73 | 3.27 | −2.65 −1.88 −0.37 | 0.73 | 0.02 |
| Mn22 | 3.59 | 2.64 0.00 2.42 | 0.04 | −4.49 |
| K9 | 3.65 | 2.44 2.22 −1.57 | 0.25 | −0.01 |
| Br75 | 3.70 | −0.35 −1.91 −3.15 | 0.22 | 0.03 |
| K14 | 3.71 | 2.48 −2.27 −1.57 | 0.28 | 0.00 |
| Br66 | 3.73 | −0.37 1.92 −3.18 | 0.20 | −0.01 |
| Br53 | 3.80 | 3.80 0.00 0.18 | 0.22 | −0.03 |
| Se46 | 3.90 | 1.38 −2.10 2.99 | 0.25 | 0.01 |
| Se43 | 3.92 | 1.32 2.07 3.05 | 0.23 | −0.02 |
| Se44 | 4.29 | 0.09 4.29 −0.08 | 0.16 | 0.01 |
| Br67 | 4.69 | −2.46 2.21 3.32 | 0.31 | −0.02 |

VASP's levels round the last filled one were these, in eV.

```
 spin component 1
 k-point     1 :       0.2300    0.2700   -0.2500
  band No.  band energies     occupation
    353      -0.2845      1.00000
    354      -0.2186      1.00000
    355      -0.1938      1.00000
    356      -0.1022      1.00000
    357       0.0386      1.00000
    358       0.1330      1.00000
    359       2.9142      0.00000
    360       3.1250      0.00000
    361       3.2897      0.00000
    362       3.3113      0.00000
    363       3.3463      0.00000
    364       3.4496      0.00000
 spin component 2
 k-point     1 :       0.2300    0.2700   -0.2500
  band No.  band energies     occupation
    353      -0.2740      1.00000
    354      -0.2360      1.00000
    355      -0.1851      1.00000
    356      -0.0534      1.00000
    357       0.0952      1.00000
    358       0.1525      1.00000
    359       2.8717      0.00000
    360       3.0468      0.00000
    361       3.1161      0.00000
    362       3.2223      0.00000
    363       3.3163      0.00000
    364       3.3409      0.00000
```

The mean potential at the atoms differs from the perfect cell's so that +0.075 eV is added to each, and the perfect cell's highest filled level, 0.230 eV, is taken away. The shares are from VASP's projections on the atoms.

| Spin | Band | Level (eV) | Filling | Atoms spanned | Largest shares |
|---|---|---|---|---|---|
| up | 358 | −0.02 | 1.00 | 8 | Se41 21%, Mn23 19%, Se47 17% |
| up | 359 | 2.76 | 0.00 | 7.9 | Mn28 33%, Mn26 6%, Mn36 6% |
| down | 358 | 0.00 | 1.00 | 14.1 | Se49 12%, Mn28 11%, Mn38 11% |
| down | 359 | 2.72 | 0.00 | 5.7 | Mn21 32%, Mn33 25%, Mn35 6% |

VASP's potentials at the atoms were these, in eV.

```
       1 -16.0251       2 -15.9327       3 -15.8243       4 -15.9321       5 -15.7707
       6 -15.9756       7 -16.0015       8 -15.9063       9 -16.1531      10 -15.8544
      11 -15.9536      12 -15.9274      13 -15.8076      14 -16.1447      15 -15.8853
      16 -15.9638      17 -15.9667      18 -15.7967      19 -15.9264      20 -15.7243
      21 -79.8233      22 -78.9859      23 -78.7705      24 -79.6906      25 -79.1575
      26 -79.5338      27 -78.9181      28 -79.4336      29 -79.6813      30 -79.2648
      31 -79.3553      32 -78.8746      33 -79.3991      34 -79.7139      35 -79.2480
      36 -79.5166      37 -78.9465      38 -78.7632      39 -79.7187      40 -79.1280
      41 -60.5467      42 -61.1047      43 -60.7846      44 -60.6705      45 -60.9388
      46 -60.7689      47 -60.4695      48 -60.8463      49 -60.5325      50 -60.7080
      51 -60.9307      52 -69.1793      53 -69.3010      54 -69.2776      55 -69.4242
      56 -69.8379      57 -69.7744      58 -69.0449      59 -69.6283      60 -69.1254
      61 -69.2458      62 -69.0885      63 -69.3888      64 -69.9989      65 -69.7986
      66 -69.9643      67 -69.2809      68 -69.6735      69 -68.9417      70 -69.2151
      71 -69.1203      72 -69.3914      73 -69.9803      74 -69.8878      75 -69.9043
      76 -69.2828      77 -69.6917      78 -68.9302      79 -69.3082      80 -69.1535
      81 -69.2612      82 -69.4197      83 -69.8834      84 -69.7301      85 -69.0426
      86 -69.6927      87 -68.9294
```

The point-charge model gives +0.741 eV for the images. Beyond 6.26 Å the 56 far atoms' potentials differ from the model's by +0.112 V, with a scatter of 0.055 V. So E_corr = 0.741 − (+2)(0.112) = +0.517 eV.

E_defect − E_perfect = −1147.4212 − (−1161.6506) = 14.229 eV.

With the second sampling of k the same atoms gave this.

```
   1 F= -.11474400E+04 E0= -.11474400E+04  d E =-.157379E-51  mag=    -0.0000
```

There the difference is −1147.4400 − (−1161.6801) = 14.240 eV. The error bar is √(0.011² + 0.110² + 0.006²), which is rounded to 0.11 eV.

Against the pure elements, with E_F = 0, E_f = 14.229 + (0.517) + (−14.157) + (+2)(0.223) = 1.04 ± 0.11 eV. It becomes 1.04 + (0.05) = 1.09 eV when Br-rich and 1.04 + (−2.34) = −1.30 eV when Br-poor.

##### Charge +1

VASP printed this energy after each step of the relaxation, in eV, and then these last iterations.

```
   1 F= -.11445230E+04 E0= -.11445230E+04  d E =-.723263E-34  mag=     0.9999
   1 F= -.11450442E+04 E0= -.11450442E+04  d E =-.114504E+04  mag=     1.0018
   2 F= -.11451052E+04 E0= -.11451052E+04  d E =-.114511E+04  mag=     0.9978
   3 F= -.11451602E+04 E0= -.11451602E+04  d E =-.114516E+04  mag=     0.9997
   4 F= -.11451801E+04 E0= -.11451801E+04  d E =-.114518E+04  mag=     1.0015
   5 F= -.11451788E+04 E0= -.11451788E+04  d E =-.114518E+04  mag=     0.9999
   6 F= -.11451957E+04 E0= -.11451957E+04  d E =-.114520E+04  mag=     0.9997
   7 F= -.11451859E+04 E0= -.11451859E+04  d E =-.114519E+04  mag=     0.9995
   8 F= -.11452005E+04 E0= -.11452005E+04  d E =-.114520E+04  mag=     0.9997
   9 F= -.11451843E+04 E0= -.11451843E+04  d E =-.114518E+04  mag=     0.9997
  10 F= -.11452056E+04 E0= -.11452056E+04  d E =-.114521E+04  mag=     1.0002
  11 F= -.11452056E+04 E0= -.11452056E+04  d E =-.114521E+04  mag=     1.0001
  12 F= -.11452045E+04 E0= -.11452045E+04  d E =-.114520E+04  mag=     1.0001
  13 F= -.11452056E+04 E0= -.11452056E+04  d E =-.114521E+04  mag=     1.0002
  14 F= -.11452095E+04 E0= -.11452095E+04  d E =-.114521E+04  mag=     1.0009
  15 F= -.11452102E+04 E0= -.11452102E+04  d E =-.114521E+04  mag=     0.9998
  16 F= -.11452106E+04 E0= -.11452106E+04  d E =-.114521E+04  mag=     1.0003
  17 F= -.11452085E+04 E0= -.11452085E+04  d E =-.114521E+04  mag=     0.9999
   1 F= -.11452113E+04 E0= -.11452113E+04  d E =-.284692E-26  mag=     1.0000

       N       E                     dE             d eps       ncg     rms          rms(c)
...
DAV:   5    -0.114522003170E+04   -0.37184E-02   -0.22582E-01  1624   0.102E+00    0.881E-01
DAV:   6    -0.114521983192E+04    0.19979E-03   -0.15745E-02  1656   0.262E-01    0.716E-01
DAV:   7    -0.114521747300E+04    0.23589E-02   -0.16286E-03  1448   0.152E-01    0.587E-01
DAV:   8    -0.114521227918E+04    0.51938E-02   -0.88197E-03  1776   0.393E-01    0.279E-01
DAV:   9    -0.114521141777E+04    0.86142E-03   -0.57962E-03  1504   0.163E-01    0.189E-01
DAV:  10    -0.114521131554E+04    0.10223E-03   -0.17273E-03  1416   0.686E-02
   1 F= -.11452113E+04 E0= -.11452113E+04  d E =-.284692E-26  mag=     1.0000

  free  energy   TOTEN  =     -1145.21131554 eV
  energy  without entropy=    -1145.21131554  energy(sigma->0) =    -1145.21131554
```

It has 1 electron more than the nominal charges would give. It started from the perfect crystal's positions, with the bonds round one or two ions bent to hold the extra charge, slightly shaken. In 19 steps F fell by 0.69 eV, E0 ended at −1145.2113 eV, and the largest force ended at 0.089 eV/Å. The cell's moment is 1.00 μB, against 0.00 without the defect. The relaxation and the second sampling of k took 74 min of wall time on 16 CPU cores.

Its atoms are K 1 to 20, Mn 21 to 40, Se 41 to 51 and Br 52 to 87. These are the relaxed atoms nearest to the defect, and any others that moved far, with the moments that VASP found in their spheres.

| Atom | From the defect (Å) | Offset x, y, z (Å) | Moved (Å) | Moment (μB) |
|---|---|---|---|---|
| Mn33 | 2.31 | −0.30 −1.83 1.37 | 0.29 | 4.65 |
| Mn28 | 2.68 | −0.56 2.19 1.44 | 0.20 | −4.49 |
| Mn21 | 2.90 | −2.05 −0.07 −2.05 | 0.35 | 4.56 |
| Br64 | 3.38 | −2.78 1.88 −0.46 | 0.56 | 0.01 |
| Mn22 | 3.53 | 2.59 −0.07 2.40 | 0.09 | −4.47 |
| K9 | 3.56 | 2.39 2.16 −1.51 | 0.16 | 0.00 |
| K14 | 3.63 | 2.42 −2.23 −1.54 | 0.21 | 0.01 |
| Br66 | 3.73 | −0.38 1.90 −3.18 | 0.20 | −0.01 |
| Br75 | 3.74 | −0.39 −1.94 −3.17 | 0.18 | 0.03 |
| Br73 | 3.76 | −3.11 −2.00 −0.68 | 0.18 | 0.02 |
| Br53 | 3.86 | 3.86 −0.04 0.20 | 0.16 | −0.01 |
| Se43 | 3.98 | 1.39 2.05 3.11 | 0.14 | 0.01 |
| Se50 | 4.07 | 0.03 −4.07 0.06 | 0.14 | 0.01 |
| Se46 | 4.17 | 1.49 −2.16 3.25 | 0.04 | 0.03 |

VASP's levels round the last filled one were these, in eV.

```
 spin component 1
 k-point     1 :       0.2300    0.2700   -0.2500
  band No.  band energies     occupation
    354      -0.2338      1.00000
    355      -0.1776      1.00000
    356      -0.1530      1.00000
    357      -0.0363      1.00000
    358       0.1233      1.00000
    359       1.4288      1.00000
    360       3.0473      0.00000
    361       3.2609      0.00000
    362       3.3035      0.00000
    363       3.3462      0.00000
    364       3.4174      0.00000
    365       3.4516      0.00000
 spin component 2
 k-point     1 :       0.2300    0.2700   -0.2500
  band No.  band energies     occupation
    353      -0.2545      1.00000
    354      -0.1699      1.00000
    355      -0.1034      1.00000
    356      -0.0414      1.00000
    357       0.1044      1.00000
    358       0.1861      1.00000
    359       2.6758      0.00000
    360       3.0303      0.00000
    361       3.1273      0.00000
    362       3.2609      0.00000
    363       3.3308      0.00000
    364       3.3614      0.00000
```

The mean potential at the atoms differs from the perfect cell's so that +0.078 eV is added to each, and the perfect cell's highest filled level, 0.230 eV, is taken away. The shares are from VASP's projections on the atoms.

| Spin | Band | Level (eV) | Filling | Atoms spanned | Largest shares |
|---|---|---|---|---|---|
| up | 359 | 1.28 | 1.00 | 7.8 | Mn33 28%, Se46 14%, Mn28 14% |
| up | 360 | 2.90 | 0.00 | 10.1 | Mn34 22%, Mn24 16%, Mn26 9% |
| down | 358 | 0.03 | 1.00 | 13 | Se49 15%, Se50 13%, Mn38 12% |
| down | 359 | 2.52 | 0.00 | 9.8 | Mn21 24%, Mn28 14%, Mn33 10% |

VASP's potentials at the atoms were these, in eV.

```
       1 -16.0056       2 -16.0575       3 -15.7480       4 -15.9997       5 -15.8514
       6 -16.0019       7 -16.1256       8 -15.8924       9 -16.2016      10 -15.8048
      11 -15.9666      12 -16.0872      13 -15.7930      14 -16.1735      15 -15.9126
      16 -15.9383      17 -16.1204      18 -15.7826      19 -16.0280      20 -15.8112
      21 -79.7488      22 -78.8694      23 -78.8149      24 -79.7407      25 -79.2377
      26 -79.5372      27 -78.9102      28 -79.1672      29 -79.7596      30 -79.3005
      31 -79.3817      32 -78.8749      33 -79.2378      34 -79.7922      35 -79.2903
      36 -79.3795      37 -78.9057      38 -78.7543      39 -79.7811      40 -79.1806
      41 -60.5508      42 -61.1053      43 -60.7135      44 -60.5968      45 -61.0082
      46 -60.5633      47 -60.4575      48 -60.9321      49 -60.5425      50 -60.4544
      51 -60.9136      52 -69.2640      53 -69.2396      54 -69.3975      55 -69.4538
      56 -69.9046      57 -69.8373      58 -69.0391      59 -69.7215      60 -68.9712
      61 -69.3260      62 -69.1158      63 -69.4959      64 -69.8872      65 -69.8525
      66 -69.9170      67 -69.1644      68 -69.7382      69 -68.9348      70 -69.3127
      71 -69.1095      72 -69.4826      73 -69.5503      74 -69.8906      75 -69.9797
      76 -68.9977      77 -69.7192      78 -68.9665      79 -69.4002      80 -69.1903
      81 -69.3834      82 -69.3810      83 -69.8655      84 -69.7452      85 -69.0002
      86 -69.7719      87 -68.9358
```

The point-charge model gives +0.185 eV for the images. Beyond 6.26 Å the 56 far atoms' potentials differ from the model's by +0.096 V, with a scatter of 0.059 V. So E_corr = 0.185 − (+1)(0.096) = +0.089 eV.

E_defect − E_perfect = −1145.2113 − (−1161.6506) = 16.439 eV.

With the second sampling of k the same atoms gave this.

```
   1 F= -.11452202E+04 E0= -.11452202E+04  d E =-.563906E-50  mag=     1.0001
```

There the difference is −1145.2202 − (−1161.6801) = 16.460 eV. The error bar is √(0.021² + 0.059² + 0.006²), which is rounded to 0.06 eV.

Against the pure elements, with E_F = 0, E_f = 16.439 + (0.089) + (−14.157) + (+1)(0.223) = 2.59 ± 0.06 eV. It becomes 2.59 + (0.05) = 2.64 eV when Br-rich and 2.59 + (−2.34) = 0.26 eV when Br-poor.

##### Charge 0

VASP printed this energy after each step of the relaxation, in eV, and then these last iterations.

```
   1 F= -.11404052E+04 E0= -.11404052E+04  d E =-.594112E-13  mag=    -0.0000
   1 F= -.11415824E+04 E0= -.11415824E+04  d E =-.114158E+04  mag=    -0.0043
   2 F= -.11419112E+04 E0= -.11419112E+04  d E =-.114191E+04  mag=    -0.0006
   3 F= -.11419871E+04 E0= -.11419871E+04  d E =-.114199E+04  mag=     0.0012
   4 F= -.11420716E+04 E0= -.11420716E+04  d E =-.114207E+04  mag=     0.0018
   5 F= -.11423084E+04 E0= -.11423084E+04  d E =-.114231E+04  mag=    -0.0005
   6 F= -.11423192E+04 E0= -.11423192E+04  d E =-.114232E+04  mag=    -0.0019
   7 F= -.11424813E+04 E0= -.11424813E+04  d E =-.114248E+04  mag=     0.0010
   8 F= -.11426471E+04 E0= -.11426471E+04  d E =-.114265E+04  mag=    -0.0014
   9 F= -.11429369E+04 E0= -.11429369E+04  d E =-.114294E+04  mag=     0.0005
  10 F= -.11431427E+04 E0= -.11431427E+04  d E =-.114314E+04  mag=    -0.0002
  11 F= -.11432757E+04 E0= -.11432757E+04  d E =-.114328E+04  mag=    -0.0002
  12 F= -.11433574E+04 E0= -.11433574E+04  d E =-.114336E+04  mag=    -0.0010
  13 F= -.11433974E+04 E0= -.11433974E+04  d E =-.114340E+04  mag=     0.0006
  14 F= -.11434176E+04 E0= -.11434176E+04  d E =-.114342E+04  mag=     0.0010
  15 F= -.11434238E+04 E0= -.11434238E+04  d E =-.114342E+04  mag=     0.0005
  16 F= -.11434310E+04 E0= -.11434310E+04  d E =-.114343E+04  mag=     0.0004
  17 F= -.11434288E+04 E0= -.11434288E+04  d E =-.114343E+04  mag=     0.0002
  18 F= -.11434358E+04 E0= -.11434358E+04  d E =-.114344E+04  mag=    -0.0001
  19 F= -.11434385E+04 E0= -.11434385E+04  d E =-.114344E+04  mag=    -0.0005
  20 F= -.11434467E+04 E0= -.11434467E+04  d E =-.114345E+04  mag=    -0.0001
  21 F= -.11434454E+04 E0= -.11434454E+04  d E =-.114345E+04  mag=    -0.0003
  22 F= -.11434483E+04 E0= -.11434483E+04  d E =-.114345E+04  mag=     0.0002
  23 F= -.11434446E+04 E0= -.11434446E+04  d E =-.114344E+04  mag=     0.0001
  24 F= -.11434509E+04 E0= -.11434509E+04  d E =-.114345E+04  mag=    -0.0001
  25 F= -.11434490E+04 E0= -.11434490E+04  d E =-.114345E+04  mag=    -0.0002
  26 F= -.11434522E+04 E0= -.11434522E+04  d E =-.114345E+04  mag=     0.0000
  27 F= -.11434494E+04 E0= -.11434494E+04  d E =-.114345E+04  mag=     0.0002
   1 F= -.11434495E+04 E0= -.11434495E+04  d E =-.208396E-54  mag=     0.0000

       N       E                     dE             d eps       ncg     rms          rms(c)
DAV:   1    -0.114344943569E+04   -0.11434E+04   -0.46936E-04   984   0.105E-01    0.316E-02
DAV:   2    -0.114344946822E+04   -0.32526E-04   -0.45769E-04  1016   0.441E-02    0.351E-02
DAV:   3    -0.114344946211E+04    0.61079E-05   -0.33163E-05   792   0.119E-02    0.264E-02
DAV:   4    -0.114344946050E+04    0.16040E-05   -0.61407E-06   792   0.540E-03
   1 F= -.11434495E+04 E0= -.11434495E+04  d E =-.208396E-54  mag=     0.0000

  free  energy   TOTEN  =     -1143.44946050 eV
  energy  without entropy=    -1143.44946050  energy(sigma->0) =    -1143.44946050
```

It has 2 electrons more than the nominal charges would give. It started from PET-MAD's structure, with the bonds round one or two ions bent to hold the extra charge, slightly shaken. In 29 steps F fell by 3.04 eV, E0 ended at −1143.4495 eV, and the largest force ended at 0.068 eV/Å. The cell's moment is 0.00 μB, against 0.00 without the defect. The relaxation and the second sampling of k took 116 min of wall time on 16 CPU cores.

Its atoms are K 1 to 20, Mn 21 to 40, Se 41 to 51 and Br 52 to 87. These are the relaxed atoms nearest to the defect, and any others that moved far, with the moments that VASP found in their spheres.

| Atom | From the defect (Å) | Offset x, y, z (Å) | Moved (Å) | Moment (μB) |
|---|---|---|---|---|
| Mn21 | 1.86 | −1.44 0.02 −1.17 | 0.73 | 4.61 |
| Mn28 | 2.10 | −0.42 1.66 1.21 | 0.47 | −4.61 |
| Mn33 | 2.18 | −0.40 −1.73 1.26 | 0.40 | 4.56 |
| K9 | 3.56 | 2.40 2.15 −1.50 | 0.14 | −0.01 |
| K14 | 3.59 | 2.42 −2.18 −1.52 | 0.15 | 0.01 |
| Br66 | 3.70 | −0.40 1.92 −3.14 | 0.21 | −0.02 |
| Mn22 | 3.70 | 2.78 −0.03 2.44 | 0.09 | −4.48 |
| Br75 | 3.71 | −0.37 −1.94 −3.14 | 0.19 | 0.02 |
| Br73 | 3.81 | −3.17 −1.99 −0.70 | 0.14 | 0.02 |
| Br64 | 3.82 | −3.18 1.98 −0.72 | 0.10 | −0.02 |
| Se43 | 3.96 | 1.46 2.01 3.09 | 0.15 | −0.02 |
| Br53 | 3.97 | 3.96 −0.02 0.20 | 0.07 | −0.02 |
| Se46 | 4.00 | 1.46 −2.06 3.11 | 0.14 | 0.00 |
| Se44 | 4.02 | 0.00 4.02 0.05 | 0.17 | 0.00 |

These pairs are much closer than any of their kind in the perfect crystal: Mn–Mn at 3.07 Å and Mn–Mn at 3.17 Å.

VASP's levels round the last filled one were these, in eV.

```
 spin component 1
 k-point     1 :       0.2300    0.2700   -0.2500
  band No.  band energies     occupation
    354      -0.2077      1.00000
    355      -0.1590      1.00000
    356      -0.1134      1.00000
    357      -0.0832      1.00000
    358       0.1125      1.00000
    359       0.7758      1.00000
    360       3.0186      0.00000
    361       3.2106      0.00000
    362       3.3642      0.00000
    363       3.3664      0.00000
    364       3.4441      0.00000
    365       3.4567      0.00000
 spin component 2
 k-point     1 :       0.2300    0.2700   -0.2500
  band No.  band energies     occupation
    354      -0.1864      1.00000
    355      -0.1162      1.00000
    356      -0.0877      1.00000
    357       0.0337      1.00000
    358       0.1828      1.00000
    359       0.7373      1.00000
    360       3.0069      0.00000
    361       3.0981      0.00000
    362       3.1627      0.00000
    363       3.3286      0.00000
    364       3.3807      0.00000
    365       3.4694      0.00000
```

The mean potential at the atoms differs from the perfect cell's so that +0.071 eV is added to each, and the perfect cell's highest filled level, 0.230 eV, is taken away. The shares are from VASP's projections on the atoms.

| Spin | Band | Level (eV) | Filling | Atoms spanned | Largest shares |
|---|---|---|---|---|---|
| up | 359 | 0.62 | 1.00 | 8.8 | Mn21 23%, Mn33 17%, Br73 11% |
| up | 360 | 2.86 | 0.00 | 11.7 | Mn28 21%, Mn21 13%, Mn33 7% |
| down | 359 | 0.58 | 1.00 | 7.4 | Mn28 25%, Mn21 21%, Mn33 11% |
| down | 360 | 2.85 | 0.00 | 2.6 | Mn21 58%, Mn33 22%, Mn28 4% |

E_defect − E_perfect = −1143.4495 − (−1161.6506) = 18.201 eV.

With the second sampling of k the same atoms gave this.

```
   1 F= -.11434497E+04 E0= -.11434497E+04  d E =-.895957E-13  mag=     0.0000
```

There the difference is −1143.4497 − (−1161.6801) = 18.230 eV. The error bar is √(0.029² + 0.009²), which is rounded to 0.03 eV.

Against the pure elements, with E_F = 0, E_f = 18.201 + (−14.157) = 4.04 ± 0.03 eV. It becomes 4.04 + (0.05) = 4.09 eV when Br-rich and 4.04 + (−2.34) = 1.71 eV when Br-poor.

##### Charge −1

VASP printed this energy after each step of the relaxation, in eV, and then these last iterations.

```
   1 F= -.11396590E+04 E0= -.11396590E+04  d E =-.718632E-13  mag=     1.0001
   1 F= -.11402582E+04 E0= -.11402582E+04  d E =-.114026E+04  mag=     1.0012
   2 F= -.11405886E+04 E0= -.11405886E+04  d E =-.114059E+04  mag=     0.9998
   3 F= -.11407288E+04 E0= -.11407288E+04  d E =-.114073E+04  mag=     0.9994
   4 F= -.11407851E+04 E0= -.11407851E+04  d E =-.114079E+04  mag=     1.0004
   5 F= -.11408166E+04 E0= -.11408166E+04  d E =-.114082E+04  mag=     1.0007
   6 F= -.11407922E+04 E0= -.11407922E+04  d E =-.114079E+04  mag=     0.9997
   7 F= -.11408414E+04 E0= -.11408414E+04  d E =-.114084E+04  mag=     1.0006
   8 F= -.11408446E+04 E0= -.11408446E+04  d E =-.114084E+04  mag=     1.0006
   9 F= -.11408530E+04 E0= -.11408530E+04  d E =-.114085E+04  mag=     1.0003
  10 F= -.11408396E+04 E0= -.11408396E+04  d E =-.114084E+04  mag=     1.0001
  11 F= -.11408626E+04 E0= -.11408626E+04  d E =-.114086E+04  mag=     0.9999
  12 F= -.11408632E+04 E0= -.11408632E+04  d E =-.114086E+04  mag=     1.0000
  13 F= -.11408662E+04 E0= -.11408662E+04  d E =-.114087E+04  mag=     0.9998
  14 F= -.11408707E+04 E0= -.11408707E+04  d E =-.114087E+04  mag=     1.0001
  15 F= -.11408680E+04 E0= -.11408680E+04  d E =-.114087E+04  mag=     1.0000
  16 F= -.11408727E+04 E0= -.11408727E+04  d E =-.114087E+04  mag=     1.0000
  17 F= -.11408710E+04 E0= -.11408710E+04  d E =-.114087E+04  mag=     1.0002
  18 F= -.11408769E+04 E0= -.11408769E+04  d E =-.114088E+04  mag=     1.0001
  19 F= -.11408723E+04 E0= -.11408723E+04  d E =-.114087E+04  mag=     0.9999
  20 F= -.11408782E+04 E0= -.11408782E+04  d E =-.114088E+04  mag=     1.0000
  21 F= -.11408768E+04 E0= -.11408768E+04  d E =-.114088E+04  mag=     1.0004
  22 F= -.11408797E+04 E0= -.11408797E+04  d E =-.114088E+04  mag=     0.9999
  23 F= -.11408783E+04 E0= -.11408783E+04  d E =-.114088E+04  mag=     1.0000
  24 F= -.11408804E+04 E0= -.11408804E+04  d E =-.114088E+04  mag=     1.0000
  25 F= -.11408757E+04 E0= -.11408757E+04  d E =-.114088E+04  mag=     1.0001
   1 F= -.11408758E+04 E0= -.11408758E+04  d E =-.603972E-19  mag=     1.0000

       N       E                     dE             d eps       ncg     rms          rms(c)
DAV:   1    -0.114087574648E+04   -0.11409E+04   -0.24560E-03  1568   0.273E-01    0.590E-02
DAV:   2    -0.114087588590E+04   -0.13943E-03   -0.18986E-03  1368   0.769E-02    0.562E-02
DAV:   3    -0.114087585435E+04    0.31551E-04   -0.50454E-05   816   0.174E-02    0.460E-02
DAV:   4    -0.114087577770E+04    0.76653E-04   -0.42011E-05   816   0.259E-02
   1 F= -.11408758E+04 E0= -.11408758E+04  d E =-.603972E-19  mag=     1.0000

  free  energy   TOTEN  =     -1140.87577770 eV
  energy  without entropy=    -1140.87577770  energy(sigma->0) =    -1140.87577770
```

It has 3 electrons more than the nominal charges would give. It started from the perfect crystal's positions, with the bonds round one or two ions bent to hold the extra charge, slightly shaken. In 27 steps F fell by 1.22 eV, E0 ended at −1140.8758 eV, and the largest force ended at 0.117 eV/Å. The cell's moment is 1.00 μB, against 0.00 without the defect. The relaxation and the second sampling of k took 103 min of wall time on 16 CPU cores.

Its atoms are K 1 to 20, Mn 21 to 40, Se 41 to 51 and Br 52 to 87. These are the relaxed atoms nearest to the defect, and any others that moved far, with the moments that VASP found in their spheres.

| Atom | From the defect (Å) | Offset x, y, z (Å) | Moved (Å) | Moment (μB) |
|---|---|---|---|---|
| Mn21 | 1.86 | −1.53 0.24 −1.04 | 0.85 | 4.73 |
| Mn28 | 1.93 | −0.27 1.46 1.24 | 0.66 | −4.46 |
| Mn33 | 2.21 | −0.17 −1.63 1.48 | 0.53 | 4.63 |
| Mn22 | 3.45 | 2.46 −0.18 2.41 | 0.26 | −4.41 |
| K9 | 3.47 | 2.31 2.11 −1.51 | 0.07 | −0.01 |
| K14 | 3.56 | 2.35 −2.20 −1.50 | 0.13 | 0.01 |
| Br73 | 3.76 | −3.15 −1.92 −0.72 | 0.21 | 0.01 |
| Br53 | 3.84 | 3.83 −0.06 0.23 | 0.18 | −0.01 |
| Br75 | 3.89 | −0.34 −2.14 −3.23 | 0.09 | 0.02 |
| Br66 | 3.96 | −0.38 2.18 −3.29 | 0.09 | −0.01 |
| Se44 | 3.99 | −0.04 3.99 0.07 | 0.22 | 0.00 |
| Se50 | 3.99 | −0.01 −3.99 0.16 | 0.26 | 0.01 |
| Se43 | 4.02 | 1.45 2.02 3.16 | 0.08 | −0.01 |
| Br64 | 4.13 | −3.43 2.15 −0.83 | 0.23 | 0.01 |
| Se46 | 4.40 | 1.50 −2.23 3.48 | 0.30 | 0.04 |

These pairs are much closer than any of their kind in the perfect crystal: Mn–Mn at 2.87 Å, Mn–Mn at 3.10 Å and Mn–Mn at 3.14 Å.

VASP's levels round the last filled one were these, in eV.

```
 spin component 1
 k-point     1 :       0.2300    0.2700   -0.2500
  band No.  band energies     occupation
    355      -0.1483      1.00000
    356      -0.0873      1.00000
    357      -0.0634      1.00000
    358       0.0958      1.00000
    359       0.6182      1.00000
    360       2.0952      1.00000
    361       3.1316      0.00000
    362       3.3230      0.00000
    363       3.3532      0.00000
    364       3.4233      0.00000
    365       3.4333      0.00000
    366       3.4754      0.00000
 spin component 2
 k-point     1 :       0.2300    0.2700   -0.2500
  band No.  band energies     occupation
    354      -0.0999      1.00000
    355      -0.0643      1.00000
    356      -0.0188      1.00000
    357       0.1286      1.00000
    358       0.2096      1.00000
    359       0.8402      1.00000
    360       3.0944      0.00000
    361       3.2854      0.00000
    362       3.3397      0.00000
    363       3.3933      0.00000
    364       3.4134      0.00000
    365       3.4688      0.00000
```

The mean potential at the atoms differs from the perfect cell's so that +0.063 eV is added to each, and the perfect cell's highest filled level, 0.230 eV, is taken away. The shares are from VASP's projections on the atoms.

| Spin | Band | Level (eV) | Filling | Atoms spanned | Largest shares |
|---|---|---|---|---|---|
| up | 359 | 0.45 | 1.00 | 10.7 | Mn21 21%, Mn33 13%, Br73 9% |
| up | 360 | 1.93 | 1.00 | 7.1 | Mn28 24%, Mn21 20%, Mn33 13% |
| up | 361 | 2.97 | 0.00 | 5.8 | Mn24 28%, Mn34 28%, Mn29 7% |
| down | 359 | 0.67 | 1.00 | 7.6 | Mn28 27%, Mn21 17%, Mn33 10% |
| down | 360 | 2.93 | 0.00 | 6.4 | Mn29 35%, Mn39 14%, Mn24 7% |

VASP's potentials at the atoms were these, in eV.

```
       1 -16.0260       2 -16.1839       3 -15.8207       4 -16.1548       5 -15.9744
       6 -16.1337       7 -16.1745       8 -15.8701       9 -16.2169      10 -15.8076
      11 -16.1314      12 -16.2072      13 -15.9692      14 -16.1759      15 -15.9563
      16 -16.0258      17 -16.1677      18 -15.9539      19 -16.1878      20 -15.9888
      21 -79.5110      22 -78.6000      23 -78.8666      24 -79.7808      25 -79.2331
      26 -79.3059      27 -78.9516      28 -78.6143      29 -79.8040      30 -79.0777
      31 -79.4230      32 -79.0024      33 -79.0845      34 -79.7704      35 -79.1178
      36 -79.3600      37 -78.9204      38 -78.8874      39 -79.6083      40 -79.2431
      41 -60.6484      42 -60.5296      43 -60.5022      44 -60.3517      45 -60.8786
      46 -60.4859      47 -60.5402      48 -60.9453      49 -60.6627      50 -60.3844
      51 -60.8638      52 -69.3829      53 -69.1963      54 -69.5404      55 -69.4317
      56 -69.8850      57 -69.8033      58 -69.1569      59 -69.7339      60 -68.8581
      61 -69.4069      62 -69.2445      63 -69.4609      64 -69.2513      65 -69.9091
      66 -69.7446      67 -68.8300      68 -69.7579      69 -68.9959      70 -69.3773
      71 -69.2668      72 -69.4771      73 -69.3144      74 -69.8457      75 -69.6956
      76 -68.9339      77 -69.7185      78 -69.0920      79 -69.4297      80 -69.2220
      81 -69.5309      82 -69.4111      83 -69.7749      84 -69.7806      85 -69.1547
      86 -69.7272      87 -69.0293
```

The point-charge model gives +0.185 eV for the images. Beyond 6.26 Å the 56 far atoms' potentials differ from the model's by +0.036 V, with a scatter of 0.059 V. So E_corr = 0.185 − (−1)(0.036) = +0.221 eV.

E_defect − E_perfect = −1140.8758 − (−1161.6506) = 20.775 eV.

With the second sampling of k the same atoms gave this.

```
   1 F= -.11408665E+04 E0= -.11408665E+04  d E =-.107084E-41  mag=     1.0000
```

There the difference is −1140.8665 − (−1161.6801) = 20.814 eV. The error bar is √(0.039² + 0.059² + 0.011²), which is rounded to 0.07 eV.

Against the pure elements, with E_F = 0, E_f = 20.775 + (0.221) + (−14.157) + (−1)(0.223) = 6.62 ± 0.07 eV. It becomes 6.62 + (0.05) = 6.67 eV when Br-rich and 6.62 + (−2.34) = 4.28 eV when Br-poor.

##### Its transition levels

Its lowest states cross where E_F = (4.04 − (1.04))/2 = 1.50 eV, from +2 to 0 and E_F = (6.62 − (4.04))/1 = 2.57 eV, from 0 to −1.

#### The Se interstitial, from void 8

##### Charge +1

VASP printed this energy after each step of the relaxation, in eV, and then these last iterations.

```
   1 F= -.11738730E+04 E0= -.11738730E+04  d E =-.177917E-49  mag=     0.9999
   1 F= -.11746277E+04 E0= -.11746277E+04  d E =-.117463E+04  mag=     1.0006
   2 F= -.11748967E+04 E0= -.11748967E+04  d E =-.117490E+04  mag=     1.0001
   3 F= -.11751729E+04 E0= -.11751729E+04  d E =-.117517E+04  mag=     0.9993
   4 F= -.11752694E+04 E0= -.11752694E+04  d E =-.117527E+04  mag=     1.0004
   5 F= -.11754333E+04 E0= -.11754333E+04  d E =-.117543E+04  mag=     1.0002
   6 F= -.11754951E+04 E0= -.11754951E+04  d E =-.117550E+04  mag=     1.0000
   7 F= -.11755204E+04 E0= -.11755204E+04  d E =-.117552E+04  mag=     1.0001
   8 F= -.11755297E+04 E0= -.11755297E+04  d E =-.117553E+04  mag=     1.0001
   9 F= -.11755107E+04 E0= -.11755107E+04  d E =-.117551E+04  mag=     1.0001
  10 F= -.11755340E+04 E0= -.11755340E+04  d E =-.117553E+04  mag=     1.0001
  11 F= -.11755355E+04 E0= -.11755355E+04  d E =-.117554E+04  mag=     1.0000
  12 F= -.11755355E+04 E0= -.11755355E+04  d E =-.117554E+04  mag=     1.0000
  13 F= -.11755317E+04 E0= -.11755317E+04  d E =-.117553E+04  mag=     1.0000
  14 F= -.11755364E+04 E0= -.11755364E+04  d E =-.117554E+04  mag=     1.0000
  15 F= -.11755354E+04 E0= -.11755354E+04  d E =-.117554E+04  mag=     1.0001
  16 F= -.11755391E+04 E0= -.11755391E+04  d E =-.117554E+04  mag=     1.0000
  17 F= -.11755362E+04 E0= -.11755362E+04  d E =-.117554E+04  mag=     1.0000
   1 F= -.11755394E+04 E0= -.11755394E+04  d E =-.563119E-38  mag=     1.0000

       N       E                     dE             d eps       ncg     rms          rms(c)
...
DAV:   4    -0.117553343652E+04    0.86915E-01   -0.29750E-01  1872   0.200E+00    0.853E-01
DAV:   5    -0.117554048286E+04   -0.70463E-02   -0.10659E-01  1664   0.713E-01    0.668E-01
DAV:   6    -0.117554059884E+04   -0.11598E-03   -0.40435E-03  1680   0.151E-01    0.537E-01
DAV:   7    -0.117553994084E+04    0.65800E-03   -0.93372E-04  1400   0.105E-01    0.373E-01
DAV:   8    -0.117553943792E+04    0.50292E-03   -0.24155E-03  1536   0.141E-01    0.141E-01
DAV:   9    -0.117553942353E+04    0.14397E-04   -0.75220E-04  1264   0.681E-02
   1 F= -.11755394E+04 E0= -.11755394E+04  d E =-.563119E-38  mag=     1.0000

  free  energy   TOTEN  =     -1175.53942353 eV
  energy  without entropy=    -1175.53942353  energy(sigma->0) =    -1175.53942353
```

It has 3 holes more than the nominal charges would give. It started from PET-MAD's structure, with the bonds round one or two ions bent to hold the extra charge, slightly shaken. In 19 steps F fell by 1.67 eV, E0 ended at −1175.5394 eV, and the largest force ended at 0.062 eV/Å. The cell's moment is 1.00 μB, against 0.00 without the defect. The relaxation and the second sampling of k took 44 min of wall time on 16 CPU cores.

Its atoms are K 1 to 20, Mn 21 to 40, Se 41 to 53 and Br 54 to 89. These are the relaxed atoms nearest to the defect, and any others that moved far, with the moments that VASP found in their spheres.

| Atom | From the defect (Å) | Offset x, y, z (Å) | Moved (Å) | Moment (μB) |
|---|---|---|---|---|
| Se53 (the defect's) | 0.00 | 0.00 0.00 0.00 |  | 0.31 |
| Se41 | 2.36 | 0.29 1.27 −1.97 | 0.71 | 0.08 |
| Mn27 | 2.95 | 1.79 −0.92 −2.16 | 0.12 | 4.49 |
| K20 | 3.29 | 2.71 1.18 1.44 | 0.16 | 0.01 |
| Se44 | 3.33 | 0.52 −2.97 −1.40 | 0.11 | 0.11 |
| Br67 | 3.39 | 0.73 −0.89 3.18 | 0.17 | −0.02 |
| K11 | 3.60 | −1.60 3.19 0.46 | 0.14 | 0.01 |
| K6 | 3.88 | −3.70 −0.83 0.85 | 2.14 | 0.00 |
| Br60 | 3.97 | −3.43 1.28 −1.53 | 0.14 | 0.02 |
| Br54 | 4.03 | −2.33 1.20 3.06 | 0.12 | −0.01 |
| Br89 | 4.05 | 3.90 −0.80 −0.76 | 0.07 | 0.03 |
| K15 | 4.09 | 2.59 −2.90 1.27 | 0.09 | −0.01 |
| Mn23 | 4.22 | −1.90 1.20 −3.58 | 0.70 | 4.49 |
| Mn32 | 4.43 | 1.74 3.47 −2.14 | 0.18 | −4.47 |

These pairs are much closer than any of their kind in the perfect crystal: Se–Se at 2.36 Å.

VASP's levels round the last filled one were these, in eV.

```
 spin component 1
 k-point     1 :       0.2300    0.2700   -0.2500
  band No.  band energies     occupation
    360      -0.0232      1.00000
    361       0.0482      1.00000
    362       0.0986      1.00000
    363       0.1756      1.00000
    364       0.3066      1.00000
    365       0.4181      1.00000
    366       2.6992      0.00000
    367       3.3045      0.00000
    368       3.4878      0.00000
    369       3.5517      0.00000
    370       3.5900      0.00000
    371       3.6227      0.00000
 spin component 2
 k-point     1 :       0.2300    0.2700   -0.2500
  band No.  band energies     occupation
    359      -0.0982      1.00000
    360      -0.0131      1.00000
    361       0.0189      1.00000
    362       0.1280      1.00000
    363       0.2458      1.00000
    364       0.3309      1.00000
    365       0.8062      0.00000
    366       2.8752      0.00000
    367       3.3082      0.00000
    368       3.5530      0.00000
    369       3.5607      0.00000
    370       3.6028      0.00000
```

The mean potential at the atoms differs from the perfect cell's so that −0.056 eV is added to each, and the perfect cell's highest filled level, 0.230 eV, is taken away. The shares are from VASP's projections on the atoms.

| Spin | Band | Level (eV) | Filling | Atoms spanned | Largest shares |
|---|---|---|---|---|---|
| up | 365 | 0.13 | 1.00 | 6.5 | Se53 26%, Se41 21%, Mn23 15% |
| up | 366 | 2.41 | 0.00 | 4.1 | Se53 35%, Se41 27%, Mn32 21% |
| down | 364 | 0.04 | 1.00 | 19 | Se51 10%, Mn36 9%, Se45 9% |
| down | 365 | 0.52 | 0.00 | 4.9 | Se53 39%, Se44 19%, Se41 10% |
| down | 366 | 2.59 | 0.00 | 4.5 | Se53 37%, Se41 27%, Mn23 7% |

VASP's potentials at the atoms were these, in eV.

```
       1 -15.9047       2 -15.8672       3 -15.7246       4 -15.8636       5 -15.7761
       6 -16.1899       7 -16.0093       8 -15.8149       9 -15.8600      10 -15.7647
      11 -15.9818      12 -15.8238      13 -15.7121      14 -15.8520      15 -15.7906
      16 -15.8468      17 -15.9092      18 -15.7212      19 -15.8600      20 -15.6736
      21 -79.1598      22 -79.0243      23 -78.7534      24 -79.5022      25 -79.0471
      26 -79.2651      27 -78.9704      28 -78.7220      29 -79.4971      30 -79.0455
      31 -79.2250      32 -79.1386      33 -78.6329      34 -79.5713      35 -78.9596
      36 -79.1494      37 -78.8994      38 -78.6837      39 -79.5269      40 -78.9491
      41 -61.9585      42 -60.3405      43 -60.6788      44 -60.8696      45 -60.4270
      46 -60.7860      47 -60.5517      48 -60.4150      49 -60.6861      50 -60.5984
      51 -60.3169      52 -60.6510      53 -61.7383      54 -69.1024      55 -69.1622
      56 -69.3510      57 -69.5680      58 -69.6494      59 -69.5929      60 -69.0713
      61 -69.5191      62 -68.9938      63 -69.1040      64 -69.0974      65 -69.3497
      66 -69.2348      67 -69.6283      68 -69.6646      69 -69.0487      70 -69.4866
      71 -68.9620      72 -69.1399      73 -69.1602      74 -69.2625      75 -69.2197
      76 -69.6132      77 -69.5692      78 -68.9260      79 -69.5132      80 -69.0842
      81 -69.1331      82 -69.0573      83 -69.2450      84 -69.2321      85 -69.6678
      86 -69.6467      87 -68.9255      88 -69.5161      89 -68.9932
```

The point-charge model gives +0.185 eV for the images. Beyond 6.26 Å the 55 far atoms' potentials differ from the model's by −0.035 V, with a scatter of 0.075 V. So E_corr = 0.185 − (+1)(−0.035) = +0.220 eV.

E_defect − E_perfect = −1175.5394 − (−1161.6506) = −13.889 eV.

With the second sampling of k the same atoms gave this.

```
   1 F= -.11755881E+04 E0= -.11755881E+04  d E =-.598484E-17  mag=     1.0001
```

There the difference is −1175.5881 − (−1161.6801) = −13.908 eV. The error bar is √(0.019² + 0.075² + 0.006²), which is rounded to 0.08 eV.

Against the pure elements, with E_F = 0, E_f = −13.889 + (0.220) − (−14.157) + (+1)(0.223) = 0.71 ± 0.08 eV. It becomes 0.71 − (0.05) = 0.66 eV when Br-rich and 0.71 − (−2.34) = 3.05 eV when Br-poor.

##### Charge 0, from void 5

VASP printed this energy after each step of the relaxation, in eV, and then these last iterations.

```
   1 F= -.11747692E+04 E0= -.11747692E+04  d E =-.992248E-63  mag=     0.0014
   1 F= -.11749420E+04 E0= -.11749420E+04  d E =-.117494E+04  mag=     0.0000
   2 F= -.11749838E+04 E0= -.11749838E+04  d E =-.117498E+04  mag=    -0.0000
   3 F= -.11749999E+04 E0= -.11749999E+04  d E =-.117500E+04  mag=    -0.0000
   4 F= -.11749918E+04 E0= -.11749918E+04  d E =-.117499E+04  mag=    -0.0000
   5 F= -.11750104E+04 E0= -.11750104E+04  d E =-.117501E+04  mag=    -0.0000
   6 F= -.11750088E+04 E0= -.11750088E+04  d E =-.117501E+04  mag=    -0.0000
   7 F= -.11750101E+04 E0= -.11750101E+04  d E =-.117501E+04  mag=    -0.0000
   8 F= -.11750109E+04 E0= -.11750109E+04  d E =-.117501E+04  mag=    -0.0000
   9 F= -.11750147E+04 E0= -.11750147E+04  d E =-.117501E+04  mag=    -0.0000
  10 F= -.11750067E+04 E0= -.11750067E+04  d E =-.117501E+04  mag=    -0.0000
  11 F= -.11750134E+04 E0= -.11750134E+04  d E =-.117501E+04  mag=    -0.0000
  12 F= -.11749990E+04 E0= -.11749990E+04  d E =-.117500E+04  mag=    -0.0000
   1 F= -.11749991E+04 E0= -.11749991E+04  d E =-.215022E-33  mag=    -0.0000
   1 F= -.11750148E+04 E0= -.11750148E+04  d E =-.153068E-33  mag=    -0.0000

       N       E                     dE             d eps       ncg     rms          rms(c)
...
DAV:  10    -0.117501817493E+04   -0.33846E-03   -0.54316E-03  1504   0.114E-01    0.282E-01
DAV:  11    -0.117501709296E+04    0.10820E-02   -0.72829E-04  1176   0.111E-01    0.202E-01
DAV:  12    -0.117501500861E+04    0.20843E-02   -0.47078E-03  1680   0.277E-01    0.167E-01
DAV:  13    -0.117501472444E+04    0.28417E-03   -0.53400E-03  1640   0.153E-01    0.110E-01
DAV:  14    -0.117501483532E+04   -0.11088E-03   -0.18286E-03  1480   0.648E-02    0.814E-02
DAV:  15    -0.117501475826E+04    0.77061E-04   -0.11619E-04   880   0.460E-02
   1 F= -.11750148E+04 E0= -.11750148E+04  d E =-.153068E-33  mag=    -0.0000

  free  energy   TOTEN  =     -1175.01475826 eV
  energy  without entropy=    -1175.01475826  energy(sigma->0) =    -1175.01475826
```

It has 2 holes more than the nominal charges would give. It started from PET-OMat's structure, slightly shaken. In 15 steps F fell by 0.25 eV, E0 ended at −1175.0148 eV, and the largest force ended at 0.053 eV/Å. The cell's moment is 0.00 μB, against 0.00 without the defect. The relaxation and the second sampling of k took 54 min of wall time on 16 CPU cores.

Its atoms are K 1 to 20, Mn 21 to 40, Se 41 to 53 and Br 54 to 89. These are the relaxed atoms nearest to the defect, and any others that moved far, with the moments that VASP found in their spheres.

| Atom | From the defect (Å) | Offset x, y, z (Å) | Moved (Å) | Moment (μB) |
|---|---|---|---|---|
| Se53 (the defect's) | 0.00 | 0.00 0.00 0.00 |  | −0.01 |
| Se41 | 2.39 | 0.02 −0.90 −2.21 | 0.90 | 0.01 |
| Mn32 | 2.68 | 1.27 1.43 −1.87 | 0.28 | −4.48 |
| K20 | 3.09 | 2.64 −0.68 1.46 | 0.44 | 0.00 |
| K11 | 3.16 | −2.69 1.58 0.51 | 0.72 | 0.00 |
| K6 | 3.30 | −1.91 −2.66 0.37 | 0.11 | −0.01 |
| Br76 | 3.42 | 0.34 1.49 3.06 | 0.10 | 0.02 |
| Se50 | 3.86 | 0.05 3.61 −1.36 | 0.09 | −0.02 |
| Br80 | 3.93 | 3.59 1.44 −0.73 | 0.11 | −0.03 |
| Mn27 | 4.02 | 1.39 −3.03 −2.25 | 0.30 | 4.47 |
| Br54 | 4.06 | −2.69 −0.64 2.97 | 0.08 | −0.01 |
| Br67 | 4.08 | 0.41 −2.74 2.99 | 0.06 | −0.02 |
| Br60 | 4.10 | −3.74 −0.68 −1.54 | 0.07 | 0.02 |
| Mn23 | 4.30 | −2.23 −0.66 −3.61 | 0.64 | 4.49 |

These pairs are much closer than any of their kind in the perfect crystal: Se–Se at 2.39 Å.

VASP's levels round the last filled one were these, in eV.

```
 spin component 1
 k-point     1 :       0.2300    0.2700   -0.2500
  band No.  band energies     occupation
    360      -0.0442      1.00000
    361       0.1044      1.00000
    362       0.1530      1.00000
    363       0.2646      1.00000
    364       0.3494      1.00000
    365       0.7059      1.00000
    366       3.1549      0.00000
    367       3.2881      0.00000
    368       3.4609      0.00000
    369       3.5071      0.00000
    370       3.5505      0.00000
    371       3.6040      0.00000
 spin component 2
 k-point     1 :       0.2300    0.2700   -0.2500
  band No.  band energies     occupation
    360       0.0200      1.00000
    361       0.1245      1.00000
    362       0.1715      1.00000
    363       0.2368      1.00000
    364       0.3221      1.00000
    365       0.8264      1.00000
    366       2.9543      0.00000
    367       3.2659      0.00000
    368       3.4800      0.00000
    369       3.4865      0.00000
    370       3.5519      0.00000
    371       3.5864      0.00000
```

The mean potential at the atoms differs from the perfect cell's so that −0.066 eV is added to each, and the perfect cell's highest filled level, 0.230 eV, is taken away. The shares are from VASP's projections on the atoms.

| Spin | Band | Level (eV) | Filling | Atoms spanned | Largest shares |
|---|---|---|---|---|---|
| up | 365 | 0.41 | 1.00 | 6.8 | Se53 24%, Se41 23%, Mn23 15% |
| up | 366 | 2.86 | 0.00 | 7.8 | Se53 25%, Se41 22%, Mn34 7% |
| down | 365 | 0.53 | 1.00 | 5.1 | Se53 33%, Mn32 22%, Se41 17% |
| down | 366 | 2.66 | 0.00 | 5.6 | Se53 32%, Se41 22%, Mn27 13% |

E_defect − E_perfect = −1175.0148 − (−1161.6506) = −13.364 eV.

With the second sampling of k the same atoms gave this.

```
   1 F= -.11750351E+04 E0= -.11750351E+04  d E =-.403577E-13  mag=    -0.0000
```

There the difference is −1175.0351 − (−1161.6801) = −13.355 eV. The error bar is √(0.009² + 0.006²), which is rounded to 0.01 eV.

Against the pure elements, with E_F = 0, E_f = −13.364 − (−14.157) = 0.79 ± 0.01 eV. It becomes 0.79 − (0.05) = 0.74 eV when Br-rich and 0.79 − (−2.34) = 3.13 eV when Br-poor.

##### Charge 0, another start

VASP printed this energy after each step of the relaxation, in eV, and then these last iterations.

```
   1 F= -.11725851E+04 E0= -.11725851E+04  d E =-.340035E-25  mag=    -0.0001
   1 F= -.11737996E+04 E0= -.11737996E+04  d E =-.117380E+04  mag=     7.9996
   2 F= -.11740324E+04 E0= -.11740324E+04  d E =-.117403E+04  mag=     7.9990
   3 F= -.11740879E+04 E0= -.11740879E+04  d E =-.117409E+04  mag=     7.9991
   4 F= -.11741130E+04 E0= -.11741130E+04  d E =-.117411E+04  mag=     8.0016
   5 F= -.11741240E+04 E0= -.11741240E+04  d E =-.117412E+04  mag=     7.9995
   6 F= -.11741364E+04 E0= -.11741364E+04  d E =-.117414E+04  mag=     8.0009
   7 F= -.11741295E+04 E0= -.11741295E+04  d E =-.117413E+04  mag=     7.9994
   8 F= -.11741444E+04 E0= -.11741444E+04  d E =-.117414E+04  mag=     8.0000
   9 F= -.11741449E+04 E0= -.11741449E+04  d E =-.117414E+04  mag=     8.0004
  10 F= -.11741474E+04 E0= -.11741474E+04  d E =-.117415E+04  mag=     8.0002
  11 F= -.11741410E+04 E0= -.11741410E+04  d E =-.117414E+04  mag=     7.9993
  12 F= -.11741486E+04 E0= -.11741486E+04  d E =-.117415E+04  mag=     8.0000
  13 F= -.11741442E+04 E0= -.11741442E+04  d E =-.117414E+04  mag=     8.0007
  14 F= -.11741504E+04 E0= -.11741504E+04  d E =-.117415E+04  mag=     8.0000
  15 F= -.11741489E+04 E0= -.11741489E+04  d E =-.117415E+04  mag=     8.0000
  16 F= -.11741506E+04 E0= -.11741506E+04  d E =-.117415E+04  mag=     8.0004
   1 F= -.11741507E+04 E0= -.11741507E+04  d E =-.168147E-12  mag=     8.0000

       N       E                     dE             d eps       ncg     rms          rms(c)
DAV:   1    -0.117415067788E+04   -0.11742E+04   -0.50288E-04  1032   0.115E-01    0.348E-02
DAV:   2    -0.117415070455E+04   -0.26671E-04   -0.36054E-04   872   0.439E-02    0.315E-02
DAV:   3    -0.117415070151E+04    0.30427E-05   -0.49938E-05   808   0.132E-02    0.183E-02
DAV:   4    -0.117415069689E+04    0.46194E-05   -0.76658E-06   808   0.796E-03
   1 F= -.11741507E+04 E0= -.11741507E+04  d E =-.168147E-12  mag=     8.0000

  free  energy   TOTEN  =     -1174.15069689 eV
  energy  without entropy=    -1174.15069689  energy(sigma->0) =    -1174.15069689
```

It has 2 holes more than the nominal charges would give. It started from PET-MAD's structure, slightly shaken. In 18 steps F fell by 1.57 eV, E0 ended at −1174.1507 eV, and the largest force ended at 0.049 eV/Å. The cell's moment is 8.00 μB, against 0.00 without the defect. The relaxation and the second sampling of k took 82 min of wall time on 16 CPU cores.

Its atoms are K 1 to 20, Mn 21 to 40, Se 41 to 53 and Br 54 to 89. These are the relaxed atoms nearest to the defect, and any others that moved far, with the moments that VASP found in their spheres.

| Atom | From the defect (Å) | Offset x, y, z (Å) | Moved (Å) | Moment (μB) |
|---|---|---|---|---|
| Se53 (the defect's) | 0.00 | 0.00 0.00 0.00 |  | −0.56 |
| Mn27 | 2.47 | 1.55 −0.23 −1.91 | 0.32 | 4.23 |
| Se41 | 2.88 | 0.67 2.15 −1.79 | 0.56 | −0.18 |
| Se44 | 3.11 | 0.70 −2.56 −1.61 | 0.40 | −0.13 |
| K20 | 3.41 | 2.58 1.85 1.23 | 0.18 | 0.01 |
| Br67 | 3.41 | 0.78 −0.20 3.31 | 0.32 | −0.04 |
| K6 | 3.51 | −3.42 −0.18 0.77 | 1.95 | 0.00 |
| K15 | 3.65 | 2.59 −2.25 1.23 | 0.17 | −0.01 |
| Br89 | 4.00 | 3.93 −0.20 −0.74 | 0.06 | 0.04 |
| K11 | 4.11 | −1.41 3.83 0.41 | 0.18 | 0.00 |
| Br60 | 4.12 | −3.24 1.99 −1.58 | 0.15 | 0.02 |
| Mn23 | 4.13 | −1.40 1.95 −3.36 | 0.26 | 4.49 |
| Mn28 | 4.19 | −1.28 −2.32 −3.24 | 0.12 | −4.49 |
| Br54 | 4.23 | −2.25 1.88 3.05 | 0.13 | −0.02 |
| Mn32 | 5.17 | 1.99 4.22 −2.22 | 0.34 | 4.43 |
| Mn22 | 5.51 | 1.99 −4.64 −2.21 | 0.32 | −4.50 |

On the way, 1 of the magnetic ions' moments turned over, so this energy also has that change of spin order in it.

These pairs are much closer than any of their kind in the perfect crystal: Se–Se at 2.88 Å and Se–Se at 3.11 Å.

VASP's levels round the last filled one were these, in eV.

```
 spin component 1
 k-point     1 :       0.2300    0.2700   -0.2500
  band No.  band energies     occupation
    364      -0.0025      1.00000
    365       0.0973      1.00000
    366       0.1776      1.00000
    367       0.2515      1.00000
    368       0.3420      1.00000
    369       0.5852      1.00000
    370       1.6596      0.00000
    371       2.1652      0.00000
    372       3.2534      0.00000
    373       3.4512      0.00000
    374       3.5393      0.00000
    375       3.5621      0.00000
 spin component 2
 k-point     1 :       0.2300    0.2700   -0.2500
  band No.  band energies     occupation
    356       0.0425      1.00000
    357       0.1008      1.00000
    358       0.1832      1.00000
    359       0.2346      1.00000
    360       0.4271      1.00000
    361       0.9241      1.00000
    362       3.2432      0.00000
    363       3.4979      0.00000
    364       3.5037      0.00000
    365       3.5511      0.00000
    366       3.5900      0.00000
    367       3.6095      0.00000
```

The mean potential at the atoms differs from the perfect cell's so that −0.057 eV is added to each, and the perfect cell's highest filled level, 0.230 eV, is taken away. The shares are from VASP's projections on the atoms.

| Spin | Band | Level (eV) | Filling | Atoms spanned | Largest shares |
|---|---|---|---|---|---|
| up | 369 | 0.30 | 1.00 | 6.2 | Se53 30%, Se41 20%, Mn23 13% |
| up | 370 | 1.37 | 0.00 | 4.5 | Se53 38%, Mn27 22%, Se44 15% |
| up | 371 | 1.88 | 0.00 | 3.7 | Se53 44%, Se41 26%, Mn32 8% |
| down | 360 | 0.14 | 1.00 | 13.5 | Se53 17%, Se44 15%, Mn28 7% |
| down | 361 | 0.64 | 1.00 | 4.3 | Se53 41%, Se41 18%, Se44 17% |
| down | 362 | 2.96 | 0.00 | 7.1 | Mn39 25%, Mn29 25%, Mn34 7% |

E_defect − E_perfect = −1174.1507 − (−1161.6506) = −12.500 eV.

With the second sampling of k the same atoms gave this.

```
   1 F= -.11742003E+04 E0= -.11742003E+04  d E =-.560131E-13  mag=     8.0000
```

There the difference is −1174.2003 − (−1161.6801) = −12.520 eV. The error bar is √(0.020² + 0.006²), which is rounded to 0.02 eV.

Against the pure elements, with E_F = 0, E_f = −12.500 − (−14.157) = 1.66 ± 0.02 eV. It becomes 1.66 − (0.05) = 1.61 eV when Br-rich and 1.66 − (−2.34) = 3.99 eV when Br-poor. The first start shown for this charge has a formation energy lower by 0.864 eV, and that one counts.

##### Charge −1

VASP printed this energy after each step of the relaxation, in eV, and then these last iterations.

```
   1 F= -.11710522E+04 E0= -.11710522E+04  d E =-.266335E-42  mag=    -1.0009
   1 F= -.11704406E+04 E0= -.11704406E+04  d E =-.117044E+04  mag=    -3.0032
   2 F= -.11706502E+04 E0= -.11706502E+04  d E =-.117065E+04  mag=    -3.0007
   3 F= -.11707344E+04 E0= -.11707344E+04  d E =-.117073E+04  mag=    -3.0002
   4 F= -.11707870E+04 E0= -.11707870E+04  d E =-.117079E+04  mag=    -2.9997
   5 F= -.11708184E+04 E0= -.11708184E+04  d E =-.117082E+04  mag=    -3.0005
   6 F= -.11708339E+04 E0= -.11708339E+04  d E =-.117083E+04  mag=    -3.0001
   7 F= -.11708413E+04 E0= -.11708413E+04  d E =-.117084E+04  mag=    -3.0000
   8 F= -.11708448E+04 E0= -.11708448E+04  d E =-.117084E+04  mag=    -2.9999
   9 F= -.11708464E+04 E0= -.11708464E+04  d E =-.117085E+04  mag=    -2.9999
  10 F= -.11708455E+04 E0= -.11708455E+04  d E =-.117085E+04  mag=    -2.9999
  11 F= -.11708533E+04 E0= -.11708533E+04  d E =-.117085E+04  mag=    -3.0000
  12 F= -.11708519E+04 E0= -.11708519E+04  d E =-.117085E+04  mag=    -3.0000
   1 F= -.11708555E+04 E0= -.11708555E+04  d E =-.279431E-22  mag=    -3.0000
   1 F= -.11710517E+04 E0= -.11710517E+04  d E =-.347057E-12  mag=    -1.0000

       N       E                     dE             d eps       ncg     rms          rms(c)
DAV:   1    -0.117105170528E+04   -0.11711E+04   -0.30561E-04   844   0.269E-02    0.224E-02
DAV:   2    -0.117105170979E+04   -0.45086E-05   -0.44768E-05   880   0.124E-02    0.154E-02
DAV:   3    -0.117105171052E+04   -0.72848E-06   -0.87603E-06   880   0.545E-03
   1 F= -.11710517E+04 E0= -.11710517E+04  d E =-.347057E-12  mag=    -1.0000

  free  energy   TOTEN  =     -1171.05171052 eV
  energy  without entropy=    -1171.05171052  energy(sigma->0) =    -1171.05171052
```

It has 1 hole more than the nominal charges would give. It started from PET-MAD's structure, with the bonds round one or two ions bent to hold the extra charge, slightly shaken. In 15 steps F fell by 0.00 eV, E0 ended at −1171.0517 eV, and the largest force ended at 2.172 eV/Å. The cell's moment is −1.00 μB, against 0.00 without the defect. The relaxation and the second sampling of k took 65 min of wall time on 16 CPU cores.

Its atoms are K 1 to 20, Mn 21 to 40, Se 41 to 53 and Br 54 to 89. These are the relaxed atoms nearest to the defect, and any others that moved far, with the moments that VASP found in their spheres.

| Atom | From the defect (Å) | Offset x, y, z (Å) | Moved (Å) | Moment (μB) |
|---|---|---|---|---|
| Se53 (the defect's) | 0.00 | 0.00 0.00 0.00 |  | −0.25 |
| Mn27 | 2.34 | 1.29 −0.17 −1.95 | 0.44 | 4.17 |
| Se41 | 2.71 | 0.22 1.94 −1.88 | 0.32 | −0.09 |
| Br67 | 2.92 | 0.41 −0.15 2.89 | 0.15 | −0.05 |
| Se44 | 2.92 | 0.20 −2.28 −1.82 | 0.25 | −0.03 |
| K6 | 3.09 | −3.05 −0.15 0.52 | 1.15 | 0.01 |
| K20 | 3.10 | 2.30 1.83 0.98 | 0.10 | 0.01 |
| K15 | 3.15 | 2.12 −2.12 0.94 | 0.24 | −0.01 |
| Br89 | 3.92 | 3.76 −0.21 −1.09 | 0.24 | 0.03 |
| K11 | 4.05 | −1.65 3.70 0.15 | 0.45 | 0.01 |
| Mn23 | 4.31 | −1.76 1.92 −3.44 | 0.06 | 4.45 |
| Br54 | 4.34 | −2.70 1.94 2.79 | 0.14 | −0.01 |
| Mn28 | 4.44 | −1.73 −2.26 −3.42 | 0.02 | −4.46 |
| Br63 | 4.47 | −2.68 −2.27 2.76 | 0.10 | 0.01 |

These pairs are much closer than any of their kind in the perfect crystal: Se–Se at 2.71 Å, Br–Se at 2.92 Å and Se–Se at 2.92 Å.

VASP's levels round the last filled one were these, in eV.

```
 spin component 1
 k-point     1 :       0.2300    0.2700   -0.2500
  band No.  band energies     occupation
    360       0.1059      1.00000
    361       0.2407      1.00000
    362       0.2843      1.00000
    363       0.3820      1.00000
    364       0.9953      1.00000
    365       2.0073      1.00000
    366       2.7915      0.00000
    367       3.1562      0.00000
    368       3.3597      0.00000
    369       3.4478      0.00000
    370       3.4795      0.00000
    371       3.5286      0.00000
 spin component 2
 k-point     1 :       0.2300    0.2700   -0.2500
  band No.  band energies     occupation
    361       0.1938      1.00000
    362       0.2380      1.00000
    363       0.3225      1.00000
    364       0.5823      1.00000
    365       1.3879      1.00000
    366       2.0380      1.00000
    367       3.1583      0.00000
    368       3.3821      0.00000
    369       3.4282      0.00000
    370       3.4727      0.00000
    371       3.5392      0.00000
    372       3.5613      0.00000
```

The mean potential at the atoms differs from the perfect cell's so that −0.073 eV is added to each, and the perfect cell's highest filled level, 0.230 eV, is taken away. The shares are from VASP's projections on the atoms.

| Spin | Band | Level (eV) | Filling | Atoms spanned | Largest shares |
|---|---|---|---|---|---|
| up | 364 | 0.69 | 1.00 | 5 | Se53 39%, Mn27 17%, Se41 8% |
| up | 365 | 1.70 | 1.00 | 4.3 | Se53 43%, Se44 15%, Se41 9% |
| up | 366 | 2.49 | 0.00 | 5.5 | Se53 35%, Mn27 15%, Se41 14% |
| down | 364 | 0.28 | 1.00 | 8.2 | Se44 21%, Mn28 19%, Se45 16% |
| down | 365 | 1.09 | 1.00 | 6.6 | Se53 32%, Se44 13%, Mn27 10% |
| down | 366 | 1.74 | 1.00 | 4.2 | Se53 44%, Se41 16%, Se44 13% |
| down | 367 | 2.86 | 0.00 | 5.7 | Mn39 32%, Mn29 24%, Mn34 7% |

VASP's potentials at the atoms were these, in eV.

```
       1 -16.0570       2 -16.1389       3 -15.8364       4 -15.8227       5 -15.9046
       6 -15.7787       7 -16.2240       8 -15.8673       9 -15.8169      10 -15.9149
      11 -16.0078      12 -16.0707      13 -15.5840      14 -16.0057      15 -15.5551
      16 -15.9547      17 -16.1302      18 -15.6436      19 -16.0216      20 -15.4924
      21 -79.2286      22 -78.3938      23 -78.4051      24 -79.6430      25 -79.1544
      26 -79.1496      27 -78.2168      28 -78.3472      29 -79.6236      30 -79.2203
      31 -79.2080      32 -78.5392      33 -78.6491      34 -79.7537      35 -79.1350
      36 -79.2548      37 -78.8572      38 -78.6197      39 -79.7449      40 -79.0029
      41 -60.5055      42 -60.2603      43 -60.9029      44 -60.0462      45 -60.1243
      46 -60.8998      47 -60.4793      48 -60.3005      49 -60.7944      50 -60.4886
      51 -60.3865      52 -60.8035      53 -59.7436      54 -69.4636      55 -68.9302
      56 -69.4395      57 -69.2503      58 -69.7922      59 -69.6908      60 -69.0490
      61 -69.6833      62 -68.8481      63 -69.4794      64 -68.3682      65 -69.5941
      66 -69.2915      67 -69.6356      68 -69.7203      69 -69.0751      70 -69.7468
      71 -69.0841      72 -69.3360      73 -68.9890      74 -69.4105      75 -69.2809
      76 -69.7646      77 -69.7168      78 -68.9488      79 -69.6953      80 -68.8802
      81 -69.2755      82 -69.1619      83 -69.3333      84 -69.2772      85 -69.8676
      86 -69.7117      87 -68.8051      88 -69.7624      89 -68.6301
```

The point-charge model gives +0.185 eV for the images. Beyond 6.26 Å the 55 far atoms' potentials differ from the model's by −0.075 V, with a scatter of 0.084 V. So E_corr = 0.185 − (−1)(−0.075) = +0.110 eV.

E_defect − E_perfect = −1171.0517 − (−1161.6506) = −9.401 eV.

With the second sampling of k the same atoms gave this.

```
   1 F= -.11710713E+04 E0= -.11710713E+04  d E =-.295679E-44  mag=    -1.0001
```

There the difference is −1171.0713 − (−1161.6801) = −9.391 eV. The error bar is √(0.010² + 0.084² + 0.006²), which is rounded to 0.09 eV.

Against the pure elements, with E_F = 0, E_f = −9.401 + (0.110) − (−14.157) + (−1)(0.223) = 4.64 ± 0.09 eV. It becomes 4.64 − (0.05) = 4.59 eV when Br-rich and 4.64 − (−2.34) = 6.98 eV when Br-poor.

##### Charge −2, from void 5

VASP printed this energy after each step of the relaxation, in eV, and then these last iterations.

```
   1 F= -.11682937E+04 E0= -.11682937E+04  d E =-.226411E-11  mag=     0.0000
   1 F= -.11691149E+04 E0= -.11691149E+04  d E =-.116911E+04  mag=    -0.0000
   2 F= -.11695474E+04 E0= -.11695474E+04  d E =-.116955E+04  mag=     0.0000
   3 F= -.11699430E+04 E0= -.11699430E+04  d E =-.116994E+04  mag=    -0.0000
   4 F= -.11702320E+04 E0= -.11702320E+04  d E =-.117023E+04  mag=    -0.0000
   5 F= -.11703404E+04 E0= -.11703404E+04  d E =-.117034E+04  mag=     0.0000
   6 F= -.11703750E+04 E0= -.11703750E+04  d E =-.117038E+04  mag=    -0.0000
   7 F= -.11703803E+04 E0= -.11703803E+04  d E =-.117038E+04  mag=     0.0000
   8 F= -.11704126E+04 E0= -.11704126E+04  d E =-.117041E+04  mag=    -0.0000
   9 F= -.11704224E+04 E0= -.11704224E+04  d E =-.117042E+04  mag=    -0.0000
  10 F= -.11704478E+04 E0= -.11704478E+04  d E =-.117045E+04  mag=    -0.0000
  11 F= -.11704632E+04 E0= -.11704632E+04  d E =-.117046E+04  mag=     0.0000
  12 F= -.11704924E+04 E0= -.11704924E+04  d E =-.117049E+04  mag=     0.0000
  13 F= -.11705157E+04 E0= -.11705157E+04  d E =-.117052E+04  mag=     0.0000
  14 F= -.11705342E+04 E0= -.11705342E+04  d E =-.117053E+04  mag=     0.0000
  15 F= -.11705460E+04 E0= -.11705460E+04  d E =-.117055E+04  mag=     0.0000
  16 F= -.11705467E+04 E0= -.11705467E+04  d E =-.117055E+04  mag=    -0.0000
  17 F= -.11705581E+04 E0= -.11705581E+04  d E =-.117056E+04  mag=    -0.0000
  18 F= -.11705553E+04 E0= -.11705553E+04  d E =-.117056E+04  mag=    -0.0000
  19 F= -.11705612E+04 E0= -.11705612E+04  d E =-.117056E+04  mag=    -0.0000
  20 F= -.11705517E+04 E0= -.11705517E+04  d E =-.117055E+04  mag=    -0.0000
  21 F= -.11705627E+04 E0= -.11705627E+04  d E =-.117056E+04  mag=    -0.0000
  22 F= -.11705602E+04 E0= -.11705602E+04  d E =-.117056E+04  mag=    -0.0000
  23 F= -.11705674E+04 E0= -.11705674E+04  d E =-.117057E+04  mag=    -0.0000
  24 F= -.11705661E+04 E0= -.11705661E+04  d E =-.117057E+04  mag=     0.0000
  25 F= -.11705670E+04 E0= -.11705670E+04  d E =-.117057E+04  mag=     0.0000
  26 F= -.11705674E+04 E0= -.11705674E+04  d E =-.117057E+04  mag=    -0.0000
  27 F= -.11705697E+04 E0= -.11705697E+04  d E =-.117057E+04  mag=    -0.0000
  28 F= -.11705694E+04 E0= -.11705694E+04  d E =-.117057E+04  mag=    -0.0000
  29 F= -.11705687E+04 E0= -.11705687E+04  d E =-.117057E+04  mag=    -0.0000
  30 F= -.11705665E+04 E0= -.11705665E+04  d E =-.117057E+04  mag=    -0.0000
   1 F= -.11705666E+04 E0= -.11705666E+04  d E =-.301685E-32  mag=    -0.0000

       N       E                     dE             d eps       ncg     rms          rms(c)
DAV:   1    -0.117056653602E+04   -0.11706E+04   -0.41467E-04   976   0.996E-02    0.277E-02
DAV:   2    -0.117056657259E+04   -0.36572E-04   -0.40585E-04   952   0.380E-02    0.284E-02
DAV:   3    -0.117056656871E+04    0.38882E-05   -0.37427E-05   784   0.120E-02    0.208E-02
DAV:   4    -0.117056657013E+04   -0.14281E-05   -0.77526E-06   784   0.504E-03
   1 F= -.11705666E+04 E0= -.11705666E+04  d E =-.301685E-32  mag=    -0.0000

  free  energy   TOTEN  =     -1170.56657013 eV
  energy  without entropy=    -1170.56657013  energy(sigma->0) =    -1170.56657013
```

At this charge every ion could keep its nominal one. It started from PET-OMat's structure, slightly shaken. In 32 steps F fell by 2.27 eV, E0 ended at −1170.5666 eV, and the largest force ended at 0.067 eV/Å. The cell's moment is 0.00 μB, against 0.00 without the defect. The relaxation and the second sampling of k took 111 min of wall time on 16 CPU cores.

Its atoms are K 1 to 20, Mn 21 to 40, Se 41 to 53 and Br 54 to 89. These are the relaxed atoms nearest to the defect, and any others that moved far, with the moments that VASP found in their spheres.

| Atom | From the defect (Å) | Offset x, y, z (Å) | Moved (Å) | Moment (μB) |
|---|---|---|---|---|
| Se53 (the defect's) | 0.00 | 0.00 0.00 0.00 |  | −0.01 |
| Mn32 | 2.51 | 1.64 0.26 −1.88 | 0.46 | −4.46 |
| K11 | 3.11 | −3.05 0.29 0.54 | 1.65 | −0.01 |
| K20 | 3.32 | 2.63 −1.81 0.89 | 0.31 | 0.00 |
| Br76 | 3.36 | 0.79 0.32 3.25 | 0.43 | 0.03 |
| K5 | 3.42 | 2.40 2.24 0.95 | 0.49 | −0.01 |
| K6 | 3.44 | −0.92 −3.31 0.15 | 0.78 | −0.01 |
| Se41 | 3.48 | 1.32 −2.25 −2.31 | 1.14 | 0.04 |
| Se50 | 3.51 | 0.90 2.74 −2.01 | 0.69 | −0.01 |
| Mn23 | 3.86 | −0.94 −1.78 −3.29 | 0.25 | 4.49 |
| Br60 | 4.04 | −3.04 −1.95 −1.81 | 0.26 | 0.02 |
| Br54 | 4.13 | −2.20 −1.81 2.98 | 0.23 | −0.02 |
| Br80 | 4.24 | 4.14 0.33 −0.84 | 0.11 | −0.02 |
| K16 | 4.35 | −1.21 4.17 0.19 | 0.38 | 0.00 |
| Mn27 | 5.61 | 2.28 −4.46 −2.51 | 0.71 | 4.42 |
| Mn37 | 5.78 | 2.09 4.80 −2.46 | 0.44 | 4.43 |
| Br89 | 6.04 | 4.28 −4.16 −0.90 | 0.33 | 0.03 |
| K4 | 6.29 | 1.64 −1.88 −5.78 | 0.38 | 0.00 |
| Br64 | 7.30 | 3.52 −4.34 −4.70 | 0.58 | 0.02 |
| Br82 | 7.43 | 3.39 4.73 −4.62 | 0.36 | 0.02 |

VASP's levels round the last filled one were these, in eV.

```
 spin component 1
 k-point     1 :       0.2300    0.2700   -0.2500
  band No.  band energies     occupation
    361       0.2474      1.00000
    362       0.4578      1.00000
    363       0.5238      1.00000
    364       0.8681      1.00000
    365       1.4913      1.00000
    366       1.7797      1.00000
    367       3.1143      0.00000
    368       3.3309      0.00000
    369       3.4099      0.00000
    370       3.4253      0.00000
    371       3.4778      0.00000
    372       3.5118      0.00000
 spin component 2
 k-point     1 :       0.2300    0.2700   -0.2500
  band No.  band energies     occupation
    361       0.3172      1.00000
    362       0.4083      1.00000
    363       0.5948      1.00000
    364       1.3667      1.00000
    365       1.6490      1.00000
    366       1.9143      1.00000
    367       3.1180      0.00000
    368       3.3088      0.00000
    369       3.4075      0.00000
    370       3.4451      0.00000
    371       3.4729      0.00000
    372       3.5245      0.00000
```

The mean potential at the atoms differs from the perfect cell's so that −0.065 eV is added to each, and the perfect cell's highest filled level, 0.230 eV, is taken away. The shares are from VASP's projections on the atoms.

| Spin | Band | Level (eV) | Filling | Atoms spanned | Largest shares |
|---|---|---|---|---|---|
| up | 362 | 0.16 | 1.00 | 8.1 | Se41 27%, Mn27 14%, Mn23 11% |
| up | 363 | 0.23 | 1.00 | 10.1 | Se41 21%, Mn23 17%, Se45 9% |
| up | 364 | 0.57 | 1.00 | 4.9 | Se53 41%, Se41 13%, Mn32 9% |
| up | 365 | 1.20 | 1.00 | 2.7 | Se53 59%, Mn32 7%, Br76 6% |
| up | 366 | 1.48 | 1.00 | 2.7 | Se53 59%, Se41 15%, Se50 7% |
| up | 367 | 2.82 | 0.00 | 5.5 | Mn34 35%, Mn24 22%, Mn29 7% |
| down | 362 | 0.11 | 1.00 | 10.1 | Se50 25%, Mn32 11%, Mn38 9% |
| down | 363 | 0.30 | 1.00 | 6.7 | Se50 25%, Mn38 22%, Se51 16% |
| down | 364 | 1.07 | 1.00 | 2.6 | Se53 60%, Mn32 13%, K11 5% |
| down | 365 | 1.35 | 1.00 | 2.3 | Se53 65%, Se50 9%, Se41 5% |
| down | 366 | 1.62 | 1.00 | 4.4 | Se53 39%, Mn32 24%, Se41 10% |
| down | 367 | 2.82 | 0.00 | 4.9 | Mn29 40%, Mn39 19%, Mn34 6% |

VASP's potentials at the atoms were these, in eV.

```
       1 -16.0049       2 -16.2024       3 -15.7142       4 -15.7883       5 -15.6095
       6 -15.8261       7 -16.1488       8 -15.7845       9 -16.0405      10 -15.9985
      11 -15.7805      12 -16.1410      13 -15.9002      14 -16.0087      15 -16.0636
      16 -15.9836      17 -16.1157      18 -15.7801      19 -15.7575      20 -15.6328
      21 -79.2380      22 -78.8587      23 -78.5076      24 -79.6631      25 -79.2911
      26 -79.2079      27 -78.5685      28 -78.7121      29 -79.8073      30 -79.1489
      31 -79.2804      32 -77.8461      33 -78.7000      34 -79.7880      35 -78.9546
      36 -79.1453      37 -78.4177      38 -78.4198      39 -79.6251      40 -79.2155
      41 -59.8437      42 -60.4196      43 -60.7862      44 -60.6232      45 -60.2377
      46 -60.9458      47 -60.5807      48 -60.2745      49 -60.9893      50 -59.8070
      51 -60.2905      52 -60.8427      53 -58.4141      54 -69.2095      55 -69.1541
      56 -69.6299      57 -69.3556      58 -69.9013      59 -69.7205      60 -69.0701
      61 -69.7767      62 -69.0850      63 -69.3152      64 -69.1181      65 -69.4355
      66 -69.3319      67 -69.8446      68 -69.7146      69 -68.9527      70 -69.6980
      71 -68.8841      72 -69.3705      73 -68.2964      74 -69.2681      75 -69.2952
      76 -69.6504      77 -69.7238      78 -68.9522      79 -69.6802      80 -68.5038
      81 -69.2522      82 -69.0504      83 -69.5040      84 -69.3105      85 -69.8267
      86 -69.6412      87 -68.9911      88 -69.7263      89 -69.0784
```

The point-charge model gives +0.741 eV for the images. Beyond 6.26 Å the 56 far atoms' potentials differ from the model's by −0.102 V, with a scatter of 0.100 V. So E_corr = 0.741 − (−2)(−0.102) = +0.536 eV.

E_defect − E_perfect = −1170.5666 − (−1161.6506) = −8.916 eV.

With the second sampling of k the same atoms gave this.

```
   1 F= -.11705859E+04 E0= -.11705859E+04  d E =-.684705E-14  mag=     0.0000
```

There the difference is −1170.5859 − (−1161.6801) = −8.906 eV. The error bar is √(0.010² + 0.200² + 0.009²), which is rounded to 0.20 eV.

Against the pure elements, with E_F = 0, E_f = −8.916 + (0.536) − (−14.157) + (−2)(0.223) = 5.33 ± 0.20 eV. It becomes 5.33 − (0.05) = 5.28 eV when Br-rich and 5.33 − (−2.34) = 7.67 eV when Br-poor.

##### Charge −2, another start

VASP printed this energy after each step of the relaxation, in eV, and then these last iterations.

```
   1 F= -.11678392E+04 E0= -.11678392E+04  d E =-.242201E-05  mag=    -0.0000
   1 F= -.11695928E+04 E0= -.11695928E+04  d E =-.116959E+04  mag=     0.0000
   2 F= -.11702185E+04 E0= -.11702185E+04  d E =-.117022E+04  mag=    -0.0000
   3 F= -.11703325E+04 E0= -.11703325E+04  d E =-.117033E+04  mag=    -0.0000
   4 F= -.11704002E+04 E0= -.11704002E+04  d E =-.117040E+04  mag=    -0.0000
   5 F= -.11704328E+04 E0= -.11704328E+04  d E =-.117043E+04  mag=    -0.0000
   6 F= -.11704304E+04 E0= -.11704304E+04  d E =-.117043E+04  mag=    -0.0000
   7 F= -.11704553E+04 E0= -.11704553E+04  d E =-.117046E+04  mag=    -0.0000
   8 F= -.11704490E+04 E0= -.11704490E+04  d E =-.117045E+04  mag=    -0.0000
   9 F= -.11704622E+04 E0= -.11704622E+04  d E =-.117046E+04  mag=    -0.0000
  10 F= -.11704594E+04 E0= -.11704594E+04  d E =-.117046E+04  mag=    -0.0000
  11 F= -.11704654E+04 E0= -.11704654E+04  d E =-.117047E+04  mag=    -0.0000
  12 F= -.11704653E+04 E0= -.11704653E+04  d E =-.117047E+04  mag=    -0.0000
  13 F= -.11704653E+04 E0= -.11704653E+04  d E =-.117047E+04  mag=    -0.0000
  14 F= -.11704650E+04 E0= -.11704650E+04  d E =-.117047E+04  mag=    -0.0000
  15 F= -.11704660E+04 E0= -.11704660E+04  d E =-.117047E+04  mag=    -0.0000
  16 F= -.11704647E+04 E0= -.11704647E+04  d E =-.117046E+04  mag=    -0.0000
   1 F= -.11704683E+04 E0= -.11704683E+04  d E =-.586401E-16  mag=    -0.0000
   1 F= -.11704463E+04 E0= -.11704463E+04  d E =-.193073E-11  mag=    -0.0000
   1 F= -.11704678E+04 E0= -.11704678E+04  d E =-.252958E-20  mag=    -0.0000

       N       E                     dE             d eps       ncg     rms          rms(c)
...
DAV:  11    -0.117048768761E+04    0.64431E-03   -0.30573E-02  1640   0.286E-01    0.479E-01
DAV:  12    -0.117047908784E+04    0.85998E-02   -0.57302E-03  1696   0.313E-01    0.351E-01
DAV:  13    -0.117046569025E+04    0.13398E-01   -0.37858E-02  1792   0.800E-01    0.322E-01
DAV:  14    -0.117046773542E+04   -0.20452E-02   -0.39520E-02  1544   0.312E-01    0.258E-01
DAV:  15    -0.117046785855E+04   -0.12314E-03   -0.38377E-03  1528   0.133E-01    0.141E-01
DAV:  16    -0.117046775186E+04    0.10669E-03   -0.68182E-04  1112   0.111E-01
   1 F= -.11704678E+04 E0= -.11704678E+04  d E =-.252958E-20  mag=    -0.0000

  free  energy   TOTEN  =     -1170.46775186 eV
  energy  without entropy=    -1170.46775186  energy(sigma->0) =    -1170.46775186
```

At this charge every ion could keep its nominal one. It started from PET-MAD's structure, slightly shaken. In 20 steps F fell by 2.63 eV, E0 ended at −1170.4678 eV, and the largest force ended at 0.050 eV/Å. The cell's moment is 0.00 μB, against 0.00 without the defect. The relaxation and the second sampling of k took 119 min of wall time on 16 CPU cores.

Its atoms are K 1 to 20, Mn 21 to 40, Se 41 to 53 and Br 54 to 89. These are the relaxed atoms nearest to the defect, and any others that moved far, with the moments that VASP found in their spheres.

| Atom | From the defect (Å) | Offset x, y, z (Å) | Moved (Å) | Moment (μB) |
|---|---|---|---|---|
| Se53 (the defect's) | 0.00 | 0.00 0.00 0.00 |  | −0.03 |
| Mn27 | 2.50 | 1.60 −0.08 −1.92 | 0.51 | −4.47 |
| K6 | 3.10 | −3.06 −0.05 0.52 | 1.68 | −0.01 |
| K20 | 3.31 | 2.55 1.94 0.86 | 0.36 | 0.00 |
| Br67 | 3.34 | 0.83 −0.07 3.23 | 0.47 | −0.03 |
| K15 | 3.38 | 2.51 −2.08 0.90 | 0.39 | −0.01 |
| Se41 | 3.49 | 1.07 2.38 −2.32 | 0.95 | 0.04 |
| Se44 | 3.51 | 1.04 −2.59 −2.12 | 0.78 | −0.05 |
| K11 | 3.62 | −1.00 3.48 0.09 | 0.75 | 0.00 |
| K1 | 3.98 | −1.08 −3.82 0.16 | 0.56 | 0.00 |
| Br54 | 4.20 | −2.20 2.01 2.96 | 0.28 | −0.02 |
| Br60 | 4.20 | −3.10 2.11 −1.90 | 0.24 | 0.02 |
| Mn23 | 4.21 | −1.12 2.04 −3.51 | 0.17 | 4.48 |
| Br69 | 4.22 | −3.07 −2.25 −1.82 | 0.16 | −0.02 |
| Mn32 | 5.63 | 2.20 4.51 −2.56 | 0.57 | 4.45 |
| Mn22 | 5.76 | 2.18 −4.71 −2.49 | 0.52 | −4.46 |
| Br70 | 6.31 | −1.36 −0.11 6.16 | 0.31 | 0.00 |
| K4 | 6.40 | 1.57 2.06 −5.85 | 0.35 | 0.00 |
| K9 | 6.50 | 1.55 −2.27 −5.89 | 0.31 | 0.00 |
| Br73 | 7.36 | 3.47 4.43 −4.74 | 0.48 | 0.02 |
| Br55 | 7.41 | 3.42 −4.61 −4.69 | 0.41 | −0.02 |

On the way, 2 of the magnetic ions' moments turned over, so this energy also has that change of spin order in it.

VASP's levels round the last filled one were these, in eV.

```
 spin component 1
 k-point     1 :       0.2300    0.2700   -0.2500
  band No.  band energies     occupation
    361       0.2747      1.00000
    362       0.5384      1.00000
    363       0.6019      1.00000
    364       0.8721      1.00000
    365       1.5057      1.00000
    366       1.7624      1.00000
    367       3.1145      0.00000
    368       3.2916      0.00000
    369       3.3912      0.00000
    370       3.4457      0.00000
    371       3.4677      0.00000
    372       3.5216      0.00000
 spin component 2
 k-point     1 :       0.2300    0.2700   -0.2500
  band No.  band energies     occupation
    361       0.3159      1.00000
    362       0.5689      1.00000
    363       0.6035      1.00000
    364       1.4430      1.00000
    365       1.7220      1.00000
    366       2.0823      1.00000
    367       3.1172      0.00000
    368       3.3268      0.00000
    369       3.4131      0.00000
    370       3.4294      0.00000
    371       3.4758      0.00000
    372       3.5080      0.00000
```

The mean potential at the atoms differs from the perfect cell's so that −0.064 eV is added to each, and the perfect cell's highest filled level, 0.230 eV, is taken away. The shares are from VASP's projections on the atoms.

| Spin | Band | Level (eV) | Filling | Atoms spanned | Largest shares |
|---|---|---|---|---|---|
| up | 362 | 0.24 | 1.00 | 8.9 | Se41 27%, Mn32 10%, Se50 10% |
| up | 363 | 0.31 | 1.00 | 8.1 | Se41 24%, Mn23 19%, Mn32 9% |
| up | 364 | 0.58 | 1.00 | 4.5 | Se53 44%, Se41 12%, Mn27 11% |
| up | 365 | 1.21 | 1.00 | 2.3 | Se53 65%, Mn27 7%, Br67 5% |
| up | 366 | 1.47 | 1.00 | 2.6 | Se53 59%, Se41 16%, Se44 5% |
| up | 367 | 2.82 | 0.00 | 4.5 | Mn34 42%, Mn24 18%, Mn29 6% |
| down | 362 | 0.27 | 1.00 | 5.4 | Se44 39%, Mn27 12%, Mn28 10% |
| down | 363 | 0.31 | 1.00 | 6.4 | Se44 30%, Mn28 21%, Se42 8% |
| down | 364 | 1.15 | 1.00 | 2.8 | Se53 57%, Mn27 14%, K6 5% |
| down | 365 | 1.43 | 1.00 | 2.3 | Se53 65%, Se44 10%, Se41 6% |
| down | 366 | 1.79 | 1.00 | 4.4 | Se53 39%, Mn27 23%, Se44 9% |
| down | 367 | 2.82 | 0.00 | 5.5 | Mn39 34%, Mn29 22%, Mn34 7% |

VASP's potentials at the atoms were these, in eV.

```
       1 -15.9491       2 -16.1718       3 -15.7969       4 -15.7304       5 -16.0346
       6 -15.7770       7 -16.1288       8 -15.8979       9 -15.7892      10 -16.0359
      11 -15.8378      12 -16.1181      13 -15.6821      14 -16.0563      15 -15.6358
      16 -15.9878      17 -16.2115      18 -15.7755      19 -16.0117      20 -15.5896
      21 -79.2282      22 -78.5778      23 -78.4651      24 -79.6301      25 -79.2185
      26 -79.2646      27 -77.7821      28 -78.5005      29 -79.6555      30 -79.3101
      31 -79.1339      32 -78.4899      33 -78.7230      34 -79.8229      35 -79.1597
      36 -79.2294      37 -78.8649      38 -78.6644      39 -79.7841      40 -78.9665
      41 -59.7808      42 -60.3059      43 -60.9647      44 -59.8184      45 -60.2638
      46 -60.9997      47 -60.5852      48 -60.2747      49 -60.8757      50 -60.5756
      51 -60.4310      52 -60.7943      53 -58.3417      54 -69.2143      55 -69.1271
      56 -69.4744      57 -69.3118      58 -69.8243      59 -69.6166      60 -68.9670
      61 -69.7413      62 -69.0363      63 -69.2360      64 -68.2500      65 -69.6570
      66 -69.3578      67 -69.6408      68 -69.7458      69 -69.1042      70 -69.6717
      71 -69.0975      72 -69.3798      73 -69.0659      74 -69.4698      75 -69.3199
      76 -69.8263      77 -69.7248      78 -68.9837      79 -69.7133      80 -68.9867
      81 -69.3236      82 -69.1685      83 -69.2706      84 -69.3080      85 -69.9199
      86 -69.7186      87 -68.8824      88 -69.7852      89 -68.4552
```

The point-charge model gives +0.741 eV for the images. Beyond 6.26 Å the 58 far atoms' potentials differ from the model's by −0.099 V, with a scatter of 0.105 V. So E_corr = 0.741 − (−2)(−0.099) = +0.542 eV.

E_defect − E_perfect = −1170.4678 − (−1161.6506) = −8.817 eV.

With the second sampling of k the same atoms gave this.

```
   1 F= -.11704841E+04 E0= -.11704841E+04  d E =-.367136E-12  mag=     0.0000
```

There the difference is −1170.4841 − (−1161.6801) = −8.804 eV. The error bar is √(0.013² + 0.209² + 0.005²), which is rounded to 0.21 eV.

Against the pure elements, with E_F = 0, E_f = −8.817 + (0.542) − (−14.157) + (−2)(0.223) = 5.44 ± 0.21 eV. It becomes 5.44 − (0.05) = 5.39 eV when Br-rich and 5.44 − (−2.34) = 7.77 eV when Br-poor. The first start shown for this charge has a formation energy lower by 0.104 eV, and that one counts.

##### Its transition levels

Its lowest states cross where E_F = (0.79 − (0.71))/1 = 0.08 eV, from +1 to 0 and E_F = (5.33 − (0.79))/2 = 2.27 eV, from 0 to −2.

#### The Se-on-Br antisite, on site Br5

##### Charge +1

VASP printed this energy after each step of the relaxation, in eV, and then these last iterations.

```
   1 F= -.11605340E+04 E0= -.11605290E+04  d E =-.995647E-02  mag=    -1.3864
   1 F= -.11612073E+04 E0= -.11612020E+04  d E =-.116121E+04  mag=    -1.2876
   2 F= -.11613439E+04 E0= -.11613386E+04  d E =-.116134E+04  mag=    -1.2801
   3 F= -.11614179E+04 E0= -.11614123E+04  d E =-.116142E+04  mag=    -1.1072
   4 F= -.11614382E+04 E0= -.11614326E+04  d E =-.116144E+04  mag=    -1.0478
   5 F= -.11614486E+04 E0= -.11614430E+04  d E =-.116145E+04  mag=    -0.9143
   6 F= -.11614511E+04 E0= -.11614455E+04  d E =-.116145E+04  mag=    -0.8423
   7 F= -.11614456E+04 E0= -.11614407E+04  d E =-.116145E+04  mag=    -0.6184
   8 F= -.11614531E+04 E0= -.11614486E+04  d E =-.116145E+04  mag=    -0.4988
   9 F= -.11614463E+04 E0= -.11614442E+04  d E =-.116145E+04  mag=    -0.1643
  10 F= -.11614673E+04 E0= -.11614654E+04  d E =-.116147E+04  mag=    -0.1306
  11 F= -.11614720E+04 E0= -.11614716E+04  d E =-.116147E+04  mag=    -0.0125
  12 F= -.11614710E+04 E0= -.11614710E+04  d E =-.116147E+04  mag=    -0.0040
  13 F= -.11614757E+04 E0= -.11614757E+04  d E =-.116148E+04  mag=    -0.0010
  14 F= -.11614718E+04 E0= -.11614715E+04  d E =-.116147E+04  mag=    -0.0258
  15 F= -.11614777E+04 E0= -.11614777E+04  d E =-.116148E+04  mag=    -0.0049
  16 F= -.11614753E+04 E0= -.11614753E+04  d E =-.116148E+04  mag=    -0.0017
  17 F= -.11614782E+04 E0= -.11614782E+04  d E =-.116148E+04  mag=    -0.0023
  18 F= -.11614666E+04 E0= -.11614664E+04  d E =-.116147E+04  mag=    -0.0101
  19 F= -.11614788E+04 E0= -.11614788E+04  d E =-.116148E+04  mag=    -0.0049
  20 F= -.11614778E+04 E0= -.11614778E+04  d E =-.116148E+04  mag=    -0.0003
   1 F= -.11614802E+04 E0= -.11614802E+04  d E =-.259754E-04  mag=    -0.0004

       N       E                     dE             d eps       ncg     rms          rms(c)
...
DAV:   5    -0.116149042070E+04   -0.46053E-02   -0.14253E-01  1640   0.919E-01    0.946E-01
DAV:   6    -0.116148644658E+04    0.39741E-02   -0.16757E-02  1608   0.405E-01    0.582E-01
DAV:   7    -0.116148385905E+04    0.25875E-02   -0.61641E-03  1760   0.242E-01    0.399E-01
DAV:   8    -0.116148108999E+04    0.27691E-02   -0.38920E-03  1696   0.268E-01    0.161E-01
DAV:   9    -0.116148026252E+04    0.82746E-03   -0.40934E-03  1592   0.162E-01    0.122E-01
DAV:  10    -0.116148021547E+04    0.47059E-04   -0.15756E-03  1472   0.893E-02
   1 F= -.11614802E+04 E0= -.11614802E+04  d E =-.259754E-04  mag=    -0.0004

  free  energy   TOTEN  =     -1161.48021547 eV
  energy  without entropy=    -1161.48018949  energy(sigma->0) =    -1161.48020248
```

It started from the perfect crystal's positions, with the bonds round one or two ions bent to hold the extra charge, slightly shaken. In 22 steps F fell by 0.95 eV, E0 ended at −1161.4802 eV, and the largest force ended at 0.068 eV/Å. The cell's moment is 0.00 μB, against 0.00 without the defect. The relaxation and the second sampling of k took 75 min of wall time on 16 CPU cores.

Its atoms are K 1 to 20, Mn 21 to 40, Se 41 to 53 and Br 54 to 88. These are the relaxed atoms nearest to the defect, and any others that moved far, with the moments that VASP found in their spheres.

| Atom | From the defect (Å) | Offset x, y, z (Å) | Moved (Å) | Moment (μB) |
|---|---|---|---|---|
| Se44 (the defect's) | 0.00 | 0.00 0.00 0.00 | 0.39 | −0.14 |
| Mn25 | 2.50 | 1.97 0.01 1.54 | 0.08 | 4.18 |
| Mn34 | 2.64 | −1.23 −1.95 1.30 | 0.12 | −4.51 |
| Mn29 | 2.70 | −1.21 2.01 1.34 | 0.12 | 4.58 |
| K10 | 3.40 | 1.76 −2.04 −2.07 | 0.03 | 0.01 |
| K15 | 3.42 | 1.76 2.11 −2.03 | 0.06 | 0.00 |
| Se47 | 3.51 | 1.07 −2.07 2.62 | 0.08 | 0.01 |
| Se50 | 3.54 | 1.14 2.11 2.61 | 0.07 | −0.05 |
| Br56 | 3.68 | 3.66 0.02 −0.39 | 0.07 | 0.02 |
| Br60 | 3.73 | −2.45 0.03 2.82 | 0.15 | 0.00 |
| Br71 | 3.76 | −3.15 −2.00 −0.48 | 0.06 | −0.02 |
| Br62 | 3.79 | −3.13 2.08 −0.48 | 0.08 | 0.01 |
| K1 | 3.88 | −2.47 0.04 −2.99 | 0.04 | 0.00 |
| Br84 | 4.17 | −0.11 −4.15 −0.34 | 0.03 | −0.02 |

VASP's levels round the last filled one were these, in eV.

```
 spin component 1
 k-point     1 :       0.2300    0.2700   -0.2500
  band No.  band energies     occupation
    356      -0.2038      1.00000
    357      -0.1453      1.00000
    358      -0.0260      1.00000
    359       0.0431      1.00000
    360       0.1037      1.00000
    361       0.1947      0.99975
    362       0.5893      0.00000
    363       3.1031      0.00000
    364       3.2337      0.00000
    365       3.3274      0.00000
    366       3.3753      0.00000
    367       3.3950      0.00000
 spin component 2
 k-point     1 :       0.2300    0.2700   -0.2500
  band No.  band energies     occupation
    356      -0.2255      1.00000
    357      -0.1845      1.00000
    358      -0.1405      1.00000
    359      -0.0392      1.00000
    360       0.0463      1.00000
    361       0.1605      1.00000
    362       0.2933      0.00025
    363       3.1216      0.00000
    364       3.1474      0.00000
    365       3.2094      0.00000
    366       3.3388      0.00000
    367       3.4057      0.00000
```

The mean potential at the atoms differs from the perfect cell's so that +0.038 eV is added to each, and the perfect cell's highest filled level, 0.230 eV, is taken away. The shares are from VASP's projections on the atoms.

| Spin | Band | Level (eV) | Filling | Atoms spanned | Largest shares |
|---|---|---|---|---|---|
| up | 361 | 0.00 | 1.00 | 20 | Se42 9%, Mn31 9%, Se49 8% |
| up | 362 | 0.40 | 0.00 | 5 | Mn25 30%, Se44 29%, Se50 11% |
| down | 361 | −0.03 | 1.00 | 12.4 | Se52 15%, Se51 15%, Mn38 13% |
| down | 362 | 0.10 | 0.00 | 15.5 | Mn26 15%, Se46 11%, Se47 9% |

The orbital that holds the hole, or part of it, spans 15.5 atoms and lies near the valence band's edge, so the hole has gone to the band. From this start the defect doesn't localise that carrier, so this isn't counted as a charge state of its own. The carrier is taken as free, which leaves out any weaker binding.

##### Charge 0

VASP printed this energy after each step of the relaxation, in eV, and then these last iterations.

```
   1 F= -.11598915E+04 E0= -.11598860E+04  d E =-.110932E-01  mag=    -0.1490
   1 F= -.11607725E+04 E0= -.11607677E+04  d E =-.116077E+04  mag=    -0.4414
   2 F= -.11609873E+04 E0= -.11609850E+04  d E =-.116099E+04  mag=    -0.8112
   3 F= -.11610701E+04 E0= -.11610701E+04  d E =-.116107E+04  mag=    -0.9989
   4 F= -.11611299E+04 E0= -.11611299E+04  d E =-.116113E+04  mag=    -1.0016
   5 F= -.11611678E+04 E0= -.11611678E+04  d E =-.116117E+04  mag=    -0.9957
   6 F= -.11611937E+04 E0= -.11611937E+04  d E =-.116119E+04  mag=    -0.9948
   7 F= -.11611984E+04 E0= -.11611984E+04  d E =-.116120E+04  mag=    -0.9979
   8 F= -.11611992E+04 E0= -.11611992E+04  d E =-.116120E+04  mag=    -1.0002
   9 F= -.11612013E+04 E0= -.11612013E+04  d E =-.116120E+04  mag=    -1.0002
  10 F= -.11612050E+04 E0= -.11612050E+04  d E =-.116121E+04  mag=    -0.9978
  11 F= -.11612079E+04 E0= -.11612079E+04  d E =-.116121E+04  mag=    -1.0020
  12 F= -.11612083E+04 E0= -.11612083E+04  d E =-.116121E+04  mag=    -1.0007
  13 F= -.11612096E+04 E0= -.11612096E+04  d E =-.116121E+04  mag=    -0.9995
  14 F= -.11612104E+04 E0= -.11612104E+04  d E =-.116121E+04  mag=    -0.9991
  15 F= -.11612120E+04 E0= -.11612120E+04  d E =-.116121E+04  mag=    -0.9994
  16 F= -.11612078E+04 E0= -.11612078E+04  d E =-.116121E+04  mag=    -1.0027
  17 F= -.11612114E+04 E0= -.11612114E+04  d E =-.116121E+04  mag=    -1.0012
  18 F= -.11612086E+04 E0= -.11612086E+04  d E =-.116121E+04  mag=    -0.9986
   1 F= -.11612087E+04 E0= -.11612087E+04  d E =-.149674E-17  mag=    -1.0000

       N       E                     dE             d eps       ncg     rms          rms(c)
DAV:   1    -0.116120870020E+04   -0.11612E+04   -0.12435E-03  1328   0.197E-01    0.483E-02
DAV:   2    -0.116120878610E+04   -0.85902E-04   -0.11491E-03  1272   0.664E-02    0.496E-02
DAV:   3    -0.116120877142E+04    0.14678E-04   -0.37495E-05   824   0.151E-02    0.412E-02
DAV:   4    -0.116120873951E+04    0.31909E-04   -0.21911E-05   816   0.163E-02
   1 F= -.11612087E+04 E0= -.11612087E+04  d E =-.149674E-17  mag=    -1.0000

  free  energy   TOTEN  =     -1161.20873951 eV
  energy  without entropy=    -1161.20873951  energy(sigma->0) =    -1161.20873951
```

It has 1 hole more than the nominal charges would give. It started from PET-MAD's structure, with the bonds round one or two ions bent to hold the extra charge, slightly shaken. In 20 steps F fell by 1.32 eV, E0 ended at −1161.2087 eV, and the largest force ended at 0.072 eV/Å. The cell's moment is −1.00 μB, against 0.00 without the defect. The relaxation and the second sampling of k took 81 min of wall time on 16 CPU cores.

Its atoms are K 1 to 20, Mn 21 to 40, Se 41 to 53 and Br 54 to 88. These are the relaxed atoms nearest to the defect, and any others that moved far, with the moments that VASP found in their spheres.

| Atom | From the defect (Å) | Offset x, y, z (Å) | Moved (Å) | Moment (μB) |
|---|---|---|---|---|
| Se44 (the defect's) | 0.00 | 0.00 0.00 0.00 | 0.32 | −0.19 |
| Mn25 | 2.50 | 1.95 −0.04 1.57 | 0.08 | 4.19 |
| Mn29 | 2.65 | −1.20 1.93 1.37 | 0.13 | 4.57 |
| Mn34 | 2.67 | −1.18 −1.96 1.37 | 0.18 | −4.56 |
| K15 | 3.36 | 1.77 2.05 −1.98 | 0.04 | −0.01 |
| K10 | 3.38 | 1.75 −2.10 −1.98 | 0.06 | 0.01 |
| Se50 | 3.54 | 1.12 2.05 2.66 | 0.04 | −0.06 |
| Se47 | 3.60 | 1.11 −2.13 2.69 | 0.06 | −0.05 |
| Br56 | 3.69 | 3.68 −0.05 −0.35 | 0.04 | 0.02 |
| Br60 | 3.78 | −2.44 −0.03 2.88 | 0.14 | 0.00 |
| Br62 | 3.79 | −3.17 2.04 −0.40 | 0.05 | 0.01 |
| Br71 | 3.79 | −3.14 −2.08 −0.39 | 0.06 | −0.02 |
| K1 | 3.81 | −2.47 −0.02 −2.90 | 0.03 | 0.00 |
| Br66 | 4.19 | −0.12 4.18 −0.28 | 0.02 | −0.03 |

VASP's levels round the last filled one were these, in eV.

```
 spin component 1
 k-point     1 :       0.2300    0.2700   -0.2500
  band No.  band energies     occupation
    356      -0.1747      1.00000
    357      -0.1087      1.00000
    358       0.0075      1.00000
    359       0.0886      1.00000
    360       0.1389      1.00000
    361       0.2190      1.00000
    362       0.6132      0.00000
    363       3.2045      0.00000
    364       3.3972      0.00000
    365       3.4706      0.00000
    366       3.5188      0.00000
    367       3.5666      0.00000
 spin component 2
 k-point     1 :       0.2300    0.2700   -0.2500
  band No.  band energies     occupation
    357      -0.1802      1.00000
    358      -0.1385      1.00000
    359      -0.0176      1.00000
    360       0.0789      1.00000
    361       0.1206      1.00000
    362       0.2321      1.00000
    363       3.1452      0.00000
    364       3.1731      0.00000
    365       3.2522      0.00000
    366       3.3787      0.00000
    367       3.4267      0.00000
    368       3.4430      0.00000
```

The mean potential at the atoms differs from the perfect cell's so that +0.013 eV is added to each, and the perfect cell's highest filled level, 0.230 eV, is taken away. The shares are from VASP's projections on the atoms.

| Spin | Band | Level (eV) | Filling | Atoms spanned | Largest shares |
|---|---|---|---|---|---|
| up | 361 | 0.00 | 1.00 | 19.3 | Se42 11%, Mn21 10%, Se48 8% |
| up | 362 | 0.40 | 0.00 | 5.1 | Mn25 30%, Se44 29%, Se50 11% |
| down | 362 | 0.02 | 1.00 | 18.5 | Mn26 12%, Se46 9%, Se52 7% |
| down | 363 | 2.93 | 0.00 | 2.4 | Mn25 62%, Mn29 16%, Mn31 5% |

E_defect − E_perfect = −1161.2087 − (−1161.6506) = 0.442 eV.

With the second sampling of k the same atoms gave this.

```
   1 F= -.11612447E+04 E0= -.11612447E+04  d E =-.219581E-17  mag=    -1.0000
```

There the difference is −1161.2447 − (−1161.6801) = 0.435 eV. The error bar is √(0.006² + 0.009²), which is rounded to 0.01 eV.

Against the pure elements, with E_F = 0, E_f = 0.442 − (−14.157) + (−13.062) = 1.54 ± 0.01 eV. It becomes 1.54 − (0.05) + (−1.01) = 0.48 eV when Br-rich and 1.54 − (−2.34) + (−2.20) = 1.67 eV when Br-poor.

##### Charge −1

VASP printed this energy after each step of the relaxation, in eV, and then these last iterations.

```
   1 F= -.11599714E+04 E0= -.11599714E+04  d E =-.290206E-23  mag=    -0.0000
   1 F= -.11605624E+04 E0= -.11605624E+04  d E =-.116056E+04  mag=    -0.0000
   2 F= -.11606642E+04 E0= -.11606642E+04  d E =-.116066E+04  mag=     0.0000
   3 F= -.11606978E+04 E0= -.11606978E+04  d E =-.116070E+04  mag=     0.0000
   4 F= -.11607161E+04 E0= -.11607161E+04  d E =-.116072E+04  mag=     0.0000
   5 F= -.11607264E+04 E0= -.11607264E+04  d E =-.116073E+04  mag=     0.0000
   6 F= -.11607305E+04 E0= -.11607305E+04  d E =-.116073E+04  mag=     0.0000
   7 F= -.11607308E+04 E0= -.11607308E+04  d E =-.116073E+04  mag=    -0.0000
   8 F= -.11607312E+04 E0= -.11607312E+04  d E =-.116073E+04  mag=     0.0000
   9 F= -.11607295E+04 E0= -.11607295E+04  d E =-.116073E+04  mag=     0.0000
  10 F= -.11607322E+04 E0= -.11607322E+04  d E =-.116073E+04  mag=     0.0000
  11 F= -.11607307E+04 E0= -.11607307E+04  d E =-.116073E+04  mag=    -0.0000
  12 F= -.11607335E+04 E0= -.11607335E+04  d E =-.116073E+04  mag=     0.0000
  13 F= -.11607334E+04 E0= -.11607334E+04  d E =-.116073E+04  mag=     0.0000
   1 F= -.11607352E+04 E0= -.11607352E+04  d E =-.731906E-21  mag=     0.0000

       N       E                     dE             d eps       ncg     rms          rms(c)
...
DAV:   5    -0.116073708124E+04   -0.35913E-02   -0.55972E-02  1632   0.522E-01    0.514E-01
DAV:   6    -0.116073711138E+04   -0.30143E-04   -0.26107E-03  1624   0.114E-01    0.426E-01
DAV:   7    -0.116073647065E+04    0.64073E-03   -0.40591E-04   968   0.105E-01    0.332E-01
DAV:   8    -0.116073548589E+04    0.98476E-03   -0.22839E-03  1552   0.194E-01    0.177E-01
DAV:   9    -0.116073522731E+04    0.25858E-03   -0.13687E-03  1400   0.930E-02    0.109E-01
DAV:  10    -0.116073519222E+04    0.35090E-04   -0.75371E-04  1240   0.489E-02
   1 F= -.11607352E+04 E0= -.11607352E+04  d E =-.731906E-21  mag=     0.0000

  free  energy   TOTEN  =     -1160.73519222 eV
  energy  without entropy=    -1160.73519222  energy(sigma->0) =    -1160.73519222
```

At this charge every ion could keep its nominal one. It started from the perfect crystal's positions, slightly shaken. In 15 steps F fell by 0.76 eV, E0 ended at −1160.7352 eV, and the largest force ended at 0.039 eV/Å. The cell's moment is 0.00 μB, against 0.00 without the defect. The relaxation and the second sampling of k took 55 min of wall time on 16 CPU cores.

Its atoms are K 1 to 20, Mn 21 to 40, Se 41 to 53 and Br 54 to 88. These are the relaxed atoms nearest to the defect, and any others that moved far, with the moments that VASP found in their spheres.

| Atom | From the defect (Å) | Offset x, y, z (Å) | Moved (Å) | Moment (μB) |
|---|---|---|---|---|
| Se44 (the defect's) | 0.00 | 0.00 0.00 0.00 | 0.05 | 0.02 |
| Mn34 | 2.58 | −0.97 −1.85 1.52 | 0.36 | −4.55 |
| Mn25 | 2.59 | 1.95 −0.04 1.71 | 0.31 | 4.47 |
| Mn29 | 2.60 | −0.99 1.86 1.53 | 0.29 | 4.56 |
| K15 | 3.27 | 1.93 2.05 −1.66 | 0.04 | −0.01 |
| K10 | 3.28 | 1.92 −2.09 −1.66 | 0.05 | 0.01 |
| K1 | 3.37 | −2.28 −0.02 −2.48 | 0.07 | 0.01 |
| Br62 | 3.76 | −3.11 2.12 −0.07 | 0.11 | 0.02 |
| Br71 | 3.77 | −3.10 −2.15 −0.06 | 0.10 | −0.01 |
| Se50 | 3.84 | 1.26 2.06 2.98 | 0.03 | 0.01 |
| Br56 | 3.87 | 3.87 −0.03 −0.03 | 0.04 | 0.02 |
| Se47 | 3.87 | 1.25 −2.11 3.00 | 0.04 | −0.01 |
| Br60 | 3.87 | −2.26 −0.01 3.15 | 0.10 | 0.00 |
| Br66 | 4.21 | 0.02 4.21 0.02 | 0.03 | −0.03 |

VASP's levels round the last filled one were these, in eV.

```
 spin component 1
 k-point     1 :       0.2300    0.2700   -0.2500
  band No.  band energies     occupation
    357      -0.1107      1.00000
    358       0.0119      1.00000
    359       0.0556      1.00000
    360       0.1366      1.00000
    361       0.1813      1.00000
    362       0.3853      1.00000
    363       3.2393      0.00000
    364       3.4089      0.00000
    365       3.4830      0.00000
    366       3.5532      0.00000
    367       3.5771      0.00000
    368       3.6677      0.00000
 spin component 2
 k-point     1 :       0.2300    0.2700   -0.2500
  band No.  band energies     occupation
    357      -0.1915      1.00000
    358      -0.1336      1.00000
    359      -0.0153      1.00000
    360       0.0456      1.00000
    361       0.0971      1.00000
    362       0.2741      1.00000
    363       3.2378      0.00000
    364       3.4342      0.00000
    365       3.4900      0.00000
    366       3.5538      0.00000
    367       3.5794      0.00000
    368       3.6512      0.00000
```

The mean potential at the atoms differs from the perfect cell's so that +0.002 eV is added to each, and the perfect cell's highest filled level, 0.230 eV, is taken away. The shares are from VASP's projections on the atoms.

| Spin | Band | Level (eV) | Filling | Atoms spanned | Largest shares |
|---|---|---|---|---|---|
| up | 362 | 0.16 | 1.00 | 7.6 | Se44 25%, Mn25 20%, Se50 14% |
| up | 363 | 3.01 | 0.00 | 8.7 | Mn24 29%, Mn36 9%, Mn34 7% |
| down | 362 | 0.05 | 1.00 | 14.1 | Mn26 16%, Se46 11%, Se47 9% |
| down | 363 | 3.01 | 0.00 | 9.9 | Mn39 26%, Mn21 9%, Mn29 8% |

VASP's potentials at the atoms were these, in eV.

```
       1 -15.9217       2 -16.0183       3 -15.9423       4 -16.0191       5 -15.9350
       6 -16.0834       7 -15.9834       8 -15.9240       9 -16.0234      10 -15.7634
      11 -16.1227      12 -16.0647      13 -15.9384      14 -16.0197      15 -15.7764
      16 -16.0901      17 -16.0245      18 -15.9692      19 -16.0368      20 -15.9442
      21 -79.3243      22 -78.9465      23 -78.8166      24 -79.6500      25 -78.7516
      26 -79.2717      27 -78.9716      28 -78.7887      29 -79.3184      30 -79.0800
      31 -79.2838      32 -78.9953      33 -78.7960      34 -79.3121      35 -79.1422
      36 -79.3382      37 -78.9685      38 -78.8228      39 -79.6437      40 -79.0956
      41 -60.6740      42 -60.4735      43 -60.8416      44 -60.3695      45 -60.6196
      46 -60.4681      47 -60.6830      48 -60.6284      49 -60.4815      50 -60.6680
      51 -60.6681      52 -60.4856      53 -60.8413      54 -69.2744      55 -69.1811
      56 -69.2226      57 -69.3619      58 -69.5072      59 -69.1523      60 -69.5314
      61 -69.0397      62 -69.1460      63 -69.2262      64 -69.3707      65 -69.3309
      66 -69.7680      67 -69.6911      68 -69.1112      69 -69.4130      70 -69.0583
      71 -69.1677      72 -69.2343      73 -69.4408      74 -69.3724      75 -69.7677
      76 -69.7107      77 -69.1310      78 -69.6502      79 -69.0968      80 -69.2871
      81 -69.2069      82 -69.4094      83 -69.3429      84 -69.7407      85 -69.7180
      86 -69.1760      87 -69.3670      88 -69.0774
```

The point-charge model gives +0.185 eV for the images. Beyond 6.26 Å the 57 far atoms' potentials differ from the model's by −0.006 V, with a scatter of 0.044 V. So E_corr = 0.185 − (−1)(−0.006) = +0.180 eV.

E_defect − E_perfect = −1160.7352 − (−1161.6506) = 0.915 eV.

With the second sampling of k the same atoms gave this.

```
   1 F= -.11607658E+04 E0= -.11607658E+04  d E =-.714212E-14  mag=    -0.0000
```

There the difference is −1160.7658 − (−1161.6801) = 0.914 eV. The error bar is √(0.001² + 0.044² + 0.004²), which is rounded to 0.05 eV.

Against the pure elements, with E_F = 0, E_f = 0.915 + (0.180) − (−14.157) + (−13.062) + (−1)(0.223) = 1.97 ± 0.05 eV. It becomes 1.97 − (0.05) + (−1.01) = 0.91 eV when Br-rich and 1.97 − (−2.34) + (−2.20) = 2.10 eV when Br-poor.

##### Its transition levels

Its lowest states cross where E_F = (1.97 − (1.54))/1 = 0.43 eV, from 0 to −1.

#### The Br vacancy, on site Br3

##### Charge +1, from Br9

VASP printed this energy after each step of the relaxation, in eV, and then these last iterations.

```
   1 F= -.11470185E+04 E0= -.11470185E+04  d E =-.967343E-16  mag=    -0.0000
   1 F= -.11474341E+04 E0= -.11474341E+04  d E =-.114743E+04  mag=    -0.0000
   2 F= -.11477100E+04 E0= -.11477100E+04  d E =-.114771E+04  mag=    -0.0000
   3 F= -.11478727E+04 E0= -.11478727E+04  d E =-.114787E+04  mag=    -0.0000
   4 F= -.11479274E+04 E0= -.11479274E+04  d E =-.114793E+04  mag=    -0.0000
   5 F= -.11479440E+04 E0= -.11479440E+04  d E =-.114794E+04  mag=    -0.0000
   6 F= -.11479636E+04 E0= -.11479636E+04  d E =-.114796E+04  mag=    -0.0000
   7 F= -.11479646E+04 E0= -.11479646E+04  d E =-.114796E+04  mag=     0.0000
   8 F= -.11479634E+04 E0= -.11479634E+04  d E =-.114796E+04  mag=     0.0000
   9 F= -.11479677E+04 E0= -.11479677E+04  d E =-.114797E+04  mag=     0.0000
  10 F= -.11479653E+04 E0= -.11479653E+04  d E =-.114797E+04  mag=     0.0000
  11 F= -.11479704E+04 E0= -.11479704E+04  d E =-.114797E+04  mag=     0.0000
  12 F= -.11479692E+04 E0= -.11479692E+04  d E =-.114797E+04  mag=     0.0000
  13 F= -.11479709E+04 E0= -.11479709E+04  d E =-.114797E+04  mag=     0.0000
  14 F= -.11479666E+04 E0= -.11479666E+04  d E =-.114797E+04  mag=     0.0000
  15 F= -.11479712E+04 E0= -.11479712E+04  d E =-.114797E+04  mag=     0.0000
  16 F= -.11479698E+04 E0= -.11479698E+04  d E =-.114797E+04  mag=     0.0000
   1 F= -.11479721E+04 E0= -.11479721E+04  d E =-.182191E-11  mag=    -0.0000

       N       E                     dE             d eps       ncg     rms          rms(c)
...
DAV:   5    -0.114797505130E+04   -0.35570E-02   -0.91917E-02  1648   0.664E-01    0.590E-01
DAV:   6    -0.114797499012E+04    0.61182E-04   -0.46396E-03  1640   0.147E-01    0.491E-01
DAV:   7    -0.114797404708E+04    0.94304E-03   -0.50909E-04  1000   0.887E-02    0.395E-01
DAV:   8    -0.114797241784E+04    0.16292E-02   -0.33704E-03  1552   0.199E-01    0.188E-01
DAV:   9    -0.114797210572E+04    0.31212E-03   -0.15889E-03  1464   0.909E-02    0.122E-01
DAV:  10    -0.114797207253E+04    0.33187E-04   -0.55288E-04  1080   0.453E-02
   1 F= -.11479721E+04 E0= -.11479721E+04  d E =-.182191E-11  mag=    -0.0000

  free  energy   TOTEN  =     -1147.97207253 eV
  energy  without entropy=    -1147.97207253  energy(sigma->0) =    -1147.97207253
```

At this charge every ion could keep its nominal one. It started from the perfect crystal's positions, slightly shaken. In 18 steps F fell by 0.95 eV, E0 ended at −1147.9721 eV, and the largest force ended at 0.051 eV/Å. The cell's moment is 0.00 μB, against 0.00 without the defect. The relaxation and the second sampling of k took 53 min of wall time on 16 CPU cores.

Its atoms are K 1 to 20, Mn 21 to 40, Se 41 to 52 and Br 53 to 87. These are the relaxed atoms nearest to the defect, and any others that moved far, with the moments that VASP found in their spheres.

| Atom | From the defect (Å) | Offset x, y, z (Å) | Moved (Å) | Moment (μB) |
|---|---|---|---|---|
| K10 | 3.20 | −1.29 −2.10 2.04 | 0.07 | 0.01 |
| K15 | 3.20 | −1.29 2.10 2.04 | 0.07 | −0.01 |
| Br54 | 3.23 | −0.79 0.00 −3.13 | 0.40 | −0.03 |
| Mn22 | 3.46 | −2.94 −0.03 −1.81 | 0.88 | −4.45 |
| K8 | 3.48 | 1.53 −2.18 −2.24 | 0.14 | 0.00 |
| K13 | 3.49 | 1.53 2.20 −2.23 | 0.15 | 0.00 |
| Br59 | 3.53 | 3.46 0.01 −0.66 | 0.18 | 0.02 |
| Br55 | 3.59 | 0.66 −0.01 3.53 | 0.14 | 0.02 |
| Se44 | 4.04 | −3.42 2.08 −0.52 | 0.06 | −0.03 |
| Se47 | 4.05 | −3.41 −2.12 −0.52 | 0.05 | 0.01 |
| Br69 | 4.09 | −0.03 −4.09 −0.03 | 0.11 | 0.03 |
| Br87 | 4.11 | −0.05 4.11 −0.03 | 0.11 | 0.03 |
| Br57 | 4.90 | −3.13 0.00 3.77 | 0.01 | 0.02 |
| Mn27 | 4.96 | −2.28 4.18 −1.41 | 0.10 | 4.51 |

These pairs are much closer than any of their kind in the perfect crystal: Mn–Mn at 3.23 Å.

VASP's levels round the last filled one were these, in eV.

```
 spin component 1
 k-point     1 :       0.2300    0.2700   -0.2500
  band No.  band energies     occupation
    353      -0.2923      1.00000
    354      -0.2576      1.00000
    355      -0.1541      1.00000
    356      -0.1080      1.00000
    357      -0.0121      1.00000
    358       0.1216      1.00000
    359       3.1323      0.00000
    360       3.3207      0.00000
    361       3.3832      0.00000
    362       3.4123      0.00000
    363       3.4286      0.00000
    364       3.5058      0.00000
 spin component 2
 k-point     1 :       0.2300    0.2700   -0.2500
  band No.  band energies     occupation
    353      -0.2525      1.00000
    354      -0.2305      1.00000
    355      -0.1177      1.00000
    356       0.0290      1.00000
    357       0.0756      1.00000
    358       0.1539      1.00000
    359       3.1336      0.00000
    360       3.3546      0.00000
    361       3.3751      0.00000
    362       3.4189      0.00000
    363       3.4853      0.00000
    364       3.5212      0.00000
```

The mean potential at the atoms differs from the perfect cell's so that +0.065 eV is added to each, and the perfect cell's highest filled level, 0.230 eV, is taken away. The shares are from VASP's projections on the atoms.

| Spin | Band | Level (eV) | Filling | Atoms spanned | Largest shares |
|---|---|---|---|---|---|
| up | 358 | −0.04 | 1.00 | 8.4 | Se48 20%, Mn31 17%, Se41 16% |
| up | 359 | 2.97 | 0.00 | 11 | Mn34 20%, Mn24 17%, Mn26 7% |
| down | 358 | −0.01 | 1.00 | 12.5 | Se50 15%, Se51 14%, Mn38 13% |
| down | 359 | 2.97 | 0.00 | 9.7 | Mn29 22%, Mn39 18%, Mn21 9% |

VASP's potentials at the atoms were these, in eV.

```
       1 -16.0367       2 -16.0265       3 -15.8400       4 -15.9595       5 -15.8469
       6 -16.0558       7 -16.0814       8 -15.9831       9 -16.2069      10 -16.1919
      11 -16.0328      12 -16.0422      13 -15.9556      14 -16.1862      15 -16.2006
      16 -15.9840      17 -16.0237      18 -15.8165      19 -15.9604      20 -15.8424
      21 -79.5038      22 -79.0322      23 -78.8608      24 -79.6820      25 -79.2267
      26 -79.3930      27 -78.9744      28 -78.9707      29 -79.7053      30 -79.1569
      31 -79.3407      32 -78.9069      33 -78.9235      34 -79.7068      35 -79.1239
      36 -79.3446      37 -78.9650      38 -78.7637      39 -79.6768      40 -79.1326
      41 -60.6106      42 -60.9286      43 -60.8514      44 -60.6999      45 -60.5506
      46 -60.8862      47 -60.7149      48 -60.4563      49 -60.8753      50 -60.5757
      51 -60.5232      52 -60.8362      53 -69.2652      54 -69.4521      55 -69.5659
      56 -69.3739      57 -69.8477      58 -69.7608      59 -69.2298      60 -69.7033
      61 -69.3019      62 -69.1541      63 -69.4228      64 -69.4616      65 -69.8113
      66 -69.7912      67 -69.1903      68 -69.6486      69 -69.0390      70 -69.2762
      71 -69.1111      72 -69.3749      73 -69.4033      74 -69.7821      75 -69.7899
      76 -69.1115      77 -69.6427      78 -68.9829      79 -69.2611      80 -69.1747
      81 -69.3760      82 -69.3607      83 -69.7879      84 -69.7152      85 -69.0779
      86 -69.6344      87 -69.0320
```

The point-charge model gives +0.185 eV for the images. Beyond 6.26 Å the 52 far atoms' potentials differ from the model's by +0.088 V, with a scatter of 0.055 V. So E_corr = 0.185 − (+1)(0.088) = +0.097 eV.

E_defect − E_perfect = −1147.9721 − (−1161.6506) = 13.679 eV.

With the second sampling of k the same atoms gave this.

```
   1 F= -.11479989E+04 E0= -.11479989E+04  d E =-.563575E-29  mag=     0.0000
```

There the difference is −1147.9989 − (−1161.6801) = 13.681 eV. The error bar is √(0.003² + 0.055² + 0.006²), which is rounded to 0.06 eV.

Against the pure elements, with E_F = 0, E_f = 13.679 + (0.097) + (−13.062) + (+1)(0.223) = 0.94 ± 0.06 eV. It becomes 0.94 + (−1.01) = −0.07 eV when Br-rich and 0.94 + (−2.20) = −1.26 eV when Br-poor.

##### Charge +1, another start

VASP printed this energy after each step of the relaxation, in eV, and then these last iterations.

```
   1 F= -.11464770E+04 E0= -.11464770E+04  d E =-.388004E-13  mag=     0.0000
   1 F= -.11469005E+04 E0= -.11469005E+04  d E =-.114690E+04  mag=    -0.0000
   2 F= -.11470720E+04 E0= -.11470720E+04  d E =-.114707E+04  mag=    -0.0000
   3 F= -.11471169E+04 E0= -.11471169E+04  d E =-.114712E+04  mag=    -0.0000
   4 F= -.11471428E+04 E0= -.11471428E+04  d E =-.114714E+04  mag=    -0.0000
   5 F= -.11471184E+04 E0= -.11471184E+04  d E =-.114712E+04  mag=    -0.0000
   6 F= -.11471565E+04 E0= -.11471565E+04  d E =-.114716E+04  mag=    -0.0000
   7 F= -.11471569E+04 E0= -.11471569E+04  d E =-.114716E+04  mag=    -0.0000
   8 F= -.11471614E+04 E0= -.11471614E+04  d E =-.114716E+04  mag=     0.0000
   9 F= -.11471627E+04 E0= -.11471627E+04  d E =-.114716E+04  mag=    -0.0000
  10 F= -.11471658E+04 E0= -.11471658E+04  d E =-.114717E+04  mag=    -0.0000
  11 F= -.11471619E+04 E0= -.11471619E+04  d E =-.114716E+04  mag=    -0.0000
  12 F= -.11471666E+04 E0= -.11471666E+04  d E =-.114717E+04  mag=    -0.0000
  13 F= -.11471591E+04 E0= -.11471591E+04  d E =-.114716E+04  mag=    -0.0000
  14 F= -.11471677E+04 E0= -.11471677E+04  d E =-.114717E+04  mag=    -0.0000
  15 F= -.11471652E+04 E0= -.11471652E+04  d E =-.114717E+04  mag=    -0.0000
  16 F= -.11471678E+04 E0= -.11471678E+04  d E =-.114717E+04  mag=    -0.0000
   1 F= -.11471652E+04 E0= -.11471652E+04  d E =-.573509E-51  mag=    -0.0000

       N       E                     dE             d eps       ncg     rms          rms(c)
...
DAV:   5    -0.114716910148E+04   -0.94155E-02   -0.32966E-01  1656   0.130E+00    0.127E+00
DAV:   6    -0.114716964428E+04   -0.54280E-03   -0.18109E-02  1640   0.322E-01    0.919E-01
DAV:   7    -0.114716752264E+04    0.21216E-02   -0.38959E-03  1600   0.234E-01    0.556E-01
DAV:   8    -0.114716538469E+04    0.21380E-02   -0.54054E-03  1744   0.291E-01    0.190E-01
DAV:   9    -0.114716514324E+04    0.24145E-03   -0.31653E-03  1600   0.131E-01    0.143E-01
DAV:  10    -0.114716515060E+04   -0.73559E-05   -0.58592E-04  1168   0.402E-02
   1 F= -.11471652E+04 E0= -.11471652E+04  d E =-.573509E-51  mag=    -0.0000

  free  energy   TOTEN  =     -1147.16515060 eV
  energy  without entropy=    -1147.16515060  energy(sigma->0) =    -1147.16515060
```

At this charge every ion could keep its nominal one. It started from the perfect crystal's positions, slightly shaken. In 18 steps F fell by 0.69 eV, E0 ended at −1147.1652 eV, and the largest force ended at 0.050 eV/Å. The cell's moment is 0.00 μB, against 0.00 without the defect. The relaxation and the second sampling of k took 49 min of wall time on 16 CPU cores.

Its atoms are K 1 to 20, Mn 21 to 40, Se 41 to 52 and Br 53 to 87. These are the relaxed atoms nearest to the defect, and any others that moved far, with the moments that VASP found in their spheres.

| Atom | From the defect (Å) | Offset x, y, z (Å) | Moved (Å) | Moment (μB) |
|---|---|---|---|---|
| Mn25 | 3.16 | −1.99 −0.04 2.46 | 0.63 | 4.49 |
| Br57 | 3.22 | 0.52 −0.02 3.18 | 0.49 | 0.03 |
| K12 | 3.34 | 2.07 2.19 1.45 | 0.12 | 0.00 |
| K7 | 3.34 | 2.09 −2.20 1.40 | 0.16 | 0.00 |
| K10 | 3.40 | −1.97 −2.19 −1.69 | 0.14 | 0.01 |
| K15 | 3.43 | −2.02 2.20 −1.69 | 0.17 | −0.01 |
| Br56 | 3.44 | −3.43 −0.01 0.20 | 0.38 | 0.03 |
| Br60 | 3.51 | −0.62 0.01 −3.46 | 0.23 | −0.03 |
| Br53 | 3.91 | 3.91 0.01 −0.02 | 0.09 | −0.01 |
| Br81 | 4.10 | −0.03 4.10 −0.01 | 0.10 | −0.02 |
| Br63 | 4.12 | −0.01 −4.12 0.00 | 0.07 | −0.02 |
| Se49 | 4.70 | −2.67 2.25 3.15 | 0.24 | 0.01 |
| Se46 | 4.77 | −2.72 −2.28 3.19 | 0.32 | −0.01 |
| Mn30 | 4.94 | −1.61 −4.22 1.99 | 0.07 | −4.50 |

VASP's levels round the last filled one were these, in eV.

```
 spin component 1
 k-point     1 :       0.2300    0.2700   -0.2500
  band No.  band energies     occupation
    353      -0.1800      1.00000
    354      -0.1697      1.00000
    355      -0.0626      1.00000
    356       0.0657      1.00000
    357       0.1187      1.00000
    358       0.1997      1.00000
    359       3.0528      0.00000
    360       3.2728      0.00000
    361       3.3136      0.00000
    362       3.3389      0.00000
    363       3.4155      0.00000
    364       3.4324      0.00000
 spin component 2
 k-point     1 :       0.2300    0.2700   -0.2500
  band No.  band energies     occupation
    353      -0.1917      1.00000
    354      -0.1688      1.00000
    355      -0.0646      1.00000
    356       0.0704      1.00000
    357       0.0868      1.00000
    358       0.2039      1.00000
    359       3.0452      0.00000
    360       3.1474      0.00000
    361       3.1798      0.00000
    362       3.3588      0.00000
    363       3.3798      0.00000
    364       3.3954      0.00000
```

The mean potential at the atoms differs from the perfect cell's so that +0.060 eV is added to each, and the perfect cell's highest filled level, 0.230 eV, is taken away. The shares are from VASP's projections on the atoms.

| Spin | Band | Level (eV) | Filling | Atoms spanned | Largest shares |
|---|---|---|---|---|---|
| up | 358 | 0.03 | 1.00 | 11.2 | Se42 18%, Mn21 14%, Se47 13% |
| up | 359 | 2.88 | 0.00 | 7.6 | Mn34 27%, Mn24 21%, Mn29 7% |
| down | 358 | 0.03 | 1.00 | 10.7 | Se51 17%, Se50 16%, Mn38 13% |
| down | 359 | 2.88 | 0.00 | 6.6 | Mn29 34%, Mn39 15%, Mn25 7% |

VASP's potentials at the atoms were these, in eV.

```
       1 -16.0203       2 -16.1697       3 -15.7080       4 -16.0482       5 -15.8755
       6 -16.0487       7 -16.2776       8 -15.8338       9 -16.0082      10 -15.9922
      11 -15.9873      12 -16.2636      13 -15.8636      14 -15.9689      15 -16.0302
      16 -15.9812      17 -16.1413      18 -15.7058      19 -15.9262      20 -15.8933
      21 -79.2735      22 -78.9688      23 -78.7820      24 -79.7800      25 -79.5092
      26 -79.4011      27 -78.8769      28 -78.7662      29 -79.8509      30 -79.2198
      31 -79.4052      32 -78.8377      33 -78.7144      34 -79.8133      35 -79.1496
      36 -79.2951      37 -78.8608      38 -78.7572      39 -79.7282      40 -79.2421
      41 -60.5472      42 -60.4010      43 -60.8581      44 -60.6016      45 -60.5002
      46 -61.0226      47 -60.5777      48 -60.5162      49 -61.0310      50 -60.5392
      51 -60.4088      52 -60.8722      53 -69.4257      54 -69.2147      55 -69.4383
      56 -70.0004      57 -69.9353      58 -69.1012      59 -69.7779      60 -69.1447
      61 -69.4900      62 -69.0630      63 -69.5725      64 -69.4347      65 -69.9116
      66 -69.7748      67 -69.0100      68 -69.7854      69 -68.9391      70 -69.4219
      71 -69.0407      72 -69.4514      73 -69.3335      74 -69.8764      75 -69.7156
      76 -69.0037      77 -69.7533      78 -68.9569      79 -69.3125      80 -69.0698
      81 -69.5914      82 -69.4417      83 -69.8869      84 -69.7729      85 -69.0142
      86 -69.7448      87 -68.9725
```

The point-charge model gives +0.185 eV for the images. Beyond 6.26 Å the 49 far atoms' potentials differ from the model's by +0.082 V, with a scatter of 0.052 V. So E_corr = 0.185 − (+1)(0.082) = +0.104 eV.

E_defect − E_perfect = −1147.1652 − (−1161.6506) = 14.485 eV.

With the second sampling of k the same atoms gave this.

```
   1 F= -.11471904E+04 E0= -.11471904E+04  d E =-.527391E-61  mag=     0.0000
```

There the difference is −1147.1904 − (−1161.6801) = 14.490 eV. The error bar is √(0.004² + 0.052² + 0.005²), which is rounded to 0.05 eV.

Against the pure elements, with E_F = 0, E_f = 14.485 + (0.104) + (−13.062) + (+1)(0.223) = 1.75 ± 0.05 eV. It becomes 1.75 + (−1.01) = 0.74 eV when Br-rich and 1.75 + (−2.20) = −0.45 eV when Br-poor. The first start shown for this charge has a formation energy lower by 0.813 eV, and that one counts.

Another start, from the atoms of charge 0, ended at nearly the same energy, in 61 min of wall time on 16 CPU cores.

```
1 F= -.11471576E+04 E0= -.11471576E+04  d E =-.248100E-43  mag=    -0.0000
```

##### Charge 0

VASP printed this energy after each step of the relaxation, in eV, and then these last iterations.

```
   1 F= -.11413167E+04 E0= -.11413167E+04  d E =-.802643E-06  mag=     1.0982
   1 F= -.11438634E+04 E0= -.11438634E+04  d E =-.114386E+04  mag=     0.9866
   2 F= -.11440573E+04 E0= -.11440573E+04  d E =-.114406E+04  mag=     0.9985
   3 F= -.11441249E+04 E0= -.11441249E+04  d E =-.114412E+04  mag=     1.0028
   4 F= -.11441513E+04 E0= -.11441513E+04  d E =-.114415E+04  mag=     1.0033
   5 F= -.11441637E+04 E0= -.11441637E+04  d E =-.114416E+04  mag=     1.0007
   6 F= -.11441604E+04 E0= -.11441604E+04  d E =-.114416E+04  mag=     1.0006
   7 F= -.11441780E+04 E0= -.11441780E+04  d E =-.114418E+04  mag=     1.0006
   8 F= -.11441645E+04 E0= -.11441645E+04  d E =-.114416E+04  mag=     0.9990
   9 F= -.11441865E+04 E0= -.11441865E+04  d E =-.114419E+04  mag=     0.9998
  10 F= -.11441863E+04 E0= -.11441863E+04  d E =-.114419E+04  mag=     1.0012
  11 F= -.11441907E+04 E0= -.11441907E+04  d E =-.114419E+04  mag=     1.0003
  12 F= -.11441866E+04 E0= -.11441866E+04  d E =-.114419E+04  mag=     1.0004
  13 F= -.11441948E+04 E0= -.11441948E+04  d E =-.114419E+04  mag=     0.9990
  14 F= -.11441933E+04 E0= -.11441933E+04  d E =-.114419E+04  mag=     1.0000
  15 F= -.11441992E+04 E0= -.11441992E+04  d E =-.114420E+04  mag=     1.0001
  16 F= -.11441989E+04 E0= -.11441989E+04  d E =-.114420E+04  mag=     0.9998
  17 F= -.11441998E+04 E0= -.11441998E+04  d E =-.114420E+04  mag=     1.0002
  18 F= -.11441970E+04 E0= -.11441970E+04  d E =-.114420E+04  mag=     1.0000
  19 F= -.11442004E+04 E0= -.11442004E+04  d E =-.114420E+04  mag=     1.0003
  20 F= -.11441985E+04 E0= -.11441985E+04  d E =-.114420E+04  mag=     1.0001
   1 F= -.11442019E+04 E0= -.11442019E+04  d E =-.199352E-40  mag=     1.0000
   1 F= -.11441932E+04 E0= -.11441932E+04  d E =-.126609E-44  mag=     1.0000

       N       E                     dE             d eps       ncg     rms          rms(c)
...
DAV:  10    -0.114419838439E+04   -0.55476E-03   -0.16467E-02  1472   0.196E-01    0.336E-01
DAV:  11    -0.114419717592E+04    0.12085E-02   -0.81285E-04  1168   0.115E-01    0.257E-01
DAV:  12    -0.114419310984E+04    0.40661E-02   -0.88207E-03  1728   0.454E-01    0.214E-01
DAV:  13    -0.114419308229E+04    0.27548E-04   -0.10952E-02  1616   0.203E-01    0.136E-01
DAV:  14    -0.114419333760E+04   -0.25531E-03   -0.28682E-03  1440   0.828E-02    0.111E-01
DAV:  15    -0.114419321036E+04    0.12724E-03   -0.21224E-04   864   0.666E-02
   1 F= -.11441932E+04 E0= -.11441932E+04  d E =-.126609E-44  mag=     1.0000

  free  energy   TOTEN  =     -1144.19321036 eV
  energy  without entropy=    -1144.19321036  energy(sigma->0) =    -1144.19321036
```

It has 1 electron more than the nominal charges would give. It started from PET-MAD's structure, with the bonds round one or two ions bent to hold the extra charge, slightly shaken. In 23 steps F fell by 2.88 eV, E0 ended at −1144.1932 eV, and the largest force ended at 0.100 eV/Å. The cell's moment is 1.00 μB, against 0.00 without the defect. The relaxation and the second sampling of k took 111 min of wall time on 16 CPU cores.

Its atoms are K 1 to 20, Mn 21 to 40, Se 41 to 52 and Br 53 to 87. These are the relaxed atoms nearest to the defect, and any others that moved far, with the moments that VASP found in their spheres.

| Atom | From the defect (Å) | Offset x, y, z (Å) | Moved (Å) | Moment (μB) |
|---|---|---|---|---|
| Br57 | 3.11 | 1.28 −0.01 2.84 | 1.12 | 0.05 |
| K10 | 3.30 | −1.93 −2.16 −1.58 | 0.10 | 0.01 |
| K15 | 3.34 | −2.01 2.18 −1.56 | 0.14 | 0.00 |
| K12 | 3.45 | 2.14 2.39 1.27 | 0.39 | 0.00 |
| K7 | 3.50 | 2.21 −2.39 1.28 | 0.44 | 0.01 |
| Br60 | 3.50 | −0.68 0.02 −3.43 | 0.24 | −0.03 |
| Mn25 | 3.65 | −1.18 −0.01 3.45 | 1.59 | 4.58 |
| Br56 | 3.67 | −3.67 −0.04 0.09 | 0.16 | 0.04 |
| Br53 | 3.95 | 3.95 0.02 −0.05 | 0.07 | −0.01 |
| Br63 | 4.24 | 0.03 −4.24 −0.05 | 0.09 | −0.02 |
| Br81 | 4.26 | −0.02 4.26 −0.02 | 0.07 | −0.02 |
| Se49 | 4.38 | −2.42 2.13 2.96 | 0.18 | 0.02 |
| Se46 | 4.43 | −2.45 −2.13 3.02 | 0.15 | 0.02 |
| Mn30 | 4.92 | −1.49 −4.23 2.02 | 0.20 | −4.49 |
| Mn31 | 5.88 | −1.29 2.06 5.35 | 0.36 | −4.38 |
| Mn26 | 5.89 | −1.25 −2.05 5.38 | 0.35 | −4.38 |
| Br55 | 6.90 | −2.64 0.00 6.37 | 0.40 | 0.01 |

On the way, 2 of the magnetic ions' moments turned over, so this energy also has that change of spin order in it.

These pairs are much closer than any of their kind in the perfect crystal: Mn–Mn at 2.81 Å and Mn–Mn at 2.81 Å.

VASP's levels round the last filled one were these, in eV.

```
 spin component 1
 k-point     1 :       0.2300    0.2700   -0.2500
  band No.  band energies     occupation
    354      -0.2631      1.00000
    355      -0.1797      1.00000
    356      -0.1161      1.00000
    357       0.0106      1.00000
    358       0.1456      1.00000
    359       1.8947      1.00000
    360       3.2130      0.00000
    361       3.3521      0.00000
    362       3.4533      0.00000
    363       3.4816      0.00000
    364       3.5077      0.00000
    365       3.5624      0.00000
 spin component 2
 k-point     1 :       0.2300    0.2700   -0.2500
  band No.  band energies     occupation
    353      -0.2227      1.00000
    354      -0.1107      1.00000
    355      -0.0773      1.00000
    356       0.0247      1.00000
    357       0.0405      1.00000
    358       0.1550      1.00000
    359       3.0154      0.00000
    360       3.0314      0.00000
    361       3.1599      0.00000
    362       3.3703      0.00000
    363       3.4341      0.00000
    364       3.4687      0.00000
```

The mean potential at the atoms differs from the perfect cell's so that +0.058 eV is added to each, and the perfect cell's highest filled level, 0.230 eV, is taken away. The shares are from VASP's projections on the atoms.

| Spin | Band | Level (eV) | Filling | Atoms spanned | Largest shares |
|---|---|---|---|---|---|
| up | 359 | 1.72 | 1.00 | 6.6 | Mn25 22%, Mn31 22%, Mn26 21% |
| up | 360 | 3.04 | 0.00 | 4.1 | Mn24 48%, Mn29 6%, Mn39 5% |
| down | 358 | −0.02 | 1.00 | 9.4 | Se51 19%, Se50 16%, Mn36 15% |
| down | 359 | 2.84 | 0.00 | 4.3 | Mn25 43%, Mn34 14%, Mn29 13% |

E_defect − E_perfect = −1144.1932 − (−1161.6506) = 17.457 eV.

With the second sampling of k the same atoms gave this.

```
   1 F= -.11442185E+04 E0= -.11442185E+04  d E =-.261668E-18  mag=     1.0001
```

There the difference is −1144.2185 − (−1161.6801) = 17.462 eV. The error bar is √(0.004² + 0.015²), which is rounded to 0.02 eV.

Against the pure elements, with E_F = 0, E_f = 17.457 + (−13.062) = 4.40 ± 0.02 eV. It becomes 4.40 + (−1.01) = 3.39 eV when Br-rich and 4.40 + (−2.20) = 2.20 eV when Br-poor.

##### Charge 0, another start, from the atoms of charge +1

VASP printed this energy after each step of the relaxation, in eV, and then these last iterations.

```
   1 F= -.11448096E+04 E0= -.11448096E+04  d E =-.159110E-04  mag=     0.9996
   1 F= -.11448460E+04 E0= -.11448460E+04  d E =-.114485E+04  mag=     1.0000
   2 F= -.11448530E+04 E0= -.11448530E+04  d E =-.114485E+04  mag=     1.0000
   3 F= -.11448547E+04 E0= -.11448547E+04  d E =-.114485E+04  mag=     1.0000
   4 F= -.11448462E+04 E0= -.11448462E+04  d E =-.114485E+04  mag=     1.0000
   5 F= -.11448551E+04 E0= -.11448551E+04  d E =-.114486E+04  mag=     1.0000
   6 F= -.11448510E+04 E0= -.11448510E+04  d E =-.114485E+04  mag=     1.0000
   7 F= -.11448593E+04 E0= -.11448593E+04  d E =-.114486E+04  mag=     1.0000
   8 F= -.11448595E+04 E0= -.11448595E+04  d E =-.114486E+04  mag=     1.0000
   9 F= -.11448606E+04 E0= -.11448606E+04  d E =-.114486E+04  mag=     1.0000
  10 F= -.11448501E+04 E0= -.11448501E+04  d E =-.114485E+04  mag=     1.0000
  11 F= -.11448595E+04 E0= -.11448595E+04  d E =-.114486E+04  mag=     1.0000
  12 F= -.11448558E+04 E0= -.11448558E+04  d E =-.114486E+04  mag=     1.0000
   1 F= -.11448558E+04 E0= -.11448558E+04  d E =-.475376E-09  mag=     1.0000

       N       E                     dE             d eps       ncg     rms          rms(c)
DAV:   1    -0.114485583292E+04   -0.11449E+04   -0.40316E-04   944   0.938E-02    0.411E-02
DAV:   2    -0.114485585066E+04   -0.17740E-04   -0.31509E-04   824   0.467E-02    0.361E-02
DAV:   3    -0.114485584429E+04    0.63786E-05   -0.48614E-05   816   0.132E-02    0.238E-02
DAV:   4    -0.114485583826E+04    0.60208E-05   -0.70065E-06   808   0.919E-03
   1 F= -.11448558E+04 E0= -.11448558E+04  d E =-.475376E-09  mag=     1.0000

  free  energy   TOTEN  =     -1144.85583826 eV
  energy  without entropy=    -1144.85583826  energy(sigma->0) =    -1144.85583826
```

It started from an earlier relaxed structure of charge +1, whose atoms had ended in other places. In 14 steps F fell by 0.05 eV, E0 ended at −1144.8558 eV, and the largest force ended at 0.079 eV/Å. The cell's moment is 1.00 μB, against 0.00 without the defect. The relaxation and the second sampling of k took 54 min of wall time on 16 CPU cores.

Its atoms are K 1 to 20, Mn 21 to 40, Se 41 to 52 and Br 53 to 87. These are the relaxed atoms nearest to the defect, and any others that moved far, with the moments that VASP found in their spheres.

| Atom | From the defect (Å) | Offset x, y, z (Å) | Moved (Å) | Moment (μB) |
|---|---|---|---|---|
| Br54 | 3.20 | −0.78 0.00 −3.11 | 0.43 | −0.02 |
| K10 | 3.21 | −1.29 −2.11 2.04 | 0.08 | 0.01 |
| K15 | 3.24 | −1.31 2.11 2.07 | 0.10 | −0.01 |
| Mn22 | 3.45 | −2.95 −0.01 −1.79 | 0.88 | −4.42 |
| K8 | 3.49 | 1.54 −2.18 −2.25 | 0.16 | 0.01 |
| K13 | 3.51 | 1.55 2.20 −2.25 | 0.17 | 0.00 |
| Br59 | 3.54 | 3.48 0.01 −0.66 | 0.16 | 0.02 |
| Br55 | 3.60 | 0.64 −0.01 3.54 | 0.13 | 0.02 |
| Se44 | 4.04 | −3.41 2.10 −0.49 | 0.08 | −0.02 |
| Se47 | 4.04 | −3.41 −2.11 −0.50 | 0.06 | 0.01 |
| Br87 | 4.10 | −0.05 4.10 −0.03 | 0.11 | 0.03 |
| Br69 | 4.10 | −0.05 −4.10 −0.05 | 0.12 | 0.03 |
| Br57 | 4.91 | −3.15 −0.02 3.77 | 0.03 | 0.02 |
| Mn27 | 4.96 | −2.27 4.17 −1.42 | 0.10 | 4.51 |

These pairs are much closer than any of their kind in the perfect crystal: Mn–Mn at 3.23 Å.

VASP's levels round the last filled one were these, in eV.

```
 spin component 1
 k-point     1 :       0.2300    0.2700   -0.2500
  band No.  band energies     occupation
    354      -0.2649      1.00000
    355      -0.1638      1.00000
    356      -0.1311      1.00000
    357      -0.0453      1.00000
    358       0.0922      1.00000
    359       3.0808      1.00000
    360       3.3162      0.00000
    361       3.4407      0.00000
    362       3.5342      0.00000
    363       3.5505      0.00000
    364       3.6054      0.00000
    365       3.6124      0.00000
 spin component 2
 k-point     1 :       0.2300    0.2700   -0.2500
  band No.  band energies     occupation
    353      -0.2294      1.00000
    354      -0.2116      1.00000
    355      -0.0873      1.00000
    356       0.0490      1.00000
    357       0.0977      1.00000
    358       0.1992      1.00000
    359       3.2457      0.00000
    360       3.4385      0.00000
    361       3.4588      0.00000
    362       3.4964      0.00000
    363       3.5586      0.00000
    364       3.5957      0.00000
```

The mean potential at the atoms differs from the perfect cell's so that +0.047 eV is added to each, and the perfect cell's highest filled level, 0.230 eV, is taken away. The shares are from VASP's projections on the atoms.

| Spin | Band | Level (eV) | Filling | Atoms spanned | Largest shares |
|---|---|---|---|---|---|
| up | 359 | 2.90 | 1.00 | 16.1 | Mn34 12%, Mn24 11%, Mn21 8% |
| up | 360 | 3.13 | 0.00 | 4 | Mn28 36%, Mn22 33%, Mn34 8% |
| down | 358 | 0.02 | 1.00 | 15.7 | Mn36 13%, Se51 12%, Se50 10% |
| down | 359 | 3.06 | 0.00 | 12.5 | Mn29 18%, Mn39 14%, Mn21 9% |

The orbital that holds the electron, or part of it, spans 16.1 atoms and lies near the conduction band's edge, so the electron has gone to the band. Another start for this charge left no carrier in a band, and that one counts as the defect's own state. Its cell's energy is 0.66 eV higher than this, so in this functional it is only metastable.

Another start, from Br9, ended at nearly the same energy, in 48 min of wall time on 16 CPU cores.

```
1 F= -.11448556E+04 E0= -.11448556E+04  d E =-.294588E-14  mag=     1.0000
```

##### Charge −1

VASP printed this energy after each step of the relaxation, in eV, and then these last iterations.

```
   1 F= -.11414177E+04 E0= -.11414177E+04  d E =-.343582E-05  mag=     0.0001
   1 F= -.11393560E+04 E0= -.11393560E+04  d E =-.190463E-25  mag=    -3.9999
   1 F= -.11393495E+04 E0= -.11393495E+04  d E =-.286332E-43  mag=    -4.0000
   1 F= -.11395442E+04 E0= -.11395442E+04  d E =-.136120E-11  mag=    -3.9990
   1 F= -.11395921E+04 E0= -.11395921E+04  d E =-.239409E-17  mag=    -4.0000
   1 F= -.11396046E+04 E0= -.11396046E+04  d E =-.659408E-67  mag=    -4.0000
   1 F= -.11396110E+04 E0= -.11396110E+04  d E =-.196109E-14  mag=    -4.0000
   1 F= -.11392559E+04 E0= -.11392559E+04  d E =-.586197E-12  mag=    -3.9999
   1 F= -.11396112E+04 E0= -.11396112E+04  d E =-.931669E-14  mag=    -4.0026
   1 F= -.11396162E+04 E0= -.11396162E+04  d E =-.402095E-11  mag=    -4.0000
   1 F= -.11396195E+04 E0= -.11396195E+04  d E =-.649045E-20  mag=    -4.0000
   1 F= -.11413603E+04 E0= -.11413603E+04  d E =-.111633E-09  mag=     0.0000
   1 F= -.11417703E+04 E0= -.11417703E+04  d E =-.464070E-11  mag=    -0.0041
   1 F= -.11419138E+04 E0= -.11419138E+04  d E =-.282528E-18  mag=     0.0001
   1 F= -.11419426E+04 E0= -.11419426E+04  d E =-.114832E-53  mag=    -0.0000
   1 F= -.11419508E+04 E0= -.11419508E+04  d E =-.120749E-48  mag=     0.0000
   1 F= -.11419457E+04 E0= -.11419457E+04  d E =-.138386E-24  mag=     0.0000
   1 F= -.11419558E+04 E0= -.11419558E+04  d E =-.575754E-29  mag=    -0.0000

       N       E                     dE             d eps       ncg     rms          rms(c)
...
DAV:   9    -0.114195634200E+04    0.11520E-02   -0.12131E-02  1680   0.250E-01    0.268E-01
DAV:  10    -0.114195646399E+04   -0.12199E-03   -0.26263E-03  1440   0.801E-02    0.218E-01
DAV:  11    -0.114195623120E+04    0.23279E-03   -0.26337E-04   896   0.603E-02    0.163E-01
DAV:  12    -0.114195578704E+04    0.44416E-03   -0.19183E-03  1440   0.138E-01    0.995E-02
DAV:  13    -0.114195584266E+04   -0.55627E-04   -0.18843E-03  1528   0.736E-02    0.605E-02
DAV:  14    -0.114195584115E+04    0.15147E-05   -0.22695E-04   816   0.320E-02
   1 F= -.11419558E+04 E0= -.11419558E+04  d E =-.575754E-29  mag=    -0.0000

  free  energy   TOTEN  =     -1141.95584115 eV
  energy  without entropy=    -1141.95584115  energy(sigma->0) =    -1141.95584115
```

It has 2 electrons more than the nominal charges would give. It started from the perfect crystal's positions, with the bonds round one or two ions bent to hold the extra charge, slightly shaken. In 18 steps F fell by 0.54 eV, E0 ended at −1141.9558 eV, and the largest force ended at 0.055 eV/Å. The cell's moment is 0.00 μB, against 0.00 without the defect. The relaxation and the second sampling of k took 194 min of wall time on 16 CPU cores.

Its atoms are K 1 to 20, Mn 21 to 40, Se 41 to 52 and Br 53 to 87. These are the relaxed atoms nearest to the defect, and any others that moved far, with the moments that VASP found in their spheres.

| Atom | From the defect (Å) | Offset x, y, z (Å) | Moved (Å) | Moment (μB) |
|---|---|---|---|---|
| Mn25 | 2.00 | −1.28 0.03 1.54 | 0.56 | 4.67 |
| K7 | 3.03 | 1.83 −2.00 1.37 | 0.21 | −0.01 |
| K12 | 3.06 | 1.86 2.02 1.36 | 0.18 | −0.02 |
| K10 | 3.08 | −1.78 −2.02 −1.49 | 0.20 | 0.00 |
| K15 | 3.09 | −1.78 2.03 −1.51 | 0.18 | −0.01 |
| Br60 | 3.69 | −0.62 −0.01 −3.64 | 0.05 | −0.03 |
| Br57 | 3.84 | 0.62 0.02 3.79 | 0.12 | 0.02 |
| Br56 | 3.95 | −3.94 0.02 0.02 | 0.16 | 0.02 |
| Br53 | 3.99 | 3.99 0.00 −0.01 | 0.04 | −0.01 |
| Br81 | 4.29 | 0.00 4.29 0.01 | 0.10 | −0.02 |
| Br63 | 4.30 | −0.01 −4.30 0.01 | 0.11 | −0.02 |
| Se46 | 4.30 | −2.48 −1.98 2.90 | 0.18 | −0.01 |
| Se49 | 4.37 | −2.53 1.99 2.94 | 0.13 | 0.01 |
| Mn40 | 4.85 | −1.65 4.12 1.97 | 0.08 | −4.50 |

VASP's levels round the last filled one were these, in eV.

```
 spin component 1
 k-point     1 :       0.2300    0.2700   -0.2500
  band No.  band energies     occupation
    354      -0.2388      1.00000
    355      -0.1507      1.00000
    356      -0.0191      1.00000
    357       0.0237      1.00000
    358       0.1430      1.00000
    359       2.1268      1.00000
    360       3.1602      0.00000
    361       3.3628      0.00000
    362       3.4062      0.00000
    363       3.4472      0.00000
    364       3.4943      0.00000
    365       3.5274      0.00000
 spin component 2
 k-point     1 :       0.2300    0.2700   -0.2500
  band No.  band energies     occupation
    354      -0.1617      1.00000
    355      -0.0981      1.00000
    356      -0.0141      1.00000
    357       0.0192      1.00000
    358       0.1462      1.00000
    359       2.7489      1.00000
    360       3.1618      0.00000
    361       3.3426      0.00000
    362       3.4122      0.00000
    363       3.4877      0.00000
    364       3.5394      0.00000
    365       3.5629      0.00000
```

The mean potential at the atoms differs from the perfect cell's so that +0.074 eV is added to each, and the perfect cell's highest filled level, 0.230 eV, is taken away. The shares are from VASP's projections on the atoms.

| Spin | Band | Level (eV) | Filling | Atoms spanned | Largest shares |
|---|---|---|---|---|---|
| up | 359 | 1.97 | 1.00 | 5.2 | Mn25 40%, Se49 9%, Se46 7% |
| up | 360 | 3.00 | 0.00 | 8.2 | Mn24 28%, Mn34 16%, Mn39 7% |
| down | 359 | 2.59 | 1.00 | 8.4 | Mn25 28%, K7 10%, K12 10% |
| down | 360 | 3.01 | 0.00 | 7.3 | Mn39 32%, Mn29 13%, Mn21 7% |

VASP's potentials at the atoms were these, in eV.

```
       1 -16.1429       2 -16.0942       3 -16.0353       4 -16.0560       5 -15.9688
       6 -16.1551       7 -16.0129       8 -16.0000       9 -16.1215      10 -15.8769
      11 -16.1906      12 -16.0461      13 -15.9946      14 -16.1631      15 -15.8475
      16 -16.2044      17 -16.1060      18 -16.0259      19 -16.1405      20 -15.9576
      21 -79.3943      22 -79.0416      23 -78.8399      24 -79.7391      25 -78.7404
      26 -79.3018      27 -79.0394      28 -78.8630      29 -79.5642      30 -79.1101
      31 -79.2864      32 -79.0653      33 -78.8885      34 -79.6157      35 -79.1938
      36 -79.3938      37 -79.0506      38 -78.8701      39 -79.7433      40 -79.1013
      41 -60.7338      42 -60.5617      43 -60.8997      44 -60.7198      45 -60.4863
      46 -60.6195      47 -60.7312      48 -60.4901      49 -60.6205      50 -60.7426
      51 -60.5648      52 -60.8725      53 -69.3487      54 -69.2973      55 -69.3790
      56 -69.6400      57 -69.5827      58 -69.2008      59 -69.6888      60 -69.1297
      61 -69.2446      62 -69.2863      63 -69.3984      64 -69.3668      65 -69.8147
      66 -69.7396      67 -69.2265      68 -69.6421      69 -69.1293      70 -69.2969
      71 -69.3078      72 -69.4547      73 -69.4225      74 -69.8567      75 -69.7942
      76 -69.2388      77 -69.6887      78 -69.1617      79 -69.3680      80 -69.3011
      81 -69.3957      82 -69.3888      83 -69.8206      84 -69.7649      85 -69.2427
      86 -69.6864      87 -69.0910
```

The point-charge model gives +0.185 eV for the images. Beyond 6.26 Å the 49 far atoms' potentials differ from the model's by +0.054 V, with a scatter of 0.053 V. So E_corr = 0.185 − (−1)(0.054) = +0.239 eV.

E_defect − E_perfect = −1141.9558 − (−1161.6506) = 19.695 eV.

With the second sampling of k the same atoms gave this.

```
   1 F= -.11419681E+04 E0= -.11419681E+04  d E =-.997573E-21  mag=    -0.0001
```

There the difference is −1141.9681 − (−1161.6801) = 19.712 eV. The error bar is √(0.017² + 0.053² + 0.002²), which is rounded to 0.06 eV.

Against the pure elements, with E_F = 0, E_f = 19.695 + (0.239) + (−13.062) + (−1)(0.223) = 6.65 ± 0.06 eV. It becomes 6.65 + (−1.01) = 5.64 eV when Br-rich and 6.65 + (−2.20) = 4.45 eV when Br-poor.

##### Its transition levels

Of these states, that at +1 is lowest for every Fermi level in the gap.

#### The Br interstitial, from void 8

##### Charge +1

VASP printed this energy after each step of the relaxation, in eV, and then these last iterations.

```
   1 F= -.11733210E+04 E0= -.11733208E+04  d E =-.541866E-03  mag=    -0.0007
   1 F= -.11744520E+04 E0= -.11744518E+04  d E =-.117445E+04  mag=     0.0211
   2 F= -.11747486E+04 E0= -.11747486E+04  d E =-.117475E+04  mag=     0.0027
   3 F= -.11748339E+04 E0= -.11748339E+04  d E =-.117483E+04  mag=    -0.0028
   4 F= -.11748948E+04 E0= -.11748948E+04  d E =-.117489E+04  mag=    -0.0032
   5 F= -.11749352E+04 E0= -.11749352E+04  d E =-.117494E+04  mag=    -0.0017
   6 F= -.11749542E+04 E0= -.11749542E+04  d E =-.117495E+04  mag=     0.0016
   7 F= -.11749714E+04 E0= -.11749714E+04  d E =-.117497E+04  mag=    -0.0014
   8 F= -.11749722E+04 E0= -.11749722E+04  d E =-.117497E+04  mag=    -0.0013
   9 F= -.11749771E+04 E0= -.11749771E+04  d E =-.117498E+04  mag=     0.0009
  10 F= -.11749586E+04 E0= -.11749586E+04  d E =-.117496E+04  mag=     0.0011
  11 F= -.11749791E+04 E0= -.11749791E+04  d E =-.117498E+04  mag=    -0.0009
  12 F= -.11749799E+04 E0= -.11749799E+04  d E =-.117498E+04  mag=     0.0005
  13 F= -.11749833E+04 E0= -.11749833E+04  d E =-.117498E+04  mag=    -0.0001
  14 F= -.11749828E+04 E0= -.11749828E+04  d E =-.117498E+04  mag=    -0.0002
  15 F= -.11749850E+04 E0= -.11749850E+04  d E =-.117498E+04  mag=     0.0004
  16 F= -.11749751E+04 E0= -.11749751E+04  d E =-.117498E+04  mag=     0.0011
  17 F= -.11749845E+04 E0= -.11749845E+04  d E =-.117498E+04  mag=    -0.0005
  18 F= -.11749735E+04 E0= -.11749735E+04  d E =-.117497E+04  mag=    -0.0002
   1 F= -.11749736E+04 E0= -.11749736E+04  d E =-.217841E-12  mag=     0.0000

       N       E                     dE             d eps       ncg     rms          rms(c)
DAV:   1    -0.117497352742E+04   -0.11750E+04   -0.74687E-04  1184   0.153E-01    0.421E-02
DAV:   2    -0.117497357012E+04   -0.42708E-04   -0.59249E-04  1104   0.518E-02    0.362E-02
DAV:   3    -0.117497356351E+04    0.66160E-05   -0.38255E-05   832   0.136E-02    0.264E-02
DAV:   4    -0.117497355208E+04    0.11424E-04   -0.84705E-06   816   0.105E-02
   1 F= -.11749736E+04 E0= -.11749736E+04  d E =-.217841E-12  mag=     0.0000

  free  energy   TOTEN  =     -1174.97355208 eV
  energy  without entropy=    -1174.97355208  energy(sigma->0) =    -1174.97355208
```

It has 2 holes more than the nominal charges would give. It started from PET-MAD's structure, with the bonds round one or two ions bent to hold the extra charge, slightly shaken. In 20 steps F fell by 1.65 eV, E0 ended at −1174.9735 eV, and the largest force ended at 0.090 eV/Å. The cell's moment is 0.00 μB, against 0.00 without the defect. The relaxation and the second sampling of k took 79 min of wall time on 16 CPU cores.

Its atoms are K 1 to 20, Mn 21 to 40, Se 41 to 52 and Br 53 to 89. These are the relaxed atoms nearest to the defect, and any others that moved far, with the moments that VASP found in their spheres.

| Atom | From the defect (Å) | Offset x, y, z (Å) | Moved (Å) | Moment (μB) |
|---|---|---|---|---|
| Br89 (the defect's) | 0.00 | 0.00 0.00 0.00 |  | 0.03 |
| Mn27 | 2.68 | 1.43 0.18 −2.25 | 0.38 | −4.49 |
| Se44 | 3.21 | 0.51 −2.24 −2.25 | 0.94 | 0.24 |
| Se41 | 3.38 | 0.42 2.61 −2.11 | 0.81 | −0.23 |
| Br66 | 3.38 | 0.81 0.22 3.27 | 0.35 | −0.03 |
| K15 | 3.39 | 2.59 −1.83 1.20 | 0.19 | 0.00 |
| K6 | 3.40 | −3.31 0.20 0.73 | 1.88 | 0.00 |
| K20 | 3.53 | 2.49 2.21 1.18 | 0.31 | 0.00 |
| Br88 | 3.83 | 3.71 0.21 −0.90 | 0.31 | −0.03 |
| K1 | 4.02 | −1.37 −3.77 0.31 | 0.22 | 0.00 |
| Br68 | 4.10 | −3.22 −1.93 −1.64 | 0.13 | −0.02 |
| Br62 | 4.16 | −2.22 −1.86 2.98 | 0.14 | 0.01 |
| Br59 | 4.34 | −3.27 2.38 −1.60 | 0.11 | 0.03 |
| Br53 | 4.36 | −2.22 2.31 2.96 | 0.12 | −0.01 |
| Mn28 | 4.47 | −1.62 −2.00 −3.65 | 0.60 | −4.40 |
| Mn23 | 4.58 | −1.61 2.37 −3.58 | 0.52 | 4.32 |
| Mn22 | 5.26 | 1.98 −4.26 −2.39 | 0.37 | −4.46 |

On the way, 2 of the magnetic ions' moments turned over, so this energy also has that change of spin order in it.

VASP's levels round the last filled one were these, in eV.

```
 spin component 1
 k-point     1 :       0.2300    0.2700   -0.2500
  band No.  band energies     occupation
    360      -0.1005      1.00000
    361      -0.0375      1.00000
    362       0.0084      1.00000
    363       0.1947      1.00000
    364       0.3052      1.00000
    365       0.3766      1.00000
    366       0.9018      0.00000
    367       3.2611      0.00000
    368       3.4353      0.00000
    369       3.5022      0.00000
    370       3.5737      0.00000
    371       3.6059      0.00000
 spin component 2
 k-point     1 :       0.2300    0.2700   -0.2500
  band No.  band energies     occupation
    360      -0.0530      1.00000
    361      -0.0190      1.00000
    362       0.0973      1.00000
    363       0.2078      1.00000
    364       0.2764      1.00000
    365       0.4900      1.00000
    366       1.1148      0.00000
    367       3.2388      0.00000
    368       3.4693      0.00000
    369       3.4997      0.00000
    370       3.5121      0.00000
    371       3.5728      0.00000
```

The mean potential at the atoms differs from the perfect cell's so that −0.036 eV is added to each, and the perfect cell's highest filled level, 0.230 eV, is taken away. The shares are from VASP's projections on the atoms.

| Spin | Band | Level (eV) | Filling | Atoms spanned | Largest shares |
|---|---|---|---|---|---|
| up | 365 | 0.11 | 1.00 | 9.8 | Se41 21%, Mn32 16%, Se50 9% |
| up | 366 | 0.64 | 0.00 | 5.4 | Se41 34%, Mn23 19%, Se48 18% |
| down | 365 | 0.22 | 1.00 | 12.2 | Se44 19%, Mn28 10%, Se45 9% |
| down | 366 | 0.85 | 0.00 | 4.9 | Se44 38%, Se42 13%, Br89 13% |

VASP's potentials at the atoms were these, in eV.

```
       1 -15.9681       2 -15.8729       3 -15.6918       4 -15.7917       5 -15.7775
       6 -16.0543       7 -15.9467       8 -15.8262       9 -15.7883      10 -15.7794
      11 -15.9530      12 -15.8585      13 -15.7001      14 -15.8760      15 -15.8311
      16 -15.8236      17 -15.9370      18 -15.7128      19 -15.8986      20 -15.8539
      21 -79.2927      22 -78.9473      23 -79.2602      24 -79.4951      25 -79.0789
      26 -79.3639      27 -79.0005      28 -79.0428      29 -79.5157      30 -79.0989
      31 -79.3206      32 -78.8610      33 -78.7379      34 -79.6135      35 -78.9910
      36 -79.1694      37 -78.8527      38 -78.7476      39 -79.5802      40 -78.9146
      41 -61.0264      42 -60.6650      43 -60.7786      44 -61.0681      45 -60.4811
      46 -60.8447      47 -60.5552      48 -60.8182      49 -60.7247      50 -60.5499
      51 -60.3940      52 -60.6557      53 -69.0972      54 -69.1489      55 -69.3035
      56 -69.6915      57 -69.6871      58 -69.6971      59 -69.0218      60 -69.5266
      61 -69.0986      62 -69.0934      63 -68.7585      64 -69.3552      65 -69.6357
      66 -69.6170      67 -69.6484      68 -69.0599      69 -69.4760      70 -68.9778
      71 -69.1176      72 -69.0516      73 -69.2292      74 -69.2711      75 -69.6498
      76 -69.6273      77 -68.9565      78 -69.5197      79 -68.9753      80 -69.1509
      81 -69.0802      82 -69.1744      83 -69.2580      84 -69.7372      85 -69.7483
      86 -68.9596      87 -69.6272      88 -68.7639      89 -68.8739
```

The point-charge model gives +0.185 eV for the images. Beyond 6.26 Å the 58 far atoms' potentials differ from the model's by +0.010 V, with a scatter of 0.126 V. So E_corr = 0.185 − (+1)(0.010) = +0.176 eV.

E_defect − E_perfect = −1174.9735 − (−1161.6506) = −13.323 eV.

With the second sampling of k the same atoms gave this.

```
   1 F= -.11749872E+04 E0= -.11749872E+04  d E =-.107425E-15  mag=     0.0000
```

There the difference is −1174.9872 − (−1161.6801) = −13.307 eV. The error bar is √(0.016² + 0.126² + 0.017²), which is rounded to 0.13 eV.

Against the pure elements, with E_F = 0, E_f = −13.323 + (0.176) − (−13.062) + (+1)(0.223) = 0.14 ± 0.13 eV. It becomes 0.14 − (−1.01) = 1.14 eV when Br-rich and 0.14 − (−2.20) = 2.34 eV when Br-poor.

##### Charge 0

VASP printed this energy after each step of the relaxation, in eV, and then these last iterations.

```
   1 F= -.11727347E+04 E0= -.11727347E+04  d E =-.132622E-13  mag=    -0.9997
   1 F= -.11738285E+04 E0= -.11738285E+04  d E =-.117383E+04  mag=    -0.9993
   2 F= -.11740718E+04 E0= -.11740718E+04  d E =-.117407E+04  mag=    -0.9998
   3 F= -.11741531E+04 E0= -.11741531E+04  d E =-.117415E+04  mag=    -1.0004
   4 F= -.11742207E+04 E0= -.11742207E+04  d E =-.117422E+04  mag=    -0.9987
   5 F= -.11742847E+04 E0= -.11742847E+04  d E =-.117428E+04  mag=    -0.9990
   6 F= -.11743294E+04 E0= -.11743294E+04  d E =-.117433E+04  mag=    -1.0002
   7 F= -.11743571E+04 E0= -.11743571E+04  d E =-.117436E+04  mag=    -1.0000
   8 F= -.11743757E+04 E0= -.11743757E+04  d E =-.117438E+04  mag=    -1.0001
   9 F= -.11743492E+04 E0= -.11743492E+04  d E =-.117435E+04  mag=    -0.9998
  10 F= -.11743912E+04 E0= -.11743912E+04  d E =-.117439E+04  mag=    -0.9992
  11 F= -.11743950E+04 E0= -.11743950E+04  d E =-.117440E+04  mag=    -0.9995
  12 F= -.11743929E+04 E0= -.11743929E+04  d E =-.117439E+04  mag=    -1.0003
  13 F= -.11744010E+04 E0= -.11744010E+04  d E =-.117440E+04  mag=    -0.9998
  14 F= -.11743988E+04 E0= -.11743988E+04  d E =-.117440E+04  mag=    -0.9990
  15 F= -.11744054E+04 E0= -.11744054E+04  d E =-.117441E+04  mag=    -1.0005
  16 F= -.11744016E+04 E0= -.11744016E+04  d E =-.117440E+04  mag=    -1.0011
  17 F= -.11744067E+04 E0= -.11744067E+04  d E =-.117441E+04  mag=    -0.9999
  18 F= -.11743981E+04 E0= -.11743981E+04  d E =-.117440E+04  mag=    -0.9992
  19 F= -.11744088E+04 E0= -.11744088E+04  d E =-.117441E+04  mag=    -0.9997
  20 F= -.11744094E+04 E0= -.11744094E+04  d E =-.117441E+04  mag=    -1.0002
  21 F= -.11744098E+04 E0= -.11744098E+04  d E =-.117441E+04  mag=    -1.0000
  22 F= -.11744086E+04 E0= -.11744086E+04  d E =-.117441E+04  mag=    -0.9999
   1 F= -.11744117E+04 E0= -.11744117E+04  d E =-.551874E-12  mag=    -1.0000
   1 F= -.11743204E+04 E0= -.11743204E+04  d E =-.561885E-12  mag=    -1.0000
   1 F= -.11744114E+04 E0= -.11744114E+04  d E =-.534612E-22  mag=    -1.0000

       N       E                     dE             d eps       ncg     rms          rms(c)
...
DAV:  12    -0.117441591383E+04    0.19863E-01   -0.31149E-02  1848   0.719E-01    0.392E-01
DAV:  13    -0.117441086453E+04    0.50493E-02   -0.48274E-02  1688   0.517E-01    0.351E-01
DAV:  14    -0.117441199178E+04   -0.11273E-02   -0.23931E-02  1648   0.271E-01    0.221E-01
DAV:  15    -0.117441124207E+04    0.74972E-03   -0.20007E-03  1528   0.189E-01    0.139E-01
DAV:  16    -0.117441128040E+04   -0.38330E-04   -0.33479E-03  1640   0.154E-01    0.726E-02
DAV:  17    -0.117441144186E+04   -0.16147E-03   -0.14453E-03  1480   0.673E-02
   1 F= -.11744114E+04 E0= -.11744114E+04  d E =-.534612E-22  mag=    -1.0000

  free  energy   TOTEN  =     -1174.41144186 eV
  energy  without entropy=    -1174.41144186  energy(sigma->0) =    -1174.41144186
```

It has 1 hole more than the nominal charges would give. It started from PET-MAD's structure, slightly shaken. In 26 steps F fell by 1.68 eV, E0 ended at −1174.4114 eV, and the largest force ended at 0.038 eV/Å. The cell's moment is −1.00 μB, against 0.00 without the defect. The relaxation and the second sampling of k took 87 min of wall time on 16 CPU cores.

Its atoms are K 1 to 20, Mn 21 to 40, Se 41 to 52 and Br 53 to 89. These are the relaxed atoms nearest to the defect, and any others that moved far, with the moments that VASP found in their spheres.

| Atom | From the defect (Å) | Offset x, y, z (Å) | Moved (Å) | Moment (μB) |
|---|---|---|---|---|
| Br89 (the defect's) | 0.00 | 0.00 0.00 0.00 |  | −0.07 |
| Mn27 | 2.68 | 1.52 −0.54 −2.14 | 0.35 | 4.43 |
| Se41 | 3.22 | 0.60 1.83 −2.58 | 1.14 | −0.24 |
| K20 | 3.24 | 2.65 1.45 1.18 | 0.16 | 0.00 |
| Br66 | 3.34 | 0.81 −0.67 3.17 | 0.37 | −0.03 |
| K6 | 3.37 | −3.27 −0.57 0.59 | 1.83 | 0.00 |
| K11 | 3.51 | −1.25 3.28 0.11 | 0.40 | 0.01 |
| Se44 | 3.51 | 0.75 −2.93 −1.79 | 0.38 | −0.02 |
| K15 | 3.82 | 2.56 −2.65 1.00 | 0.24 | −0.01 |
| Br53 | 3.93 | −2.22 1.46 2.90 | 0.17 | −0.01 |
| Br88 | 3.99 | 3.85 −0.50 −0.92 | 0.20 | 0.02 |
| Br59 | 4.00 | −3.22 1.55 −1.79 | 0.16 | 0.02 |
| Mn23 | 4.38 | −1.60 1.51 −3.78 | 0.58 | 4.40 |
| Br62 | 4.52 | −2.24 −2.69 2.86 | 0.14 | 0.01 |
| Mn32 | 5.10 | 1.96 3.94 −2.56 | 0.48 | −4.47 |
| Br72 | 6.90 | 3.34 3.84 −4.66 | 0.38 | −0.02 |

VASP's levels round the last filled one were these, in eV.

```
 spin component 1
 k-point     1 :       0.2300    0.2700   -0.2500
  band No.  band energies     occupation
    360      -0.0126      1.00000
    361       0.0286      1.00000
    362       0.1740      1.00000
    363       0.2271      1.00000
    364       0.3224      1.00000
    365       0.3860      1.00000
    366       1.2660      0.00000
    367       3.2352      0.00000
    368       3.4036      0.00000
    369       3.5055      0.00000
    370       3.5417      0.00000
    371       3.5912      0.00000
 spin component 2
 k-point     1 :       0.2300    0.2700   -0.2500
  band No.  band energies     occupation
    361       0.0541      1.00000
    362       0.1606      1.00000
    363       0.2288      1.00000
    364       0.3272      1.00000
    365       0.3783      1.00000
    366       0.4978      1.00000
    367       3.2256      0.00000
    368       3.4639      0.00000
    369       3.4885      0.00000
    370       3.5167      0.00000
    371       3.5891      0.00000
    372       3.6459      0.00000
```

The mean potential at the atoms differs from the perfect cell's so that −0.059 eV is added to each, and the perfect cell's highest filled level, 0.230 eV, is taken away. The shares are from VASP's projections on the atoms.

| Spin | Band | Level (eV) | Filling | Atoms spanned | Largest shares |
|---|---|---|---|---|---|
| up | 365 | 0.10 | 1.00 | 13 | Mn27 16%, Se41 11%, Se42 9% |
| up | 366 | 0.98 | 0.00 | 6 | Se41 32%, Se48 17%, Br89 12% |
| down | 366 | 0.21 | 1.00 | 12 | Se41 18%, Br89 15%, Se44 11% |
| down | 367 | 2.94 | 0.00 | 7.8 | Mn29 23%, Mn39 23%, Mn34 8% |

E_defect − E_perfect = −1174.4114 − (−1161.6506) = −12.761 eV.

With the second sampling of k the same atoms gave this.

```
   1 F= -.11744341E+04 E0= -.11744341E+04  d E =-.206108E-49  mag=    -0.9999
```

There the difference is −1174.4341 − (−1161.6801) = −12.754 eV. The error bar is √(0.007² + 0.002²), which is rounded to 0.01 eV.

Against the pure elements, with E_F = 0, E_f = −12.761 − (−13.062) = 0.30 ± 0.01 eV. It becomes 0.30 − (−1.01) = 1.31 eV when Br-rich and 0.30 − (−2.20) = 2.50 eV when Br-poor.

Another start, from void 1, ended at nearly the same energy, in 124 min of wall time on 16 CPU cores.

```
1 F= -.11743953E+04 E0= -.11743953E+04  d E =-.358339E-30  mag=    -1.0000
```

##### Charge −1, from void 1

VASP printed this energy after each step of the relaxation, in eV, and then these last iterations.

```
   1 F= -.11738488E+04 E0= -.11738488E+04  d E =-.200236E-59  mag=     0.0000
   1 F= -.11739311E+04 E0= -.11739311E+04  d E =-.117393E+04  mag=     0.0000
   2 F= -.11739461E+04 E0= -.11739461E+04  d E =-.117395E+04  mag=     0.0000
   3 F= -.11739547E+04 E0= -.11739547E+04  d E =-.117395E+04  mag=    -0.0000
   4 F= -.11739537E+04 E0= -.11739537E+04  d E =-.117395E+04  mag=     0.0000
   5 F= -.11739612E+04 E0= -.11739612E+04  d E =-.117396E+04  mag=     0.0000
   6 F= -.11739534E+04 E0= -.11739534E+04  d E =-.117395E+04  mag=     0.0000
   7 F= -.11739599E+04 E0= -.11739599E+04  d E =-.117396E+04  mag=     0.0000
   8 F= -.11739418E+04 E0= -.11739418E+04  d E =-.117394E+04  mag=     0.0000
   9 F= -.11739625E+04 E0= -.11739625E+04  d E =-.117396E+04  mag=     0.0000
  10 F= -.11739629E+04 E0= -.11739629E+04  d E =-.117396E+04  mag=     0.0000
  11 F= -.11739641E+04 E0= -.11739641E+04  d E =-.117396E+04  mag=     0.0000
  12 F= -.11739622E+04 E0= -.11739622E+04  d E =-.117396E+04  mag=     0.0000
   1 F= -.11739648E+04 E0= -.11739648E+04  d E =-.507990E-12  mag=     0.0000

       N       E                     dE             d eps       ncg     rms          rms(c)
...
DAV:   4    -0.117396109821E+04    0.66324E-01   -0.22325E-01  1920   0.179E+00    0.730E-01
DAV:   5    -0.117396654334E+04   -0.54451E-02   -0.83311E-02  1624   0.647E-01    0.577E-01
DAV:   6    -0.117396668471E+04   -0.14138E-03   -0.40172E-03  1680   0.144E-01    0.473E-01
DAV:   7    -0.117396592244E+04    0.76227E-03   -0.53129E-04  1064   0.105E-01    0.352E-01
DAV:   8    -0.117396492956E+04    0.99289E-03   -0.27318E-03  1624   0.193E-01    0.153E-01
DAV:   9    -0.117396477621E+04    0.15335E-03   -0.13870E-03  1464   0.823E-02
   1 F= -.11739648E+04 E0= -.11739648E+04  d E =-.507990E-12  mag=     0.0000

  free  energy   TOTEN  =     -1173.96477621 eV
  energy  without entropy=    -1173.96477621  energy(sigma->0) =    -1173.96477621
```

At this charge every ion could keep its nominal one. It started from PET-OMat's structure, slightly shaken. In 14 steps F fell by 0.12 eV, E0 ended at −1173.9648 eV, and the largest force ended at 0.050 eV/Å. The cell's moment is 0.00 μB, against 0.00 without the defect. The relaxation and the second sampling of k took 26 min of wall time on 16 CPU cores.

Its atoms are K 1 to 20, Mn 21 to 40, Se 41 to 52 and Br 53 to 89. These are the relaxed atoms nearest to the defect, and any others that moved far, with the moments that VASP found in their spheres.

| Atom | From the defect (Å) | Offset x, y, z (Å) | Moved (Å) | Moment (μB) |
|---|---|---|---|---|
| Br89 (the defect's) | 0.00 | 0.00 0.00 0.00 |  | 0.00 |
| K1 | 3.05 | 3.01 0.01 −0.51 | 0.09 | 0.00 |
| K2 | 3.17 | 0.29 0.01 3.15 | 0.35 | 0.00 |
| K5 | 3.19 | −3.17 0.01 0.38 | 0.32 | 0.00 |
| K3 | 3.44 | −0.70 0.01 −3.37 | 0.44 | 0.00 |
| Br73 | 3.59 | −1.70 −2.35 2.11 | 0.30 | 0.02 |
| Br64 | 3.60 | −1.70 2.37 2.11 | 0.30 | −0.02 |
| Br77 | 3.67 | 1.43 −2.31 −2.46 | 0.27 | 0.03 |
| Br70 | 3.67 | −2.33 2.30 −1.67 | 0.20 | 0.04 |
| Br68 | 3.68 | 1.44 2.32 −2.48 | 0.25 | −0.03 |
| Br79 | 3.68 | −2.36 −2.27 −1.69 | 0.22 | −0.03 |
| Br71 | 3.88 | 2.46 −2.16 2.09 | 0.10 | −0.01 |
| Br62 | 3.90 | 2.44 2.19 2.10 | 0.10 | 0.01 |
| K6 | 5.22 | 3.06 4.20 −0.44 | 0.04 | 0.00 |

VASP's levels round the last filled one were these, in eV.

```
 spin component 1
 k-point     1 :       0.2300    0.2700   -0.2500
  band No.  band energies     occupation
    361       0.0076      1.00000
    362       0.0827      1.00000
    363       0.1457      1.00000
    364       0.2174      1.00000
    365       0.2780      1.00000
    366       0.4587      1.00000
    367       3.1782      0.00000
    368       3.3841      0.00000
    369       3.4172      0.00000
    370       3.4675      0.00000
    371       3.5085      0.00000
    372       3.5405      0.00000
 spin component 2
 k-point     1 :       0.2300    0.2700   -0.2500
  band No.  band energies     occupation
    361       0.0375      1.00000
    362       0.0840      1.00000
    363       0.1344      1.00000
    364       0.1941      1.00000
    365       0.2245      1.00000
    366       0.4288      1.00000
    367       3.1797      0.00000
    368       3.4203      0.00000
    369       3.4348      0.00000
    370       3.4950      0.00000
    371       3.5383      0.00000
    372       3.5754      0.00000
```

The mean potential at the atoms differs from the perfect cell's so that −0.049 eV is added to each, and the perfect cell's highest filled level, 0.230 eV, is taken away. The shares are from VASP's projections on the atoms.

| Spin | Band | Level (eV) | Filling | Atoms spanned | Largest shares |
|---|---|---|---|---|---|
| up | 366 | 0.18 | 1.00 | 2.9 | Br89 57%, Se47 6%, Br70 6% |
| up | 367 | 2.90 | 0.00 | 6.9 | Mn24 28%, Mn34 23%, Mn39 6% |
| down | 366 | 0.15 | 1.00 | 2 | Br89 71%, Br79 4%, Br68 4% |
| down | 367 | 2.90 | 0.00 | 8.2 | Mn29 23%, Mn39 23%, Mn24 7% |

VASP's potentials at the atoms were these, in eV.

```
       1 -15.5612       2 -15.6401       3 -15.5982       4 -16.0019       5 -15.5268
       6 -15.9902       7 -16.0044       8 -15.7396       9 -16.0006      10 -15.7667
      11 -16.0508      12 -16.0652      13 -15.8304      14 -16.0053      15 -15.8831
      16 -15.9769      17 -16.0243      18 -15.7543      19 -15.9734      20 -15.7577
      21 -79.2390      22 -78.8672      23 -78.7429      24 -79.7026      25 -79.1334
      26 -79.3023      27 -78.8946      28 -78.6561      29 -79.6319      30 -79.0089
      31 -79.3272      32 -78.8200      33 -78.6315      34 -79.6522      35 -79.0212
      36 -79.3204      37 -78.7918      38 -78.7519      39 -79.6635      40 -79.1326
      41 -60.5664      42 -60.3996      43 -60.7934      44 -60.5591      45 -60.4415
      46 -60.8457      47 -60.5185      48 -60.4669      49 -60.8392      50 -60.5550
      51 -60.4465      52 -60.8375      53 -69.3302      54 -69.1587      55 -69.3602
      56 -69.3548      57 -69.7690      58 -69.7178      59 -69.0164      60 -69.6225
      61 -68.9513      62 -69.1205      63 -69.1667      64 -69.1434      65 -69.2815
      66 -69.8005      67 -69.6558      68 -68.8704      69 -69.6372      70 -68.7931
      71 -69.1578      72 -69.0345      73 -69.1836      74 -69.2945      75 -69.7822
      76 -69.6452      77 -68.8397      78 -69.7060      79 -68.7909      80 -69.2991
      81 -69.0376      82 -69.3556      83 -69.3340      84 -69.7161      85 -69.7344
      86 -69.0245      87 -69.6748      88 -68.9832      89 -67.1390
```

The point-charge model gives +0.185 eV for the images. Beyond 6.26 Å the 51 far atoms' potentials differ from the model's by −0.061 V, with a scatter of 0.026 V. So E_corr = 0.185 − (−1)(−0.061) = +0.124 eV.

E_defect − E_perfect = −1173.9648 − (−1161.6506) = −12.314 eV.

With the second sampling of k the same atoms gave this.

```
   1 F= -.11739926E+04 E0= -.11739926E+04  d E =-.219816E-13  mag=     0.0000
```

There the difference is −1173.9926 − (−1161.6801) = −12.312 eV. The error bar is √(0.002² + 0.026² + 0.006²), which is rounded to 0.03 eV.

Against the pure elements, with E_F = 0, E_f = −12.314 + (0.124) − (−13.062) + (−1)(0.223) = 0.65 ± 0.03 eV. It becomes 0.65 − (−1.01) = 1.65 eV when Br-rich and 0.65 − (−2.20) = 2.85 eV when Br-poor.

##### Charge −1, another start

VASP printed this energy after each step of the relaxation, in eV, and then these last iterations.

```
   1 F= -.11714827E+04 E0= -.11714827E+04  d E =-.353804E-11  mag=     0.0000
   1 F= -.11728776E+04 E0= -.11728776E+04  d E =-.117288E+04  mag=     0.0000
   2 F= -.11732385E+04 E0= -.11732385E+04  d E =-.117324E+04  mag=    -0.0000
   3 F= -.11733294E+04 E0= -.11733294E+04  d E =-.117333E+04  mag=    -0.0000
   4 F= -.11733736E+04 E0= -.11733736E+04  d E =-.117337E+04  mag=    -0.0000
   5 F= -.11733975E+04 E0= -.11733975E+04  d E =-.117340E+04  mag=     0.0000
   6 F= -.11733965E+04 E0= -.11733965E+04  d E =-.117340E+04  mag=    -0.0000
   7 F= -.11734115E+04 E0= -.11734115E+04  d E =-.117341E+04  mag=    -0.0000
   8 F= -.11734114E+04 E0= -.11734114E+04  d E =-.117341E+04  mag=    -0.0000
   9 F= -.11734152E+04 E0= -.11734152E+04  d E =-.117342E+04  mag=    -0.0000
  10 F= -.11734129E+04 E0= -.11734129E+04  d E =-.117341E+04  mag=    -0.0000
  11 F= -.11734177E+04 E0= -.11734177E+04  d E =-.117342E+04  mag=    -0.0000
  12 F= -.11734132E+04 E0= -.11734132E+04  d E =-.117341E+04  mag=    -0.0000
  13 F= -.11734202E+04 E0= -.11734202E+04  d E =-.117342E+04  mag=    -0.0000
  14 F= -.11734197E+04 E0= -.11734197E+04  d E =-.117342E+04  mag=    -0.0000
  15 F= -.11734191E+04 E0= -.11734191E+04  d E =-.117342E+04  mag=    -0.0000
  16 F= -.11734186E+04 E0= -.11734186E+04  d E =-.117342E+04  mag=    -0.0000
   1 F= -.11734198E+04 E0= -.11734198E+04  d E =-.140702E-18  mag=    -0.0000

       N       E                     dE             d eps       ncg     rms          rms(c)
...
DAV:   5    -0.117342639010E+04   -0.62918E-02   -0.18030E-01  1664   0.924E-01    0.811E-01
DAV:   6    -0.117342627891E+04    0.11119E-03   -0.10673E-02  1704   0.224E-01    0.662E-01
DAV:   7    -0.117342418421E+04    0.20947E-02   -0.13923E-03  1456   0.142E-01    0.523E-01
DAV:   8    -0.117342039256E+04    0.37917E-02   -0.72854E-03  1648   0.316E-01    0.250E-01
DAV:   9    -0.117341980356E+04    0.58900E-03   -0.40602E-03  1616   0.140E-01    0.156E-01
DAV:  10    -0.117341976060E+04    0.42959E-04   -0.11958E-03  1424   0.555E-02
   1 F= -.11734198E+04 E0= -.11734198E+04  d E =-.140702E-18  mag=    -0.0000

  free  energy   TOTEN  =     -1173.41976060 eV
  energy  without entropy=    -1173.41976060  energy(sigma->0) =    -1173.41976060
```

At this charge every ion could keep its nominal one. It started from PET-MAD's structure, slightly shaken. In 18 steps F fell by 1.94 eV, E0 ended at −1173.4198 eV, and the largest force ended at 0.045 eV/Å. The cell's moment is 0.00 μB, against 0.00 without the defect. The relaxation and the second sampling of k took 76 min of wall time on 16 CPU cores.

Its atoms are K 1 to 20, Mn 21 to 40, Se 41 to 52 and Br 53 to 89. These are the relaxed atoms nearest to the defect, and any others that moved far, with the moments that VASP found in their spheres.

| Atom | From the defect (Å) | Offset x, y, z (Å) | Moved (Å) | Moment (μB) |
|---|---|---|---|---|
| Br89 (the defect's) | 0.00 | 0.00 0.00 0.00 |  | 0.02 |
| Mn27 | 2.87 | 1.86 0.01 −2.18 | 0.28 | 4.50 |
| K6 | 3.21 | −3.16 0.07 0.53 | 1.95 | 0.00 |
| Br66 | 3.32 | 1.04 0.07 3.15 | 0.42 | −0.03 |
| Se44 | 3.39 | 1.14 −2.41 −2.09 | 0.68 | −0.03 |
| Se41 | 3.40 | 1.08 2.43 −2.11 | 0.65 | 0.01 |
| K20 | 3.48 | 2.66 2.06 0.88 | 0.37 | 0.01 |
| K15 | 3.50 | 2.72 −2.01 0.91 | 0.31 | −0.01 |
| K1 | 3.99 | −1.03 −3.85 0.12 | 0.37 | 0.00 |
| Br62 | 4.03 | −2.00 −2.03 2.85 | 0.20 | 0.01 |
| Br68 | 4.03 | −2.90 −2.10 −1.86 | 0.16 | −0.02 |
| K11 | 4.09 | −1.06 3.95 0.10 | 0.35 | 0.00 |
| Br53 | 4.09 | −2.02 2.13 2.85 | 0.20 | −0.01 |
| Br59 | 4.12 | −2.94 2.21 −1.86 | 0.16 | 0.02 |
| Mn32 | 5.66 | 2.27 4.52 −2.54 | 0.41 | −4.45 |
| Mn22 | 5.67 | 2.31 −4.53 −2.52 | 0.47 | −4.46 |
| Br54 | 7.36 | 3.56 −4.41 −4.71 | 0.35 | −0.02 |
| Br72 | 7.39 | 3.56 4.46 −4.70 | 0.33 | −0.02 |

VASP's levels round the last filled one were these, in eV.

```
 spin component 1
 k-point     1 :       0.2300    0.2700   -0.2500
  band No.  band energies     occupation
    361       0.1054      1.00000
    362       0.2100      1.00000
    363       0.2443      1.00000
    364       0.2997      1.00000
    365       0.5644      1.00000
    366       0.7391      1.00000
    367       3.1791      0.00000
    368       3.3833      0.00000
    369       3.4772      0.00000
    370       3.5100      0.00000
    371       3.5433      0.00000
    372       3.5793      0.00000
 spin component 2
 k-point     1 :       0.2300    0.2700   -0.2500
  band No.  band energies     occupation
    361       0.0978      1.00000
    362       0.2345      1.00000
    363       0.2932      1.00000
    364       0.4759      1.00000
    365       0.5740      1.00000
    366       0.6808      1.00000
    367       3.1775      0.00000
    368       3.4177      0.00000
    369       3.4721      0.00000
    370       3.5010      0.00000
    371       3.5419      0.00000
    372       3.5673      0.00000
```

The mean potential at the atoms differs from the perfect cell's so that −0.069 eV is added to each, and the perfect cell's highest filled level, 0.230 eV, is taken away. The shares are from VASP's projections on the atoms.

| Spin | Band | Level (eV) | Filling | Atoms spanned | Largest shares |
|---|---|---|---|---|---|
| up | 365 | 0.27 | 1.00 | 10.2 | Se41 18%, Br89 16%, Se44 13% |
| up | 366 | 0.44 | 1.00 | 7.7 | Mn27 21%, Se41 21%, Br89 15% |
| up | 367 | 2.88 | 0.00 | 5.3 | Mn34 37%, Mn24 20%, Mn29 7% |
| down | 364 | 0.18 | 1.00 | 10.2 | Se44 20%, Mn28 17%, Se45 10% |
| down | 365 | 0.28 | 1.00 | 7.9 | Se41 23%, Br89 20%, Mn32 12% |
| down | 366 | 0.38 | 1.00 | 6.2 | Se44 30%, Br89 21%, Mn22 11% |
| down | 367 | 2.88 | 0.00 | 6.2 | Mn39 29%, Mn29 25%, Mn34 7% |

VASP's potentials at the atoms were these, in eV.

```
       1 -15.9796       2 -16.0753       3 -15.7548       4 -15.8173       5 -15.9236
       6 -16.0673       7 -16.0723       8 -15.8525       9 -15.8582      10 -15.9391
      11 -15.9729      12 -16.0105      13 -15.7676      14 -15.9834      15 -15.8597
      16 -15.9329      17 -16.0671      18 -15.8102      19 -15.9465      20 -15.8083
      21 -79.1840      22 -78.6382      23 -78.4905      24 -79.5946      25 -79.1452
      26 -79.2451      27 -78.4876      28 -78.5492      29 -79.6272      30 -79.2130
      31 -79.1324      32 -78.5415      33 -78.6893      34 -79.7316      35 -79.0651
      36 -79.1831      37 -78.8361      38 -78.6895      39 -79.7003      40 -78.9110
      41 -60.0095      42 -60.2963      43 -60.8641      44 -60.0518      45 -60.3002
      46 -60.8937      47 -60.5587      48 -60.3007      49 -60.7773      50 -60.5557
      51 -60.3886      52 -60.7130      53 -69.1824      54 -69.1248      55 -69.4260
      56 -69.2979      57 -69.7586      58 -69.6132      59 -68.9871      60 -69.6626
      61 -69.0481      62 -69.1795      63 -68.6364      64 -69.5560      65 -69.3084
      66 -69.6416      67 -69.6900      68 -69.0532      69 -69.6240      70 -69.0288
      71 -69.2931      72 -69.0760      73 -69.3564      74 -69.2777      75 -69.7613
      76 -69.6350      77 -68.9615      78 -69.6502      79 -68.9196      80 -69.2616
      81 -69.1182      82 -69.2035      83 -69.2661      84 -69.7984      85 -69.6474
      86 -68.9573      87 -69.7053      88 -68.7487      89 -67.9431
```

The point-charge model gives +0.185 eV for the images. Beyond 6.26 Å the 57 far atoms' potentials differ from the model's by −0.088 V, with a scatter of 0.067 V. So E_corr = 0.185 − (−1)(−0.088) = +0.097 eV.

E_defect − E_perfect = −1173.4198 − (−1161.6506) = −11.769 eV.

With the second sampling of k the same atoms gave this.

```
   1 F= -.11734381E+04 E0= -.11734381E+04  d E =-.766341E-41  mag=     0.0000
```

There the difference is −1173.4381 − (−1161.6801) = −11.758 eV. The error bar is √(0.011² + 0.067² + 0.006²), which is rounded to 0.07 eV.

Against the pure elements, with E_F = 0, E_f = −11.769 + (0.097) − (−13.062) + (−1)(0.223) = 1.17 ± 0.07 eV. It becomes 1.17 − (−1.01) = 2.17 eV when Br-rich and 1.17 − (−2.20) = 3.37 eV when Br-poor. The first start shown for this charge has a formation energy lower by 0.519 eV, and that one counts.

##### Its transition levels

Its lowest states cross where E_F = (0.30 − (0.14))/1 = 0.16 eV, from +1 to 0 and E_F = (0.65 − (0.30))/1 = 0.35 eV, from 0 to −1.

#### The Br-on-Se antisite, on site Se2

##### Charge +1

VASP printed this energy after each step of the relaxation, in eV, and then these last iterations.

```
   1 F= -.11618497E+04 E0= -.11618497E+04  d E =-.253331E-15  mag=    -0.0000
   1 F= -.11622907E+04 E0= -.11622907E+04  d E =-.116229E+04  mag=     0.0000
   2 F= -.11623213E+04 E0= -.11623213E+04  d E =-.116232E+04  mag=     0.0000
   3 F= -.11623274E+04 E0= -.11623274E+04  d E =-.116233E+04  mag=     0.0000
   4 F= -.11623231E+04 E0= -.11623231E+04  d E =-.116232E+04  mag=     0.0000
   5 F= -.11623267E+04 E0= -.11623267E+04  d E =-.116233E+04  mag=     0.0000
   6 F= -.11623254E+04 E0= -.11623254E+04  d E =-.116233E+04  mag=     0.0000
   7 F= -.11623360E+04 E0= -.11623360E+04  d E =-.116234E+04  mag=     0.0000
   8 F= -.11623353E+04 E0= -.11623353E+04  d E =-.116234E+04  mag=    -0.0000
   9 F= -.11623378E+04 E0= -.11623378E+04  d E =-.116234E+04  mag=    -0.0000
  10 F= -.11623331E+04 E0= -.11623331E+04  d E =-.116233E+04  mag=     0.0000
  11 F= -.11623376E+04 E0= -.11623376E+04  d E =-.116234E+04  mag=    -0.0000
  12 F= -.11623347E+04 E0= -.11623347E+04  d E =-.116233E+04  mag=    -0.0000
  13 F= -.11623388E+04 E0= -.11623388E+04  d E =-.116234E+04  mag=    -0.0000
  14 F= -.11623391E+04 E0= -.11623391E+04  d E =-.116234E+04  mag=    -0.0000
   1 F= -.11623382E+04 E0= -.11623382E+04  d E =-.782592E-17  mag=    -0.0000

       N       E                     dE             d eps       ncg     rms          rms(c)
...
DAV:   5    -0.116234368176E+04   -0.43540E-02   -0.13686E-01  1616   0.794E-01    0.693E-01
DAV:   6    -0.116234315940E+04    0.52237E-03   -0.76867E-03  1640   0.201E-01    0.554E-01
DAV:   7    -0.116234089204E+04    0.22674E-02   -0.18028E-03  1480   0.190E-01    0.348E-01
DAV:   8    -0.116233866414E+04    0.22279E-02   -0.36250E-03  1648   0.242E-01    0.143E-01
DAV:   9    -0.116233813959E+04    0.52455E-03   -0.32104E-03  1624   0.133E-01    0.109E-01
DAV:  10    -0.116233816965E+04   -0.30060E-04   -0.91391E-04  1408   0.472E-02
   1 F= -.11623382E+04 E0= -.11623382E+04  d E =-.782592E-17  mag=    -0.0000

  free  energy   TOTEN  =     -1162.33816965 eV
  energy  without entropy=    -1162.33816965  energy(sigma->0) =    -1162.33816965
```

At this charge every ion could keep its nominal one. It started from the perfect crystal's positions, slightly shaken. In 16 steps F fell by 0.49 eV, E0 ended at −1162.3382 eV, and the largest force ended at 0.046 eV/Å. The cell's moment is 0.00 μB, against 0.00 without the defect. The relaxation and the second sampling of k took 62 min of wall time on 16 CPU cores.

Its atoms are K 1 to 20, Mn 21 to 40, Se 41 to 51 and Br 52 to 88. These are the relaxed atoms nearest to the defect, and any others that moved far, with the moments that VASP found in their spheres.

| Atom | From the defect (Å) | Offset x, y, z (Å) | Moved (Å) | Moment (μB) |
|---|---|---|---|---|
| Br52 (the defect's) | 0.00 | 0.00 0.00 0.00 | 0.08 | 0.01 |
| Mn28 | 2.69 | −0.35 2.25 1.44 | 0.20 | −4.51 |
| Mn33 | 2.70 | −0.36 −2.28 1.40 | 0.19 | 4.50 |
| Mn21 | 2.82 | −1.99 −0.02 −2.00 | 0.23 | 4.57 |
| K9 | 3.59 | 2.42 2.13 −1.57 | 0.12 | 0.00 |
| K14 | 3.62 | 2.42 −2.17 −1.58 | 0.12 | 0.00 |
| Mn22 | 3.70 | 2.79 −0.03 2.42 | 0.11 | −4.49 |
| Br65 | 3.77 | −3.09 2.03 −0.75 | 0.11 | 0.00 |
| Br74 | 3.79 | −3.10 −2.05 −0.74 | 0.12 | 0.01 |
| Br67 | 3.83 | −0.37 1.97 −3.26 | 0.13 | −0.02 |
| Br76 | 3.84 | −0.38 −1.98 −3.27 | 0.13 | 0.02 |
| Br54 | 3.97 | 3.97 −0.02 0.18 | 0.09 | −0.02 |
| Se46 | 4.07 | 1.54 −2.12 3.12 | 0.04 | 0.02 |
| Se43 | 4.07 | 1.54 2.06 3.16 | 0.01 | −0.02 |

VASP's levels round the last filled one were these, in eV.

```
 spin component 1
 k-point     1 :       0.2300    0.2700   -0.2500
  band No.  band energies     occupation
    357      -0.2338      1.00000
    358      -0.1802      1.00000
    359      -0.1465      1.00000
    360      -0.1091      1.00000
    361       0.0133      1.00000
    362       0.1935      1.00000
    363       3.1804      0.00000
    364       3.4120      0.00000
    365       3.4213      0.00000
    366       3.4585      0.00000
    367       3.5480      0.00000
    368       3.5676      0.00000
 spin component 2
 k-point     1 :       0.2300    0.2700   -0.2500
  band No.  band energies     occupation
    357      -0.2278      1.00000
    358      -0.1908      1.00000
    359      -0.1329      1.00000
    360      -0.0076      1.00000
    361       0.0713      1.00000
    362       0.1739      1.00000
    363       3.1601      0.00000
    364       3.3078      0.00000
    365       3.4000      0.00000
    366       3.4641      0.00000
    367       3.5046      0.00000
    368       3.5498      0.00000
```

The mean potential at the atoms differs from the perfect cell's so that −0.001 eV is added to each, and the perfect cell's highest filled level, 0.230 eV, is taken away. The shares are from VASP's projections on the atoms.

| Spin | Band | Level (eV) | Filling | Atoms spanned | Largest shares |
|---|---|---|---|---|---|
| up | 362 | −0.04 | 1.00 | 8.3 | Se47 19%, Se41 18%, Mn23 15% |
| up | 363 | 2.95 | 0.00 | 10.8 | Mn34 19%, Mn24 18%, Mn36 8% |
| down | 362 | −0.06 | 1.00 | 15.7 | Se49 13%, Se50 11%, Mn38 10% |
| down | 363 | 2.93 | 0.00 | 10.8 | Mn39 18%, Mn29 16%, Mn21 14% |

VASP's potentials at the atoms were these, in eV.

```
       1 -15.9889       2 -15.9209       3 -15.7816       4 -15.9472       5 -15.7740
       6 -15.9689       7 -15.9866       8 -15.8040       9 -16.1191      10 -15.7817
      11 -15.9387      12 -15.9551      13 -15.7518      14 -16.1167      15 -15.7972
      16 -15.9616      17 -15.9960      18 -15.7805      19 -15.9429      20 -15.7494
      21 -79.5822      22 -78.9422      23 -78.7416      24 -79.6374      25 -79.0682
      26 -79.3394      27 -78.8819      28 -79.1729      29 -79.6296      30 -79.1256
      31 -79.2705      32 -78.8492      33 -79.1348      34 -79.6348      35 -79.1400
      36 -79.3401      37 -78.8813      38 -78.7488      39 -79.6455      40 -79.0686
      41 -60.5412      42 -60.9133      43 -60.7000      44 -60.5561      45 -60.8107
      46 -60.6698      47 -60.4076      48 -60.7860      49 -60.5324      50 -60.5667
      51 -60.8458      52 -70.2245      53 -69.1888      54 -69.1846      55 -69.2892
      56 -69.2947      57 -69.7518      58 -69.6870      59 -68.9794      60 -69.6011
      61 -69.0339      62 -69.2081      63 -69.0873      64 -69.3264      65 -69.4425
      66 -69.7539      67 -69.7696      68 -69.2072      69 -69.6119      70 -68.9472
      71 -69.2074      72 -69.0861      73 -69.3447      74 -69.4620      75 -69.7690
      76 -69.7443      77 -69.1981      78 -69.6008      79 -68.9136      80 -69.2666
      81 -69.1138      82 -69.2922      83 -69.3131      84 -69.7432      85 -69.6462
      86 -68.9951      87 -69.6219      88 -68.9154
```

The point-charge model gives +0.185 eV for the images. Beyond 6.26 Å the 56 far atoms' potentials differ from the model's by +0.008 V, with a scatter of 0.021 V. So E_corr = 0.185 − (+1)(0.008) = +0.177 eV.

E_defect − E_perfect = −1162.3382 − (−1161.6506) = −0.688 eV.

With the second sampling of k the same atoms gave this.

```
   1 F= -.11623663E+04 E0= -.11623663E+04  d E =-.286013E-11  mag=     0.0000
```

There the difference is −1162.3663 − (−1161.6801) = −0.686 eV. The error bar is √(0.001² + 0.021² + 0.004²), which is rounded to 0.02 eV.

Against the pure elements, with E_F = 0, E_f = −0.688 + (0.177) + (−14.157) − (−13.062) + (+1)(0.223) = −1.38 ± 0.02 eV. It becomes −1.38 + (0.05) − (−1.01) = −0.33 eV when Br-rich and −1.38 + (−2.34) − (−2.20) = −1.52 eV when Br-poor.

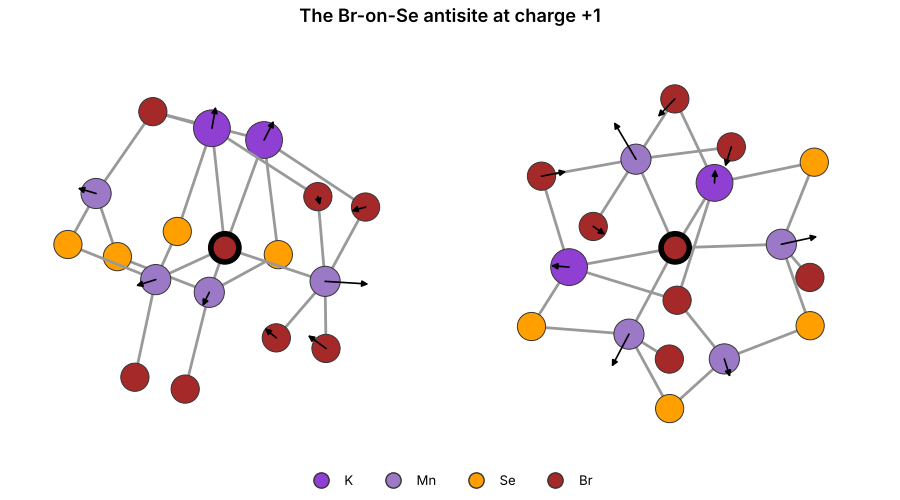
The relaxed atoms within 4.4 Å of the Br-on-Se antisite at charge +1, in two views. The defect's own atom has a thick black ring. An arrow starts at an atom's new place and shows the move that brought it there, 5 times enlarged, where that is over 0.1 Å.

##### Charge 0

VASP printed this energy after each step of the relaxation, in eV, and then these last iterations.

```
   1 F= -.11588512E+04 E0= -.11588512E+04  d E =-.848364E-15  mag=     1.0009
   1 F= -.11590686E+04 E0= -.11590686E+04  d E =-.115907E+04  mag=     1.0001
   2 F= -.11591243E+04 E0= -.11591243E+04  d E =-.115912E+04  mag=     1.0000
   3 F= -.11591477E+04 E0= -.11591477E+04  d E =-.115915E+04  mag=     1.0001
   4 F= -.11591353E+04 E0= -.11591353E+04  d E =-.115914E+04  mag=     0.9999
   5 F= -.11591614E+04 E0= -.11591614E+04  d E =-.115916E+04  mag=     1.0001
   6 F= -.11591665E+04 E0= -.11591665E+04  d E =-.115917E+04  mag=     0.9999
   7 F= -.11591651E+04 E0= -.11591651E+04  d E =-.115917E+04  mag=     0.9999
   8 F= -.11591706E+04 E0= -.11591706E+04  d E =-.115917E+04  mag=     1.0001
   9 F= -.11591672E+04 E0= -.11591672E+04  d E =-.115917E+04  mag=     1.0001
  10 F= -.11591742E+04 E0= -.11591742E+04  d E =-.115917E+04  mag=     1.0000
  11 F= -.11591750E+04 E0= -.11591750E+04  d E =-.115917E+04  mag=     1.0000
  12 F= -.11591730E+04 E0= -.11591730E+04  d E =-.115917E+04  mag=     1.0001
  13 F= -.11591753E+04 E0= -.11591753E+04  d E =-.115918E+04  mag=     1.0000
  14 F= -.11591717E+04 E0= -.11591717E+04  d E =-.115917E+04  mag=     0.9999
  15 F= -.11591767E+04 E0= -.11591767E+04  d E =-.115918E+04  mag=     1.0000
  16 F= -.11591742E+04 E0= -.11591742E+04  d E =-.115917E+04  mag=     1.0001
  17 F= -.11591772E+04 E0= -.11591772E+04  d E =-.115918E+04  mag=     1.0000
   1 F= -.11591772E+04 E0= -.11591772E+04  d E =-.732495E-07  mag=     1.0000

       N       E                     dE             d eps       ncg     rms          rms(c)
DAV:   1    -0.115917718119E+04   -0.11592E+04   -0.37573E-04   920   0.994E-02    0.340E-02
DAV:   2    -0.115917719746E+04   -0.16269E-04   -0.27415E-04   848   0.392E-02    0.304E-02
DAV:   3    -0.115917719183E+04    0.56309E-05   -0.44766E-05   800   0.124E-02    0.183E-02
DAV:   4    -0.115917718674E+04    0.50905E-05   -0.72461E-06   800   0.800E-03
   1 F= -.11591772E+04 E0= -.11591772E+04  d E =-.732495E-07  mag=     1.0000

  free  energy   TOTEN  =     -1159.17718674 eV
  energy  without entropy=    -1159.17718666  energy(sigma->0) =    -1159.17718670
```

It started from PET-MAD's structure, with the bonds round one or two ions bent to hold the extra charge, slightly shaken. In 19 steps F fell by 0.33 eV, E0 ended at −1159.1772 eV, and the largest force ended at 0.081 eV/Å. The cell's moment is 1.00 μB, against 0.00 without the defect. The relaxation and the second sampling of k took 75 min of wall time on 16 CPU cores.

Its atoms are K 1 to 20, Mn 21 to 40, Se 41 to 51 and Br 52 to 88. These are the relaxed atoms nearest to the defect, and any others that moved far, with the moments that VASP found in their spheres.

| Atom | From the defect (Å) | Offset x, y, z (Å) | Moved (Å) | Moment (μB) |
|---|---|---|---|---|
| Br52 (the defect's) | 0.00 | 0.00 0.00 0.00 | 0.09 | 0.01 |
| Mn28 | 2.68 | −0.37 2.24 1.42 | 0.20 | −4.49 |
| Mn33 | 2.70 | −0.39 −2.29 1.38 | 0.19 | 4.50 |
| Mn21 | 2.86 | −2.02 −0.02 −2.02 | 0.23 | 4.62 |
| K9 | 3.60 | 2.41 2.13 −1.62 | 0.15 | 0.00 |
| Mn22 | 3.62 | 2.73 −0.02 2.38 | 0.08 | −4.49 |
| K14 | 3.64 | 2.41 −2.18 −1.62 | 0.16 | 0.01 |
| Br65 | 3.78 | −3.09 2.04 −0.74 | 0.16 | 0.00 |
| Br74 | 3.78 | −3.07 −2.09 −0.72 | 0.19 | 0.01 |
| Br67 | 3.88 | −0.39 2.03 −3.28 | 0.08 | −0.02 |
| Br76 | 3.89 | −0.40 −2.05 −3.28 | 0.08 | 0.02 |
| Br54 | 3.95 | 3.95 −0.02 0.16 | 0.07 | −0.02 |
| Se46 | 4.05 | 1.51 −2.12 3.11 | 0.03 | 0.02 |
| Se43 | 4.07 | 1.50 2.07 3.16 | 0.04 | −0.02 |

VASP's levels round the last filled one were these, in eV.

```
 spin component 1
 k-point     1 :       0.2300    0.2700   -0.2500
  band No.  band energies     occupation
    358      -0.1962      1.00000
    359      -0.1614      1.00000
    360      -0.1091      1.00000
    361      -0.0190      1.00000
    362       0.1909      1.00000
    363       3.1355      1.00000
    364       3.4430      0.00000
    365       3.5776      0.00000
    366       3.5911      0.00000
    367       3.6176      0.00000
    368       3.6386      0.00000
    369       3.6710      0.00000
 spin component 2
 k-point     1 :       0.2300    0.2700   -0.2500
  band No.  band energies     occupation
    357      -0.1999      1.00000
    358      -0.1836      1.00000
    359      -0.0781      1.00000
    360      -0.0113      1.00000
    361       0.1289      1.00000
    362       0.2450      1.00000
    363       3.2738      0.00000
    364       3.4040      0.00000
    365       3.4873      0.00000
    366       3.5499      0.00000
    367       3.6059      0.00000
    368       3.6173      0.00000
```

The mean potential at the atoms differs from the perfect cell's so that −0.019 eV is added to each, and the perfect cell's highest filled level, 0.230 eV, is taken away. The shares are from VASP's projections on the atoms.

| Spin | Band | Level (eV) | Filling | Atoms spanned | Largest shares |
|---|---|---|---|---|---|
| up | 363 | 2.89 | 1.00 | 15 | Mn34 14%, Mn24 12%, Mn26 8% |
| up | 364 | 3.19 | 0.00 | 10.4 | Mn34 17%, Mn28 16%, Mn24 14% |
| down | 362 | 0.00 | 1.00 | 16.8 | Mn36 11%, Se50 10%, Mn26 10% |
| down | 363 | 3.02 | 0.00 | 13.3 | Mn21 14%, Mn39 14%, Mn29 13% |

The orbital that holds the electron, or part of it, spans 15 atoms and lies near the conduction band's edge, so the electron has gone to the band. From this start the defect doesn't localise that carrier, so this isn't counted as a charge state of its own. The carrier is taken as free, which leaves out any weaker binding.

##### Its transition levels

Only charge +1 counts as a state of its own, so no level is found.

### Self-trapping

A carrier can trap itself in the perfect crystal, if the ions' relaxation pays for its confinement. To test that, it's added to the perfect supercell and started on one ion of the kind that makes up its band's edge, which needn't be the best site.

#### An added hole

VASP printed this energy after each step of the relaxation, in eV, and then these last iterations.

```
   1 F= -.11616978E+04 E0= -.11616924E+04  d E =-.106995E-01  mag=    -0.2500
   1 F= -.11618647E+04 E0= -.11618592E+04  d E =-.116186E+04  mag=    -0.2122
   2 F= -.11618808E+04 E0= -.11618754E+04  d E =-.116188E+04  mag=    -0.2467
   3 F= -.11618759E+04 E0= -.11618706E+04  d E =-.116188E+04  mag=    -0.2396
   4 F= -.11618832E+04 E0= -.11618779E+04  d E =-.116188E+04  mag=    -0.2748
   5 F= -.11618660E+04 E0= -.11618610E+04  d E =-.116187E+04  mag=    -0.3742
   6 F= -.11618871E+04 E0= -.11618821E+04  d E =-.116189E+04  mag=    -0.3732
   7 F= -.11618888E+04 E0= -.11618841E+04  d E =-.116189E+04  mag=    -0.4547
   8 F= -.11618887E+04 E0= -.11618844E+04  d E =-.116189E+04  mag=    -0.5473
   9 F= -.11618695E+04 E0= -.11618673E+04  d E =-.116187E+04  mag=    -0.8410
  10 F= -.11618869E+04 E0= -.11618841E+04  d E =-.116189E+04  mag=    -0.7553
  11 F= -.11618782E+04 E0= -.11618741E+04  d E =-.116188E+04  mag=    -0.5587
  12 F= -.11618919E+04 E0= -.11618890E+04  d E =-.116189E+04  mag=    -0.7514
  13 F= -.11618929E+04 E0= -.11618905E+04  d E =-.116189E+04  mag=    -0.8197
   1 F= -.11618919E+04 E0= -.11618898E+04  d E =-.422253E-02  mag=    -0.8396

       N       E                     dE             d eps       ncg     rms          rms(c)
...
DAV:   5    -0.116189434996E+04    0.86222E-03   -0.14950E-01  1640   0.843E-01    0.895E-01
DAV:   6    -0.116189357835E+04    0.77161E-03   -0.10330E-02  1768   0.281E-01    0.601E-01
DAV:   7    -0.116189284452E+04    0.73383E-03   -0.38244E-03  1464   0.167E-01    0.370E-01
DAV:   8    -0.116189216928E+04    0.67524E-03   -0.17567E-03  1464   0.125E-01    0.161E-01
DAV:   9    -0.116189195821E+04    0.21107E-03   -0.71996E-04  1120   0.897E-02    0.939E-02
DAV:  10    -0.116189189456E+04    0.63647E-04   -0.29069E-04   880   0.544E-02
   1 F= -.11618919E+04 E0= -.11618898E+04  d E =-.422253E-02  mag=    -0.8396

  free  energy   TOTEN  =     -1161.89189456 eV
  energy  without entropy=    -1161.88767202  energy(sigma->0) =    -1161.88978329
```

It started from the perfect crystal's positions, with the bonds round one or two ions bent to hold the extra charge, slightly shaken. In 15 steps F fell by 0.19 eV, E0 ended at −1161.8898 eV, and the largest force ended at 0.035 eV/Å. The cell's moment is −0.84 μB, against 0.00 without the defect. The relaxation and the second sampling of k took 56 min of wall time on 16 CPU cores.

Its atoms are K 1 to 20, Mn 21 to 40, Se 41 to 52 and Br 53 to 88. None ended more than 0.12 Å from its place in the perfect crystal.

VASP's levels round the last filled one were these, in eV.

```
 spin component 1
 k-point     1 :       0.2300    0.2700   -0.2500
  band No.  band energies     occupation
    356      -0.2280      1.00000
    357      -0.1989      1.00000
    358      -0.1931      1.00000
    359      -0.0791      1.00000
    360       0.0301      1.00000
    361       0.1463      1.00000
    362       0.2495      0.08044
    363       3.1763      0.00000
    364       3.4113      0.00000
    365       3.4141      0.00000
    366       3.4683      0.00000
    367       3.5380      0.00000
 spin component 2
 k-point     1 :       0.2300    0.2700   -0.2500
  band No.  band energies     occupation
    357      -0.2237      1.00000
    358      -0.2159      1.00000
    359      -0.0890      1.00000
    360       0.0198      1.00000
    361       0.1045      1.00000
    362       0.2099      0.91956
    363       3.1309      0.00000
    364       3.3454      0.00000
    365       3.3578      0.00000
    366       3.4040      0.00000
    367       3.4850      0.00000
    368       3.5132      0.00000
```

The mean potential at the atoms differs from the perfect cell's so that +0.026 eV is added to each, and the perfect cell's highest filled level, 0.230 eV, is taken away. The shares are from VASP's projections on the atoms.

| Spin | Band | Level (eV) | Filling | Atoms spanned | Largest shares |
|---|---|---|---|---|---|
| up | 361 | −0.06 | 1.00 | 15.1 | Se47 11%, Se42 10%, Mn33 10% |
| up | 362 | 0.05 | 0.08 | 16.2 | Se48 11%, Se41 9%, Se42 9% |
| down | 362 | 0.01 | 0.92 | 16.7 | Se45 10%, Se51 9%, Se44 9% |
| down | 363 | 2.93 | 0.00 | 10.9 | Mn29 17%, Mn39 16%, Mn31 12% |

The orbital that holds the hole, or part of it, spans 16.2 atoms and lies near the valence band's edge, so the hole has gone to the band. It didn't trap itself from this one start, though another start might find a trapped state.

#### An added electron

VASP printed this energy after each step of the relaxation, in eV, and then these last iterations.

```
   1 F= -.11582523E+04 E0= -.11582523E+04  d E =-.432988E-10  mag=     1.0000
   1 F= -.11584509E+04 E0= -.11584509E+04  d E =-.115845E+04  mag=     0.9958
   2 F= -.11584843E+04 E0= -.11584843E+04  d E =-.115848E+04  mag=     0.9925
   3 F= -.11584872E+04 E0= -.11584872E+04  d E =-.115849E+04  mag=     1.0114
   4 F= -.11584843E+04 E0= -.11584843E+04  d E =-.115848E+04  mag=     0.9974
   5 F= -.11584958E+04 E0= -.11584958E+04  d E =-.115850E+04  mag=     0.9971
   6 F= -.11584962E+04 E0= -.11584962E+04  d E =-.115850E+04  mag=     1.0025
   7 F= -.11584997E+04 E0= -.11584997E+04  d E =-.115850E+04  mag=     0.9987
   8 F= -.11584943E+04 E0= -.11584943E+04  d E =-.115849E+04  mag=     1.0015
   9 F= -.11585013E+04 E0= -.11585013E+04  d E =-.115850E+04  mag=     1.0005
  10 F= -.11584958E+04 E0= -.11584958E+04  d E =-.115850E+04  mag=     1.0023
  11 F= -.11585001E+04 E0= -.11585001E+04  d E =-.115850E+04  mag=     0.9997
  12 F= -.11584955E+04 E0= -.11584955E+04  d E =-.115850E+04  mag=     0.9981
   1 F= -.11584956E+04 E0= -.11584956E+04  d E =-.112936E-09  mag=     1.0000

       N       E                     dE             d eps       ncg     rms          rms(c)
DAV:   1    -0.115849558776E+04   -0.11585E+04   -0.77505E-04  1192   0.137E-01    0.538E-02
DAV:   2    -0.115849562300E+04   -0.35246E-04   -0.59321E-04  1184   0.586E-02    0.401E-02
DAV:   3    -0.115849561137E+04    0.11636E-04   -0.30080E-05   848   0.148E-02    0.309E-02
DAV:   4    -0.115849558505E+04    0.26316E-04   -0.24462E-05   840   0.197E-02
   1 F= -.11584956E+04 E0= -.11584956E+04  d E =-.112936E-09  mag=     1.0000

  free  energy   TOTEN  =     -1158.49558505 eV
  energy  without entropy=    -1158.49558505  energy(sigma->0) =    -1158.49558505
```

It started from the perfect crystal's positions, with the bonds round one or two ions bent to hold the extra charge, slightly shaken. In 14 steps F fell by 0.24 eV, E0 ended at −1158.4956 eV, and the largest force ended at 0.102 eV/Å. The cell's moment is 1.00 μB, against 0.00 without the defect. The relaxation and the second sampling of k took 55 min of wall time on 16 CPU cores.

Its atoms are K 1 to 20, Mn 21 to 40, Se 41 to 52 and Br 53 to 88. None ended more than 0.10 Å from its place in the perfect crystal.

VASP's levels round the last filled one were these, in eV.

```
 spin component 1
 k-point     1 :       0.2300    0.2700   -0.2500
  band No.  band energies     occupation
    358      -0.1870      1.00000
    359      -0.0634      1.00000
    360       0.0614      1.00000
    361       0.0999      1.00000
    362       0.2019      1.00000
    363       3.1200      1.00000
    364       3.4870      0.00000
    365       3.5932      0.00000
    366       3.6034      0.00000
    367       3.6321      0.00000
    368       3.6989      0.00000
    369       3.7254      0.00000
 spin component 2
 k-point     1 :       0.2300    0.2700   -0.2500
  band No.  band energies     occupation
    357      -0.1808      1.00000
    358      -0.1522      1.00000
    359      -0.0335      1.00000
    360       0.0791      1.00000
    361       0.1484      1.00000
    362       0.2541      1.00000
    363       3.2916      0.00000
    364       3.4963      0.00000
    365       3.5088      0.00000
    366       3.5564      0.00000
    367       3.6566      0.00000
    368       3.6733      0.00000
```

The mean potential at the atoms differs from the perfect cell's so that −0.017 eV is added to each, and the perfect cell's highest filled level, 0.230 eV, is taken away. The shares are from VASP's projections on the atoms.

| Spin | Band | Level (eV) | Filling | Atoms spanned | Largest shares |
|---|---|---|---|---|---|
| up | 363 | 2.87 | 1.00 | 11.3 | Mn24 18%, Mn34 18%, Mn29 8% |
| up | 364 | 3.24 | 0.00 | 11.9 | Mn34 14%, Mn36 14%, Mn26 13% |
| down | 362 | 0.01 | 1.00 | 17.2 | Mn26 10%, Se45 10%, Mn36 10% |
| down | 363 | 3.05 | 0.00 | 11.8 | Mn39 18%, Mn29 17%, Mn21 7% |

The orbital that holds the electron, or part of it, spans 11.3 atoms and lies near the conduction band's edge, so the electron has gone to the band. It didn't trap itself from this one start, though another start might find a trapped state.

### All the formation energies

| Defect | Charge | Br-rich (eV) | Br-poor (eV) | Error bar (eV) |
|---|---|---|---|---|
| K vacancy | +1 | 0.85 | 2.05 | 0.14 |
| K vacancy | 0 | 0.95 | 2.15 | 0.02 |
| K vacancy | −1 | 1.04 | 2.23 | 0.04 |
| K interstitial | +1 | −0.07 | −1.26 | 0.04 |
| K-on-Mn antisite | −1 | 0.89 | 2.09 | 0.06 |
| Mn vacancy | −2 | 2.32 | 4.71 | 0.15 |
| Mn interstitial | +2 | 0.53 | −1.85 | 0.27 |
| Mn interstitial | +1 | 2.52 | 0.13 | 0.09 |
| Mn interstitial | 0 | 4.55 | 2.16 | 0.02 |
| Mn-on-K antisite | +1 | 0.12 | −1.07 | 0.06 |
| Mn-on-K antisite | 0 | 2.41 | 1.22 | 0.01 |
| Se vacancy | +2 | 1.09 | −1.30 | 0.11 |
| Se vacancy | +1 | 2.64 | 0.26 | 0.06 |
| Se vacancy | 0 | 4.09 | 1.71 | 0.03 |
| Se vacancy | −1 | 6.67 | 4.28 | 0.07 |
| Se interstitial | +1 | 0.66 | 3.05 | 0.08 |
| Se interstitial | 0 | 0.74 | 3.13 | 0.01 |
| Se interstitial | −1 | 4.59 | 6.98 | 0.09 |
| Se interstitial | −2 | 5.28 | 7.67 | 0.20 |
| Se-on-Br antisite | 0 | 0.48 | 1.67 | 0.01 |
| Se-on-Br antisite | −1 | 0.91 | 2.10 | 0.05 |
| Br vacancy | +1 | −0.07 | −1.26 | 0.06 |
| Br vacancy | 0 | 3.39 | 2.20 | 0.02 |
| Br vacancy | −1 | 5.64 | 4.45 | 0.06 |
| Br interstitial | +1 | 1.14 | 2.34 | 0.13 |
| Br interstitial | 0 | 1.31 | 2.50 | 0.01 |
| Br interstitial | −1 | 1.65 | 2.85 | 0.03 |
| Br-on-Se antisite | +1 | −0.33 | −1.52 | 0.02 |

These are for a Fermi level at the valence band's top, and each grows by its charge times the Fermi level.

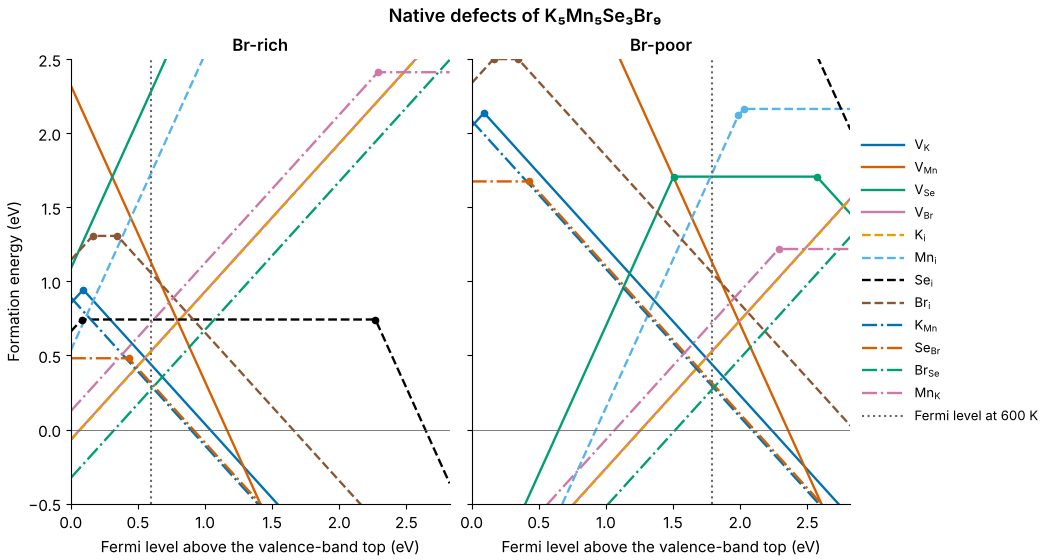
Each defect's formation energy against the Fermi level, in the lowest of the charge states that gave an energy, under Br-rich and Br-poor conditions. A line's slope is the charge, and a dot is a transition level. Vacancies (V) are solid, interstitials (i) dashed and antisites dash-dotted. The dotted line is the Fermi level at which the undoped crystal is neutral at 600 K. Lines above 2.5 eV or below −0.5 eV are cut off.

| Defect | Transition levels (eV above the valence band's top) |
|---|---|
| K vacancy | (+1/−1) at 0.09 ± 0.07 |
| K interstitial | +1 throughout, of the charges tried |
| K-on-Mn antisite | −1 throughout, of the charges tried |
| Mn vacancy | −2 throughout, of the charges tried |
| Mn interstitial | (+2/+1) at 1.99 ± 0.28; (+1/0) at 2.03 ± 0.09 |
| Se vacancy | (+2/0) at 1.50 ± 0.06; (0/−1) at 2.57 ± 0.06 |
| Se interstitial | (+1/0) at 0.08 ± 0.08; (0/−2) at 2.27 ± 0.10 |
| Se-on-Br antisite | (0/−1) at 0.43 ± 0.05 |
| Br vacancy | +1 throughout, of the charges tried |
| Br interstitial | (+1/0) at 0.16 ± 0.13; (0/−1) at 0.35 ± 0.03 (at +1 a hole is on a host Se 3.4 Å away) (at 0 the hole is on a host Se 3.2 Å away) |
| Br-on-Se antisite | +1 throughout, of the charges tried |
| Mn-on-K antisite | (+1/0) at 2.29 ± 0.06 |

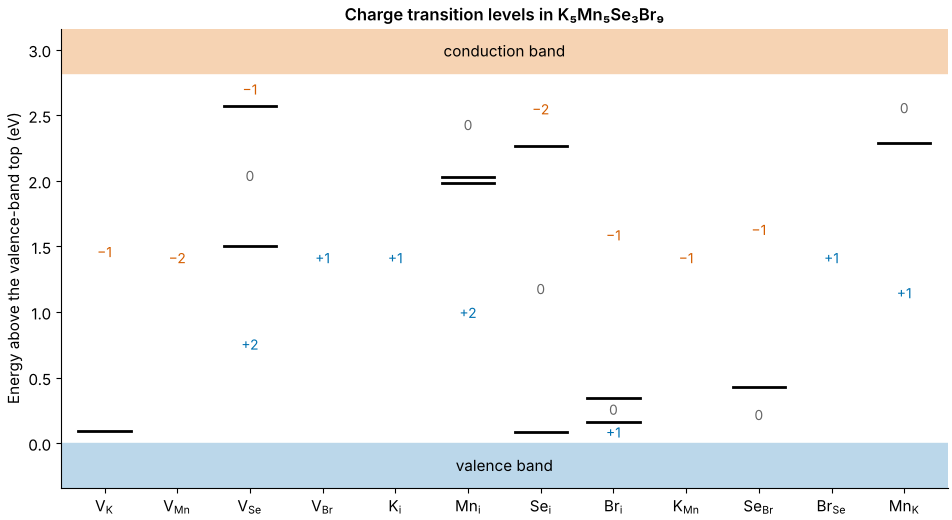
Each defect's transition levels in the gap, as black bars, with the charge that it takes for a Fermi level between them. Only some charges were tried, so a level can be missing, most of all for a dear defect. A defect without a bar keeps one of those charges across the gap, and a range too narrow for a label has none.

### Disorder that keeps the composition

A set of defects that changes neither the composition nor the charge has an energy that depends on no chemical potential or band edge. Its members are far apart, and take the cheapest of their calculated charges that cancel, one for each kind. Where a charge gave no energy, that can force unlikely ones, and the sum is only an upper bound. In its error bar their changes with k add with their signs.

| Set | Defects | Their E_f against the pure elements (eV) | Sum (eV) | For each defect (eV) |
|---|---|---|---|---|
| Se–Br exchange | Se-on-Br antisite at −1, Br-on-Se antisite at +1 | (1.97) + (−1.38) | 0.58 ± 0.05 | 0.29 |
| K Frenkel pair | K vacancy at −1, K interstitial at +1 | (3.87) + (−2.91) | 0.97 ± 0.06 | 0.48 |
| K–Mn exchange | K-on-Mn antisite at −1, Mn-on-K antisite at +1 | (0.39) + (0.62) | 1.02 ± 0.08 | 0.51 |
| Br Frenkel pair | Br vacancy at +1, Br interstitial at −1 | (0.94) + (0.65) | 1.59 ± 0.07 | 0.79 |
| Schottky set | 9 × Br vacancy at +1, 5 × K vacancy at −1, 5 × Mn vacancy at −2, 3 × Se vacancy at +2 | 9 × (0.94) + 5 × (3.87) + 5 × (4.66) + 3 × (1.04), with 22 atoms returned to the crystal at −1.581 each | 19.44 ± 0.96 | 0.88 |
| Mn Frenkel pair | Mn vacancy at −2, Mn interstitial at +2 | (4.66) + (−1.80) | 2.86 ± 0.31 | 1.43 |
| Se Frenkel pair | Se vacancy at 0, Se interstitial at 0 | (4.04) + (0.79) | 4.84 ± 0.04 | 2.42 |

### A larger supercell

The error bars leave out the supercell's size, so the leading defects were relaxed again in 132 atoms, a cell with edges of 15.07, 16.98 and 17.18 Å. Only the directions in which it grew are tested. Each started from the smaller cell's displacements, with the k-point (0.230, −0.188, −0.208).

The perfect supercell's runs took 109 min of wall time on 16 CPU cores. VASP's last iterations for it, and its energy in eV, were these.

```
       N       E                     dE             d eps       ncg     rms          rms(c)
DAV:   1    -0.174261941536E+04   -0.17426E+04   -0.46330E+00  2904   0.943E+00    0.272E+00
DAV:   2    -0.174261605573E+04    0.33596E-02   -0.55926E-01  2368   0.178E+00    0.172E+00
DAV:   3    -0.174255413188E+04    0.61924E-01   -0.71030E-02  2936   0.947E-01    0.963E-01
DAV:   4    -0.174252662593E+04    0.27506E-01   -0.99406E-02  2672   0.908E-01    0.439E-01
DAV:   5    -0.174252865399E+04   -0.20281E-02   -0.36684E-02  2408   0.348E-01    0.361E-01
DAV:   6    -0.174252858774E+04    0.66257E-04   -0.16712E-03  2088   0.825E-02
   1 F= -.17425286E+04 E0= -.17425286E+04  d E =-.324937E-21  mag=    -0.0000

  free  energy   TOTEN  =     -1742.52858774 eV
  energy  without entropy=    -1742.52858774  energy(sigma->0) =    -1742.52858774
```

It printed this electrostatic potential at each atom, as an electron's energy in eV. Its atoms are K 1 to 30, Mn 31 to 60, Se 61 to 78 and Br 79 to 132.

```
       1 -16.0326       2 -16.0682       3 -15.8053       4 -15.9573       5 -15.8684
       6 -16.0304       7 -16.0677       8 -15.8025       9 -15.9571      10 -15.8713
      11 -16.0360      12 -16.0678      13 -15.8039      14 -15.9605      15 -15.8664
      16 -16.0279      17 -16.0668      18 -15.7997      19 -15.9593      20 -15.8620
      21 -16.0263      22 -16.0664      23 -15.7989      24 -15.9590      25 -15.8646
      26 -16.0366      27 -16.0684      28 -15.8056      29 -15.9602      30 -15.8664
      31 -79.2909      32 -78.8841      33 -78.7219      34 -79.7044      35 -79.1358
      36 -79.2875      37 -78.8805      38 -78.7265      39 -79.7037      40 -79.1388
      41 -79.2914      42 -78.8844      43 -78.7237      44 -79.7049      45 -79.1365
      46 -79.2888      47 -78.8823      48 -78.7263      49 -79.7061      50 -79.1329
      51 -79.2853      52 -78.8807      53 -78.7304      54 -79.7079      55 -79.1350
      56 -79.2912      57 -78.8864      58 -78.7232      59 -79.7070      60 -79.1355
      61 -60.5604      62 -60.4310      63 -60.8342      64 -60.5581      65 -60.4245
      66 -60.8336      67 -60.5619      68 -60.4267      69 -60.8359      70 -60.5628
      71 -60.4298      72 -60.8417      73 -60.5600      74 -60.4286      75 -60.8393
      76 -60.5617      77 -60.4328      78 -60.8330      79 -69.3059      80 -69.1104
      81 -69.4048      82 -69.3035      83 -69.8027      84 -69.7256      85 -69.0497
      86 -69.6693      87 -68.9537      88 -69.3082      89 -69.1073      90 -69.4062
      91 -69.3017      92 -69.8023      93 -69.7284      94 -69.0556      95 -69.6701
      96 -68.9493      97 -69.3081      98 -69.1092      99 -69.4046     100 -69.3015
     101 -69.8049     102 -69.7270     103 -69.0541     104 -69.6689     105 -68.9552
     106 -69.3076     107 -69.1042     108 -69.4027     109 -69.3063     110 -69.8029
     111 -69.7291     112 -69.0531     113 -69.6674     114 -68.9515     115 -69.3113
     116 -69.1036     117 -69.4040     118 -69.3035     119 -69.8032     120 -69.7299
     121 -69.0582     122 -69.6699     123 -68.9474     124 -69.3090     125 -69.1115
     126 -69.4043     127 -69.3006     128 -69.8045     129 -69.7249     130 -69.0540
     131 -69.6692     132 -68.9559
```

#### The K-on-Mn antisite at −1

VASP's energies, step by step, were these.

```
   1 F= -.17342538E+04 E0= -.17342538E+04  d E =-.398091E-21  mag=     5.0000
   1 F= -.17343798E+04 E0= -.17343798E+04  d E =-.173438E+04  mag=     5.0000
   2 F= -.17344081E+04 E0= -.17344081E+04  d E =-.173441E+04  mag=     5.0000
   3 F= -.17344192E+04 E0= -.17344192E+04  d E =-.173442E+04  mag=     5.0000
   4 F= -.17344237E+04 E0= -.17344237E+04  d E =-.173442E+04  mag=     5.0000
   5 F= -.17344207E+04 E0= -.17344207E+04  d E =-.173442E+04  mag=     5.0000
   6 F= -.17344266E+04 E0= -.17344266E+04  d E =-.173443E+04  mag=     5.0000
   7 F= -.17344237E+04 E0= -.17344237E+04  d E =-.173442E+04  mag=     5.0000
   8 F= -.17344298E+04 E0= -.17344298E+04  d E =-.173443E+04  mag=     5.0000
   9 F= -.17344252E+04 E0= -.17344252E+04  d E =-.173443E+04  mag=     5.0000
  10 F= -.17344309E+04 E0= -.17344309E+04  d E =-.173443E+04  mag=     5.0000
  11 F= -.17344201E+04 E0= -.17344201E+04  d E =-.173442E+04  mag=     5.0000
  12 F= -.17344318E+04 E0= -.17344318E+04  d E =-.173443E+04  mag=     5.0000
  13 F= -.17344317E+04 E0= -.17344317E+04  d E =-.173443E+04  mag=     5.0000
   1 F= -.17344299E+04 E0= -.17344299E+04  d E =-.514314E-58  mag=     5.0000

  free  energy   TOTEN  =     -1734.42992412 eV
  energy  without entropy=    -1734.42992412  energy(sigma->0) =    -1734.42992412
```

Its potentials at the atoms were these. Its atoms are K 1 to 31, Mn 32 to 60, Se 61 to 78 and Br 79 to 132.

```
       1 -16.1487       2 -15.9957       3 -15.9878       4 -16.1519       5 -15.8344
       6 -16.1270       7 -16.1199       8 -15.9271       9 -15.8931      10 -15.9601
      11 -15.8928      12 -15.9659      13 -15.9101      14 -16.0440      15 -15.9354
      16 -16.0731      17 -16.0982      18 -15.9532      19 -16.0127      20 -15.9445
      21 -16.0811      22 -15.9986      23 -15.9278      24 -16.0601      25 -15.8285
      26 -15.5519      27 -15.8664      28 -15.9857      29 -15.8817      30 -15.8812
      31 -15.9360      32 -79.3380      33 -79.0136      34 -78.8498      35 -79.6725
      36 -79.0566      37 -79.3848      38 -79.0144      39 -78.8577      40 -79.7297
      41 -79.0537      42 -79.3097      43 -78.9638      44 -78.8703      45 -79.6887
      46 -79.1583      47 -79.2124      48 -78.9984      49 -78.8449      50 -79.6148
      51 -79.1739      52 -79.3794      53 -79.0100      54 -78.7566      55 -79.1387
      56 -79.3438      57 -78.9654      58 -78.8244      59 -79.5946      60 -79.1583
      61 -60.6963      62 -60.5242      63 -60.8224      64 -60.6990      65 -60.5586
      66 -60.8746      67 -60.6892      68 -60.4776      69 -60.8083      70 -60.6579
      71 -60.5983      72 -60.4734      73 -60.6339      74 -60.5361      75 -60.8796
      76 -60.6742      77 -60.5054      78 -60.8438      79 -69.2823      80 -69.2539
      81 -69.3560      82 -69.4151      83 -69.8585      84 -69.7749      85 -69.1953
      86 -69.6466      87 -69.0195      88 -69.3152      89 -69.2302      90 -69.3738
      91 -69.4014      92 -69.8793      93 -69.7592      94 -69.2121      95 -69.3282
      96 -69.0366      97 -69.3296      98 -69.2152      99 -69.4617     100 -69.4150
     101 -69.5686     102 -69.5870     103 -69.1809     104 -69.7118     105 -69.0965
     106 -69.2292     107 -69.2335     108 -69.4803     109 -69.4074     110 -69.8309
     111 -69.5624     112 -69.1507     113 -69.7139     114 -69.0730     115 -68.5314
     116 -69.2412     117 -69.3831     118 -69.3524     119 -69.8236     120 -69.7668
     121 -69.0405     122 -69.3427     123 -69.0466     124 -69.2101     125 -69.2296
     126 -69.4548     127 -69.3724     128 -69.4999     129 -69.7841     130 -69.1336
     131 -69.6480     132 -69.0717
```

The difference from the perfect cell is −1734.4299 − (−1742.5286) = 8.099 eV, and E_corr = 0.163 − (−1)(0.029) = +0.192 eV. So the formation energy changes by (8.291) − (8.321) = −0.03 eV. The relaxation took 56 min of wall time on 16 CPU cores.

#### The Br-on-Se antisite at +1

VASP's energies, step by step, were these.

```
   1 F= -.17431017E+04 E0= -.17431017E+04  d E =-.279341E-23  mag=    -0.0000
   1 F= -.17431621E+04 E0= -.17431621E+04  d E =-.174316E+04  mag=    -0.0000
   2 F= -.17431767E+04 E0= -.17431767E+04  d E =-.174318E+04  mag=    -0.0000
   3 F= -.17431762E+04 E0= -.17431762E+04  d E =-.174318E+04  mag=    -0.0000
   4 F= -.17431816E+04 E0= -.17431816E+04  d E =-.174318E+04  mag=    -0.0000
   5 F= -.17431620E+04 E0= -.17431620E+04  d E =-.174316E+04  mag=    -0.0000
   6 F= -.17431835E+04 E0= -.17431835E+04  d E =-.174318E+04  mag=    -0.0000
   7 F= -.17431842E+04 E0= -.17431842E+04  d E =-.174318E+04  mag=    -0.0000
   8 F= -.17431848E+04 E0= -.17431848E+04  d E =-.174318E+04  mag=    -0.0000
   9 F= -.17431772E+04 E0= -.17431772E+04  d E =-.174318E+04  mag=    -0.0000
  10 F= -.17431854E+04 E0= -.17431854E+04  d E =-.174319E+04  mag=     0.0000
  11 F= -.17431832E+04 E0= -.17431832E+04  d E =-.174318E+04  mag=     0.0000
  12 F= -.17431862E+04 E0= -.17431862E+04  d E =-.174319E+04  mag=    -0.0000
   1 F= -.17431863E+04 E0= -.17431863E+04  d E =-.346178E-21  mag=    -0.0000

  free  energy   TOTEN  =     -1743.18634878 eV
  energy  without entropy=    -1743.18634878  energy(sigma->0) =    -1743.18634878
```

Its potentials at the atoms were these. Its atoms are K 1 to 30, Mn 31 to 60, Se 61 to 77 and Br 78 to 132.

```
       1 -15.9265       2 -15.9624       3 -15.7986       4 -16.1999       5 -15.8585
       6 -16.0314       7 -15.9684       8 -15.8129       9 -15.9661      10 -15.7794
      11 -15.9477      12 -15.9833      13 -15.7518      14 -15.8934      15 -15.8102
      16 -15.8878      17 -16.0244      18 -15.7977      19 -15.8902      20 -15.8654
      21 -16.0810      22 -15.9843      23 -15.8006      24 -15.9434      25 -15.7500
      26 -16.0321      27 -16.0395      28 -15.7931      29 -16.1790      30 -15.7420
      31 -79.2574      32 -78.8289      33 -79.1962      34 -79.6736      35 -79.0574
      36 -79.3615      37 -78.9225      38 -78.7702      39 -79.6675      40 -79.0679
      41 -79.2620      42 -78.8400      43 -78.6617      44 -79.6376      45 -79.1131
      46 -79.2357      47 -78.8171      48 -78.6681      49 -79.6357      50 -79.1759
      51 -79.6292      52 -79.0117      53 -78.7645      54 -79.6498      55 -79.1626
      56 -79.3794      57 -78.9204      58 -79.2247      59 -79.6558      60 -79.0758
      61 -60.7490      62 -60.3809      63 -60.7760      64 -60.5742      65 -60.6065
      66 -60.8268      67 -60.4844      68 -60.3950      69 -60.7950      70 -60.4775
      71 -60.3586      72 -60.7896      73 -60.5430      74 -60.9300      75 -60.7431
      76 -60.5900      77 -60.8595      78 -69.2548      79 -69.0563      80 -69.3043
      81 -69.4926      82 -69.7656      83 -69.7939      84 -69.2716      85 -69.6230
      86 -68.9032      87 -69.2989      88 -69.1448      89 -69.3154      90 -69.3136
      91 -69.8041      92 -69.6525      93 -69.0334      94 -69.6355      95 -68.9585
      96 -69.1828      97 -69.0780      98 -69.3478      99 -69.2941     100 -69.7470
     101 -69.6455     102 -68.9736     103 -69.5843     104 -69.0843     105 -69.2369
     106 -69.0626     107 -69.4024     108 -69.2741     109 -69.7508     110 -69.6425
     111 -68.9780     112 -69.6275     113 -68.9706     114 -70.2860     115 -69.2426
     116 -69.2580     117 -69.3848     118 -69.3203     119 -69.8058     120 -69.7121
     121 -69.0284     122 -69.6173     123 -68.9014     124 -69.2565     125 -69.1280
     126 -69.3003     127 -69.4947     128 -69.7559     129 -69.8331     130 -69.2546
     131 -69.6216     132 -68.9018
```

The difference from the perfect cell is −1743.1863 − (−1742.5286) = −0.658 eV, and E_corr = 0.163 − (+1)(−0.005) = +0.168 eV. So the formation energy changes by (−0.489) − (−0.511) = +0.02 eV. The relaxation took 57 min of wall time on 16 CPU cores.

The tables and diagrams keep the smaller cell's energies, so that all the defects are treated alike.

### Equilibrium

A charge state's concentration is its sites per cm³ times exp(−E_f/kT), held below the number of sites, which a defect's charges share, and the Fermi level is where all charges cancel. Different defects don't compete for a site. Only the chosen site and its equivalents are counted. The entropy of vibrations and of spins is left out, as are clusters of defects. Free carriers follow Boltzmann's statistics in one parabolic valley, whose mass comes from the curvatures along x, y and z at the band's very edge. Those are taken from the calculation that relaxed the crystal with no Hubbard term and parallel spins. In a band this undercounts the states, and so the carriers, if there are several valleys, other bands near the edge, or a heavy direction between the axes. For holes the inverse masses along x, y and z are 0.063, 2.898 and 0.000, of which any under 0.02 in size counts as that, so the mass is (1² × 15.87 × 0.35 × 50.00)^(1/3) = 6.49, where the first factor is the edge's degeneracy. For electrons the inverse masses along x, y and z are 0.021, 1.176 and 0.010, of which any under 0.02 in size counts as that, so the mass is (1² × 47.62 × 0.85 × 50.00)^(1/3) = 12.65, where the first factor is the edge's degeneracy. A band then offers 2(2πmkT/h²)^(3/2) states, which at 600 K is 1.2×10²¹ cm⁻³ for holes and 3.2×10²¹ cm⁻³ for electrons. The temperatures are chosen to show the trend, and aren't a recipe for growth. In molecular dynamics with a machine-learned potential this polymorph melts at or below 950 K, and it may decompose sooner, so any figure for that temperature or above is for a crystal that wouldn't exist.

#### Br-rich

|  | 450 K | 600 K | 750 K | 900 K | E_f at 600 K (eV) |
|---|---|---|---|---|---|
| Fermi level (eV) | 0.60 | 0.60 | 0.59 | 0.59 |  |
| Br-on-Se antisite at +1 (cm⁻³) | 1.3×10¹⁸ | 8.5×10¹⁸ | 2.5×10¹⁹ | 5.2×10¹⁹ | 0.27 |
| K-on-Mn antisite at −1 (cm⁻³) | 8.3×10¹⁷ | 4.9×10¹⁸ | 1.4×10¹⁹ | 3.0×10¹⁹ | 0.30 |
| Se-on-Br antisite at −1 (cm⁻³) | 5.0×10¹⁷ | 3.4×10¹⁸ | 1.1×10¹⁹ | 2.3×10¹⁹ | 0.32 |
| K vacancy at −1 (cm⁻³) | 2.0×10¹⁶ | 3.0×10¹⁷ | 1.5×10¹⁸ | 4.6×10¹⁸ | 0.44 |
| Se-on-Br antisite at 0 (cm⁻³) | 6.3×10¹⁵ | 1.4×10¹⁷ | 8.9×10¹⁷ | 3.1×10¹⁸ | 0.48 |
| K interstitial at +1 (cm⁻³) | 1.8×10¹⁵ | 6.0×10¹⁶ | 4.9×10¹⁷ | 2.0×10¹⁸ | 0.52 |
| Br vacancy at +1 (cm⁻³) | 1.7×10¹⁵ | 5.8×10¹⁶ | 4.8×10¹⁷ | 1.9×10¹⁸ | 0.53 |
| Mn-on-K antisite at +1 (cm⁻³) | 1.2×10¹³ | 1.4×10¹⁵ | 2.4×10¹⁶ | 1.6×10¹⁷ | 0.72 |
| Se interstitial at 0 (cm⁻³) | 7.4×10¹² | 8.9×10¹⁴ | 1.6×10¹⁶ | 1.1×10¹⁷ | 0.74 |
| K vacancy at 0 (cm⁻³) | 3.1×10¹⁰ | 1.5×10¹³ | 5.9×10¹⁴ | 6.9×10¹⁵ | 0.95 |
| Br interstitial at −1 (cm⁻³) | 2.4×10⁹ | 1.9×10¹² | 1.1×10¹⁴ | 1.6×10¹⁵ | 1.06 |
| Mn vacancy at −2 (cm⁻³) | 4.0×10⁸ | 4.7×10¹¹ | 3.3×10¹³ | 5.6×10¹⁴ | 1.13 |
| Se interstitial at +1 (cm⁻³) | 1.2×10⁷ | 4.3×10¹⁰ | 6.0×10¹² | 1.6×10¹⁴ | 1.26 |
| Br interstitial at 0 (cm⁻³) | 3.6×10⁶ | 1.6×10¹⁰ | 2.5×10¹² | 7.4×10¹³ | 1.31 |
| Free holes (cm⁻³) | 1.5×10¹⁴ | 1.2×10¹⁶ | 1.8×10¹⁷ | 1.1×10¹⁸ |  |
| Free electrons (cm⁻³) | under 1 | 6.3×10² | 4.5×10⁶ | 1.8×10⁹ |  |
| Fermi level after cooling to 300 K (eV) | 0.54 | 0.51 | 0.49 | 0.47 |  |
| Free holes after cooling (cm⁻³) | 3.2×10¹¹ | 1.1×10¹² | 2.5×10¹² | 4.7×10¹² |  |
| Free electrons after cooling (cm⁻³) | under 1 | under 1 | under 1 | under 1 |  |

For example, the Br-on-Se antisite at +1 has 1.5×10²¹ sites per cm³, and at 600 K it costs 0.268 eV, where kT is 0.0517 eV. That gives 8.5×10¹⁸ cm⁻³.

The neutrality was solved again 300 times, with each formation energy drawn independently from its error bar. The middle 68% of those put the Fermi level at 600 K at 0.57 to 0.61 eV and the Br-on-Se antisite at +1 at 6.2×10¹⁸ to 1.5×10¹⁹ cm⁻³, and after cooling gave 4.2×10¹¹ to 4.3×10¹² free holes and under 1 free electrons per cm³.

#### Br-poor

|  | 450 K | 600 K | 750 K | 900 K | E_f at 600 K (eV) |
|---|---|---|---|---|---|
| Fermi level (eV) | 1.79 | 1.79 | 1.78 | 1.78 |  |
| Br-on-Se antisite at +1 (cm⁻³) | 1.3×10¹⁸ | 8.5×10¹⁸ | 2.6×10¹⁹ | 5.3×10¹⁹ | 0.27 |
| K-on-Mn antisite at −1 (cm⁻³) | 8.3×10¹⁷ | 5.0×10¹⁸ | 1.4×10¹⁹ | 2.9×10¹⁹ | 0.30 |
| Se-on-Br antisite at −1 (cm⁻³) | 5.0×10¹⁷ | 3.4×10¹⁸ | 1.1×10¹⁹ | 2.3×10¹⁹ | 0.32 |
| K vacancy at −1 (cm⁻³) | 2.0×10¹⁶ | 3.0×10¹⁷ | 1.5×10¹⁸ | 4.6×10¹⁸ | 0.44 |
| K interstitial at +1 (cm⁻³) | 1.8×10¹⁵ | 6.1×10¹⁶ | 5.0×10¹⁷ | 2.0×10¹⁸ | 0.52 |
| Br vacancy at +1 (cm⁻³) | 1.7×10¹⁵ | 5.8×10¹⁶ | 4.8×10¹⁷ | 1.9×10¹⁸ | 0.53 |
| Mn-on-K antisite at +1 (cm⁻³) | 1.2×10¹³ | 1.4×10¹⁵ | 2.4×10¹⁶ | 1.6×10¹⁷ | 0.72 |
| Br interstitial at −1 (cm⁻³) | 2.4×10⁹ | 1.9×10¹² | 1.1×10¹⁴ | 1.6×10¹⁵ | 1.06 |
| Mn vacancy at −2 (cm⁻³) | 4.0×10⁸ | 4.7×10¹¹ | 3.2×10¹³ | 5.5×10¹⁴ | 1.13 |
| Mn-on-K antisite at 0 (cm⁻³) | 3.5×10⁷ | 8.9×10¹⁰ | 1.0×10¹³ | 2.3×10¹⁴ | 1.22 |
| Se-on-Br antisite at 0 (cm⁻³) | 2.7×10² | 1.3×10⁷ | 8.5×10⁹ | 6.3×10¹¹ | 1.67 |
| Se vacancy at 0 (cm⁻³) | 1.2×10² | 7.0×10⁶ | 5.2×10⁹ | 4.2×10¹¹ | 1.71 |
| Mn interstitial at +2 (cm⁻³) | 5.9×10¹ | 5.1×10⁶ | 4.6×10⁹ | 4.3×10¹¹ | 1.72 |
| Mn interstitial at +1 (cm⁻³) | under 1 | 1.1×10⁵ | 2.0×10⁸ | 3.0×10¹⁰ | 1.92 |
| Free holes (cm⁻³) | 6.3×10⁰ | 1.1×10⁶ | 1.7×10⁹ | 2.3×10¹¹ |  |
| Free electrons (cm⁻³) | 6.2×10⁹ | 6.7×10¹² | 4.7×10¹⁴ | 8.5×10¹⁵ |  |
| Fermi level after cooling to 300 K (eV) | 2.09 | 2.15 | 2.19 | 2.21 |  |
| Free holes after cooling (cm⁻³) | under 1 | under 1 | under 1 | under 1 |  |
| Free electrons after cooling (cm⁻³) | 5.7×10⁸ | 5.8×10⁹ | 2.4×10¹⁰ | 6.8×10¹⁰ |  |

For example, the Br-on-Se antisite at +1 has 1.5×10²¹ sites per cm³, and at 600 K it costs 0.268 eV, where kT is 0.0517 eV. That gives 8.5×10¹⁸ cm⁻³.

The neutrality was solved again 300 times, with each formation energy drawn independently from its error bar. The middle 68% of those put the Fermi level at 600 K at 1.76 to 1.80 eV and the Br-on-Se antisite at +1 at 6.2×10¹⁸ to 1.5×10¹⁹ cm⁻³, and after cooling gave under 1 free holes and 1.2×10⁹ to 2.4×10¹⁰ free electrons per cm³.

In cooling, each kind of defect keeps the number that it had when hot, and only its charge changes.

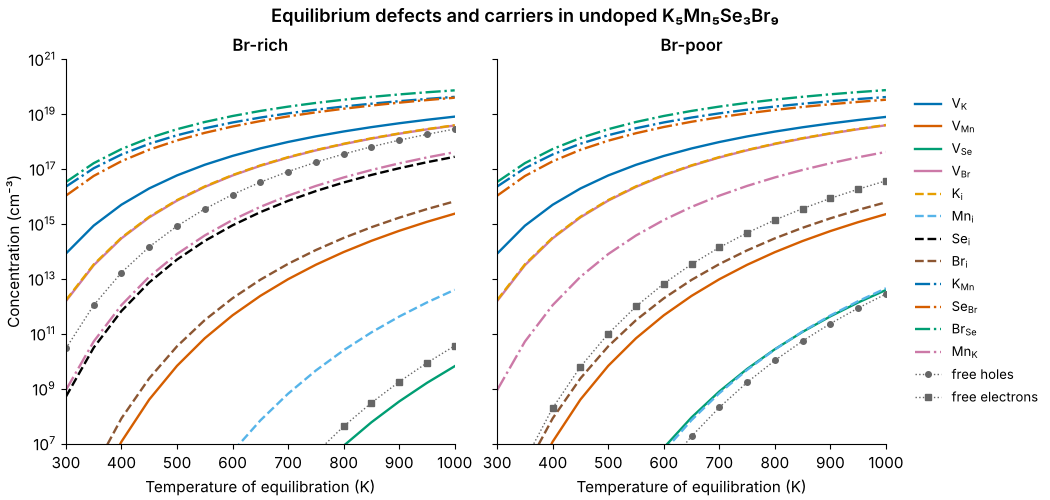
The concentrations of defects, summed over their charge states, and of carriers, if the crystal reaches equilibrium at each temperature. The formation energies and chemical potentials are those at 0 K. Two defects that compensate each other have nearly the same curve, so one can hide the other. What stays below the axis is left out.

#### With the masses of the whole bands

The calculation of the carriers' transport fitted the whole of its own r²SCAN+U bands, and gave density-of-states masses at 300 K of 2.28 for holes and 1.09 for electrons. Such masses change with the temperature, but held at those values they make 2(2πmkT/h²)^(3/2) at 600 K 2.4×10²⁰ and 8.1×10¹⁹ cm⁻³. Solving the neutrality again with them shows how much the masses matter.

| Condition | Fermi level at 600 K (eV) | Free holes (cm⁻³) | Free electrons (cm⁻³) | Holes after cooling (cm⁻³) | Electrons after cooling (cm⁻³) |
|---|---|---|---|---|---|
| Br-rich | 0.60 | 2.4×10¹⁵ | 1.6×10¹ | 2.1×10¹¹ | under 1 |
| Br-poor | 1.79 | 2.3×10⁵ | 1.7×10¹¹ | under 1 | 5.6×10⁶ |

Everything else here keeps the masses at the edges.

### Limits on doping

Doping moves the Fermi level towards a band, which makes the defects of opposite sign cheaper, and it stops where one of them costs nothing. Each limit is taken at the point of the chemical potentials' region that favours it most, which a linear programme finds, and which can lie between corners. For p-type doping that is Δμ = −2.84 eV for K, −2.34 eV for Mn, 0.05 eV for Se and −1.01 eV for Br. For n-type doping that is Δμ = −1.64 eV for K, 0.05 eV for Mn, −2.34 eV for Se and −2.20 eV for Br. Even under the best conditions for p-type doping, the Br-on-Se antisite at +1 costs nothing once the Fermi level falls to 0.33 eV, which is 0.33 eV short of the valence band. Even under the best conditions for n-type doping, the K-on-Mn antisite at −1 costs nothing once the Fermi level rises to 2.09 eV, which is 0.74 eV short of the conduction band. This says nothing of whether a suitable dopant exists.

### Limits

The supercell has 88 atoms. In 132 atoms the energy changed by −0.03 eV for the K-on-Mn antisite at −1 and +0.02 eV for the Br-on-Se antisite at +1. Each kind was calculated on one site, from one start for each charge, except for the few that were started again, where the lowest corrected formation energy counts. Clusters and impurities are left out, so the commonest defect is only that among defects of single atoms. In 4 of the states that count the energy had nearly stopped falling, but a force of over 0.1 eV/Å was left. The error bars cover the k-points, the charge correction and the unfinished relaxation, and leave out the cell's size, the functional and any lower minimum that no start found. The gap of 2.82 eV is that of r²SCAN+rVV10+U, against 3.09 eV in HSE06, and the free carriers and doping limits depend on it. Charges beyond those listed weren't tried. Semilocal DFT tends to bind holes on anions too weakly. The filling of the shells with U wasn't controlled, so part of an energy's change with k may be a change of filling. Spin–orbit coupling is left out. The balance between an ion's charges, and so the levels and chemical potentials, depends on U. The ions' moments start with 5 Mn up and 5 Mn down in the cell of 44 atoms, an order taken from the study of its magnetism. A Hubbard term is added, with U − J = 1.6 eV on the d shell of Mn (fitted so that the shell has HSE06's moment), in the crystal and in every phase that holds that element.

## Optical transitions of the defects in polymorph F1 of K₅Mn₅Se₃Br₉

Light moves an electron faster than the atoms can follow. So a defect absorbs at its level's distance from a band plus the energy by which its new charge then relaxes, and emits at that distance less the relaxation of its old one. Each of those relaxation energies needs one charge calculated with the atoms where the other charge had left them.

The supercell of 88 atoms, the settings of VASP's r²SCAN+rVV10+U, the formation energy and the crystal's chemical potentials are those of the native point defects. There the perfect cell's energy was −1161.6506 eV, and the band edges gave E_v = 0.223 eV and a gap of 2.82 eV.

In such a cell the atoms screen the old charge q′, and only the electrons screen the new one, q. A unit charge's images cost 0.4396 eV with the electronic permittivity (as DFT gave it for the dielectric response, with principal values of 3.14, 3.48 and 3.50) and 0.1852 eV with the static one, so the relaxed atoms hold a charge p = −q′(1 − 0.1852/0.4396). After Gake, Kumagai, Freysoldt and Oba, the correction is then the old charge's own, less 0.4396(q′ + p)², plus 0.4396(q + p)², less (q + p)C + (q − q′)C′. C is the constant by which the sudden change of potential at the far atoms differs from a point charge's, and C′ is the old charge's such constant, from its table. That point charge is put on the atom with the largest share of the orbital, if that is over a quarter, and otherwise on the defect. A transition's error bar has those two constants' scatter and the two states' change with k. Levels in the gap were taken with common defects first. The list needn't be complete, and some of its defects may be rare.

### The K vacancy (+1/0)

Among the native defects, the two relaxed states gave these values.

| State | E_defect − E_perfect (eV) | Far atoms' constant (V) | E_corr (eV) | E_f against the pure elements, at E_F = 0 (eV) |
|---|---|---|---|---|
| K vacancy at +1 | 9.120 | 0.131 | 0.054 | 3.69 |
| K vacancy at 0 | 9.500 | 0.000 | 0.000 | 3.79 |

At charge +1, with the atoms of charge 0, VASP ended with these iterations and levels, in eV.

```
       N       E                     dE             d eps       ncg     rms          rms(c)
...
DAV:  15    -0.115225222827E+04   -0.24913E-02   -0.18760E-02  1640   0.245E-01    0.349E-01
DAV:  16    -0.115225355417E+04   -0.13259E-02   -0.29456E-03  1512   0.179E-01    0.255E-01
DAV:  17    -0.115225402375E+04   -0.46959E-03   -0.16854E-03  1456   0.909E-02    0.177E-01
DAV:  18    -0.115225439912E+04   -0.37537E-03   -0.86224E-04  1208   0.852E-02    0.103E-01
DAV:  19    -0.115225460022E+04   -0.20109E-03   -0.10197E-03  1240   0.780E-02    0.579E-02
DAV:  20    -0.115225462660E+04   -0.26385E-04   -0.42407E-04   944   0.518E-02
   1 F= -.11522546E+04 E0= -.11522546E+04  d E =-.104761E-04  mag=     0.0000

  free  energy   TOTEN  =     -1152.25462660 eV
  energy  without entropy=    -1152.25461612  energy(sigma->0) =    -1152.25462136

 spin component 1
 k-point     1 :       0.2300    0.2700   -0.2500
  band No.  band energies     occupation
    353      -0.3424      1.00000
    354      -0.3317      1.00000
    355      -0.3226      1.00000
    356      -0.2621      1.00000
    357      -0.1601      1.00000
    358      -0.0890      0.99991
    359       0.0167      0.00009
    360       3.0675      0.00000
    361       3.1660      0.00000
    362       3.2640      0.00000
    363       3.3805      0.00000
    364       3.4117      0.00000
 spin component 2
 k-point     1 :       0.2300    0.2700   -0.2500
  band No.  band energies     occupation
    353      -0.3281      1.00000
    354      -0.3025      1.00000
    355      -0.2824      1.00000
    356      -0.1911      1.00000
    357      -0.1175      1.00000
    358       0.0311      1.00000
    359       0.4683      0.00000
    360       3.0518      0.00000
    361       3.2058      0.00000
    362       3.2968      0.00000
    363       3.3154      0.00000
    364       3.3477      0.00000
```

This single point took 5 min of wall time on 16 CPU cores. Its potentials at the atoms were these, and are compared with those of the old charge's relaxed cell. Its atoms are K 1 to 19, Mn 20 to 39, Se 40 to 51 and Br 52 to 87.

```
       1 -15.8104       2 -15.7959       3 -16.0600       4 -15.8039       5 -15.9929
       6 -15.8666       7 -15.9007       8 -16.0359       9 -15.8855      10 -16.0019
      11 -15.9930      12 -15.9287      13 -16.0373      14 -16.0049      15 -15.8849
      16 -15.9254      17 -15.8314      18 -16.0402      19 -15.8658      20 -79.8392
      21 -79.1746      22 -79.2908      23 -79.6228      24 -79.1429      25 -79.6087
      26 -79.1200      27 -79.7730      28 -79.5951      29 -79.1139      30 -79.7977
      31 -79.0239      32 -79.2203      33 -79.5415      34 -79.1502      35 -79.4360
      36 -79.0604      37 -78.9499      38 -79.6874      39 -79.1492      40 -60.9972
      41 -61.1030      42 -60.9688      43 -61.3642      44 -61.0540      45 -60.8409
      46 -60.9967      47 -60.9452      48 -60.9772      49 -60.6682      50 -60.6682
      51 -60.8402      52 -69.1457      53 -69.2073      54 -69.3047      55 -69.6298
      56 -69.6940      57 -69.9073      58 -69.2408      59 -69.5463      60 -69.1399
      61 -68.8614      62 -69.2200      63 -69.2839      64 -70.1249      65 -69.7702
      66 -69.8382      67 -68.9595      68 -69.5429      69 -69.0605      70 -68.8488
      71 -69.1662      72 -69.2850      73 -69.5535      74 -69.7743      75 -69.8990
      76 -68.9285      77 -69.6117      78 -68.9840      79 -69.1426      80 -69.2041
      81 -69.3289      82 -69.6025      83 -69.7180      84 -69.8345      85 -69.0941
      86 -69.5761      87 -69.0793
```

Here p = 0.000, and C = 0.171 V with a scatter of 0.156 V, so the correction is 0.000 − 0.4396 × (0.000)² + 0.4396 × (1.000)² − (1.000)(0.171) − (+1)(0.000) = +0.269 eV. Charge +1 then relaxes by (−1152.2546 + (0.269)) − (−1152.5307 + (0.054)) = 0.49 eV. At these atoms the hole is spread widely enough to count as a band's, so the defect's own relaxation energy may be larger than this.

At charge 0, with the atoms of charge +1, VASP ended with these iterations and levels, in eV.

```
       N       E                     dE             d eps       ncg     rms          rms(c)
...
DAV:  18    -0.115162893900E+04    0.40188E-02   -0.41755E-03  1688   0.366E-01    0.148E-01
DAV:  19    -0.115162812815E+04    0.81085E-03   -0.77757E-03  1456   0.165E-01    0.104E-01
DAV:  20    -0.115162769858E+04    0.42958E-03   -0.20619E-03  1552   0.102E-01    0.789E-02
DAV:  21    -0.115162721775E+04    0.48082E-03   -0.22739E-04   880   0.884E-02    0.621E-02
DAV:  22    -0.115162684215E+04    0.37560E-03   -0.71472E-04  1120   0.115E-01    0.523E-02
DAV:  23    -0.115162680974E+04    0.32410E-04   -0.11050E-03  1296   0.656E-02
   1 F= -.11516268E+04 E0= -.11516268E+04  d E =-.494611E-13  mag=     1.0000

  free  energy   TOTEN  =     -1151.62680974 eV
  energy  without entropy=    -1151.62680974  energy(sigma->0) =    -1151.62680974

 spin component 1
 k-point     1 :       0.2300    0.2700   -0.2500
  band No.  band energies     occupation
    354      -0.0283      1.00000
    355       0.0114      1.00000
    356       0.1099      1.00000
    357       0.3205      1.00000
    358       0.4829      1.00000
    359       1.2149      1.00000
    360       3.0184      0.00000
    361       3.2185      0.00000
    362       3.2774      0.00000
    363       3.2929      0.00000
    364       3.3419      0.00000
    365       3.3983      0.00000
 spin component 2
 k-point     1 :       0.2300    0.2700   -0.2500
  band No.  band energies     occupation
    353      -0.1211      1.00000
    354      -0.0507      1.00000
    355       0.0724      1.00000
    356       0.2075      1.00000
    357       0.4204      1.00000
    358       0.4856      1.00000
    359       0.7223      0.00000
    360       3.0288      0.00000
    361       3.2423      0.00000
    362       3.2966      0.00000
    363       3.3486      0.00000
    364       3.3985      0.00000
```

This single point took 6 min of wall time on 16 CPU cores. Its potentials at the atoms were these, and are compared with those of the old charge's relaxed cell. Its atoms are K 1 to 19, Mn 20 to 39, Se 40 to 51 and Br 52 to 87.

```
       1 -15.9841       2 -15.7172       3 -16.1522       4 -15.8959       5 -16.0758
       6 -16.1465       7 -15.8662       8 -16.0574       9 -15.9034      10 -16.0743
      11 -16.2406      12 -15.9493      13 -15.9406      14 -16.1038      15 -15.8331
      16 -16.0912      17 -15.8005      18 -16.0062      19 -15.9690      20 -79.4006
      21 -78.6660      22 -78.9280      23 -79.8559      24 -79.2890      25 -79.5879
      26 -78.9357      27 -79.4709      28 -79.7606      29 -79.2746      30 -79.4565
      31 -78.9094      32 -78.0783      33 -79.7232      34 -79.2619      35 -79.3331
      36 -78.5760      37 -78.7183      38 -79.8180      39 -79.2985      40 -60.6390
      41 -60.4130      42 -60.9836      43 -61.0768      44 -60.8904      45 -61.0042
      46 -59.8044      47 -60.5491      48 -61.0036      49 -60.4917      50 -60.2148
      51 -61.0046      52 -69.4228      53 -69.0471      54 -69.5193      55 -69.5711
      56 -69.8488      57 -70.0000      58 -69.2103      59 -69.7183      60 -68.8476
      61 -69.1062      62 -69.2507      63 -69.4635      64 -69.9013      65 -70.0035
      66 -69.9280      67 -68.9053      68 -69.8203      69 -68.8678      70 -69.0436
      71 -69.1755      72 -69.4711      73 -69.4787      74 -70.0092      75 -69.8034
      76 -68.4005      77 -69.8584      78 -68.9794      79 -69.3600      80 -69.0685
      81 -69.5229      82 -69.4550      83 -69.9294      84 -69.8721      85 -69.0884
      86 -69.7168      87 -69.1069
```

Here p = −0.579, and C = −0.049 V with a scatter of 0.058 V, so the correction is 0.054 − 0.4396 × (0.421)² + 0.4396 × (−0.579)² − (−0.579)(−0.049) − (−1)(0.131) = +0.226 eV. Charge 0 then relaxes by (−1151.6268 + (0.226)) − (−1152.1508 + (0.000)) = 0.75 eV.

The level is the difference of the two formation energies, 3.79 − (3.69) = 0.10 eV above the valence band. At charge 0 the hole is on a host Mn 4.3 Å away. Charge 0 is never the lowest, so it is metastable. A carrier spread out at the other charge's atoms, so the marked energies may be only bounds, with no band shape.

| The carrier comes from or goes to the | Zero-phonon line (eV) | Absorption (eV) | Emission (eV) | Width at 300 K (eV) |
|---|---|---|---|---|
| conduction band | 2.82 − 0.10 = 2.72 | 2.72 + 0.49 = 3.21 ± 0.16 or more | 2.72 − 0.75 = 1.97 ± 0.15 |  |
| valence band | 0.10 | 0.10 + 0.75 = 0.85 ± 0.15 | 0.10 − 0.49 = −0.39 ± 0.16 or less (so no light) |  |

### The Br vacancy (0/−1)

Among the native defects, the two relaxed states gave these values.

| State | E_defect − E_perfect (eV) | Far atoms' constant (V) | E_corr (eV) | E_f against the pure elements, at E_F = 0 (eV) |
|---|---|---|---|---|
| Br vacancy at 0 | 17.457 | 0.000 | 0.000 | 4.40 |
| Br vacancy at −1 | 19.695 | 0.054 | 0.239 | 6.65 |

At charge 0, with the atoms of charge −1, VASP ended with these iterations and levels, in eV.

```
       N       E                     dE             d eps       ncg     rms          rms(c)
...
DAV:  16    -0.114460189961E+04    0.21465E-02   -0.14744E-02  1624   0.255E-01    0.314E-01
DAV:  17    -0.114460109413E+04    0.80548E-03   -0.44486E-03  1440   0.119E-01    0.250E-01
DAV:  18    -0.114459838993E+04    0.27042E-02   -0.18657E-03  1560   0.229E-01    0.154E-01
DAV:  19    -0.114459594629E+04    0.24436E-02   -0.56640E-03  1600   0.278E-01    0.149E-01
DAV:  20    -0.114459587815E+04    0.68133E-04   -0.60351E-03  1440   0.127E-01    0.112E-01
DAV:  21    -0.114459582958E+04    0.48576E-04   -0.67220E-04  1208   0.575E-02
   1 F= -.11445958E+04 E0= -.11445958E+04  d E =-.671294E-20  mag=     1.0000

  free  energy   TOTEN  =     -1144.59582958 eV
  energy  without entropy=    -1144.59582958  energy(sigma->0) =    -1144.59582958

 spin component 1
 k-point     1 :       0.2300    0.2700   -0.2500
  band No.  band energies     occupation
    354      -0.1616      1.00000
    355      -0.0948      1.00000
    356       0.0295      1.00000
    357       0.1123      1.00000
    358       0.1756      1.00000
    359       0.5725      1.00000
    360       3.1987      0.00000
    361       3.3255      0.00000
    362       3.3842      0.00000
    363       3.4573      0.00000
    364       3.4951      0.00000
    365       3.5386      0.00000
 spin component 2
 k-point     1 :       0.2300    0.2700   -0.2500
  band No.  band energies     occupation
    353      -0.1586      1.00000
    354      -0.0629      1.00000
    355       0.0807      1.00000
    356       0.1200      1.00000
    357       0.1338      1.00000
    358       0.2302      1.00000
    359       2.6154      0.00000
    360       3.0456      0.00000
    361       3.1632      0.00000
    362       3.1965      0.00000
    363       3.2578      0.00000
    364       3.3354      0.00000
```

This single point took 7 min of wall time on 16 CPU cores. Its potentials at the atoms were these, and are compared with those of the old charge's relaxed cell. Its atoms are K 1 to 20, Mn 21 to 40, Se 41 to 52 and Br 53 to 87.

```
       1 -16.0406       2 -16.0311       3 -15.8260       4 -15.9967       5 -15.8396
       6 -16.0735       7 -16.5621       8 -15.8749       9 -16.0175      10 -16.3184
      11 -16.0639      12 -16.5555      13 -15.8791      14 -16.0055      15 -16.2966
      16 -16.0276      17 -16.0233      18 -15.8241      19 -15.9894      20 -15.8474
      21 -79.2838      22 -78.9635      23 -78.7177      24 -79.7612      25 -80.0978
      26 -79.3673      27 -78.9051      28 -78.7431      29 -79.7943      30 -79.2085
      31 -79.3714      32 -78.8841      33 -78.7252      34 -79.7760      35 -79.1188
      36 -79.2856      37 -78.8846      38 -78.7302      39 -79.7029      40 -79.2390
      41 -60.5714      42 -60.4068      43 -60.8386      44 -60.6148      45 -60.4087
      46 -60.9784      47 -60.5998      48 -60.3933      49 -60.9981      50 -60.5568
      51 -60.3963      52 -60.8373      53 -69.5177      54 -69.1824      55 -69.3702
      56 -70.0143      57 -69.9955      58 -69.1025      59 -69.7364      60 -69.2597
      61 -69.3124      62 -69.1331      63 -69.5550      64 -69.2846      65 -69.8852
      66 -69.7530      67 -69.0674      68 -69.7074      69 -69.0044      70 -69.2563
      71 -69.1053      72 -69.3404      73 -69.2491      74 -69.7752      75 -69.6668
      76 -69.0213      77 -69.6490      78 -68.9456      79 -69.3130      80 -69.1103
      81 -69.5617      82 -69.3067      83 -69.8287      84 -69.7736      85 -69.0607
      86 -69.6384      87 -68.9872
```

Here p = 0.579, and C = 0.022 V with a scatter of 0.021 V, so the correction is 0.239 − 0.4396 × (−0.421)² + 0.4396 × (0.579)² − (0.579)(0.022) − (+1)(0.054) = +0.241 eV. Charge 0 then relaxes by (−1144.5958 + (0.241)) − (−1144.1932 + (0.000)) = −0.16 eV.

At charge −1, with the atoms of charge 0, VASP ended with these iterations and levels, in eV.

```
       N       E                     dE             d eps       ncg     rms          rms(c)
...
DAV:  14    -0.114112068107E+04   -0.14514E-01   -0.32079E-02  1584   0.520E-01    0.662E-01
DAV:  15    -0.114112693681E+04   -0.62557E-02   -0.12348E-02  1584   0.278E-01    0.390E-01
DAV:  16    -0.114112877093E+04   -0.18341E-02   -0.52406E-03  1600   0.133E-01    0.258E-01
DAV:  17    -0.114112954570E+04   -0.77477E-03   -0.16648E-03  1408   0.115E-01    0.165E-01
DAV:  18    -0.114113023268E+04   -0.68697E-03   -0.30334E-03  1464   0.149E-01    0.850E-02
DAV:  19    -0.114113033793E+04   -0.10526E-03   -0.13700E-03  1408   0.644E-02
   1 F= -.11411303E+04 E0= -.11411303E+04  d E =-.646580E-22  mag=    -0.0000

  free  energy   TOTEN  =     -1141.13033793 eV
  energy  without entropy=    -1141.13033793  energy(sigma->0) =    -1141.13033793

 spin component 1
 k-point     1 :       0.2300    0.2700   -0.2500
  band No.  band energies     occupation
    354       0.0655      1.00000
    355       0.0782      1.00000
    356       0.1135      1.00000
    357       0.2010      1.00000
    358       0.6298      1.00000
    359       2.9620      1.00000
    360       3.2505      0.00000
    361       3.4059      0.00000
    362       3.4883      0.00000
    363       3.5082      0.00000
    364       3.5954      0.00000
    365       3.6081      0.00000
 spin component 2
 k-point     1 :       0.2300    0.2700   -0.2500
  band No.  band energies     occupation
    354      -0.0632      1.00000
    355      -0.0187      1.00000
    356       0.0190      1.00000
    357       0.0810      1.00000
    358       0.3908      1.00000
    359       2.7929      1.00000
    360       3.2080      0.00000
    361       3.3616      0.00000
    362       3.4569      0.00000
    363       3.4922      0.00000
    364       3.5571      0.00000
    365       3.6042      0.00000
```

This single point took 7 min of wall time on 16 CPU cores. Its potentials at the atoms were these, and are compared with those of the old charge's relaxed cell. Its atoms are K 1 to 20, Mn 21 to 40, Se 41 to 52 and Br 53 to 87.

```
       1 -16.1067       2 -16.1947       3 -16.0425       4 -15.9435       5 -16.0795
       6 -16.2183       7 -15.9400       8 -16.0267       9 -16.1266      10 -16.1558
      11 -16.2286      12 -16.0037      13 -16.0402      14 -16.1672      15 -16.2257
      16 -16.1763      17 -16.1666      18 -16.0456      19 -16.1016      20 -16.0784
      21 -79.3073      22 -79.1639      23 -78.8143      24 -79.6781      25 -77.6152
      26 -78.0069      27 -79.1160      28 -78.9035      29 -79.3582      30 -78.8490
      31 -77.6540      32 -79.0796      33 -78.9438      34 -79.2786      35 -79.1719
      36 -79.3234      37 -79.1230      38 -78.8311      39 -79.7031      40 -78.9767
      41 -60.7994      42 -60.5418      43 -60.8304      44 -60.8306      45 -60.4481
      46 -60.4292      47 -60.8657      48 -60.3426      49 -60.4150      50 -60.7690
      51 -60.5776      52 -60.8240      53 -69.4100      54 -69.3492      55 -69.1692
      56 -69.4016      57 -69.0036      58 -69.2287      59 -69.6434      60 -69.4477
      61 -69.3656      62 -69.3212      63 -69.5454      64 -69.3004      65 -69.7426
      66 -69.5355      67 -69.2549      68 -69.5302      69 -69.2299      70 -69.2996
      71 -69.3301      72 -69.5778      73 -69.3799      74 -69.8715      75 -69.7932
      76 -69.3155      77 -69.6910      78 -69.2894      79 -69.4694      80 -69.3232
      81 -69.5709      82 -69.2780      83 -69.7785      84 -69.5465      85 -69.2558
      86 -69.6068      87 -69.3145
```

Here p = 0.000, and C = −0.083 V with a scatter of 0.098 V, so the correction is 0.000 − 0.4396 × (0.000)² + 0.4396 × (−1.000)² − (−1.000)(−0.083) − (−1)(0.000) = +0.357 eV. Charge −1 then relaxes by (−1141.1303 + (0.357)) − (−1141.9558 + (0.239)) = 0.94 eV. At these atoms the electron is spread widely enough to count as a band's, so the defect's own relaxation energy may be larger than this.

One of the two relaxation energies, before or after its correction, is next to nothing or negative, so no band's shape is worked out.

### The Mn-on-K antisite (+1/0)

Among the native defects, the two relaxed states gave these values.

| State | E_defect − E_perfect (eV) | Far atoms' constant (V) | E_corr (eV) | E_f against the pure elements, at E_F = 0 (eV) |
|---|---|---|---|---|
| Mn-on-K antisite at +1 | −7.509 | −0.018 | 0.203 | 0.62 |
| Mn-on-K antisite at 0 | −4.795 | 0.000 | 0.000 | 2.91 |

At charge +1, with the atoms of charge 0, VASP ended with these iterations and levels, in eV.

```
       N       E                     dE             d eps       ncg     rms          rms(c)
...
DAV:  15    -0.116826513071E+04    0.25838E-02   -0.25006E-02  1632   0.381E-01    0.324E-01
DAV:  16    -0.116826498507E+04    0.14564E-03   -0.11797E-02  1648   0.192E-01    0.286E-01
DAV:  17    -0.116826470827E+04    0.27680E-03   -0.17192E-03  1424   0.703E-02    0.220E-01
DAV:  18    -0.116826319848E+04    0.15098E-02   -0.25383E-03  1616   0.200E-01    0.137E-01
DAV:  19    -0.116826267882E+04    0.51966E-03   -0.37446E-03  1584   0.131E-01    0.116E-01
DAV:  20    -0.116826273436E+04   -0.55540E-04   -0.16613E-03  1320   0.659E-02
   1 F= -.11682627E+04 E0= -.11682627E+04  d E =-.433382E-15  mag=     4.9999

  free  energy   TOTEN  =     -1168.26273436 eV
  energy  without entropy=    -1168.26273436  energy(sigma->0) =    -1168.26273436

 spin component 1
 k-point     1 :       0.2300    0.2700   -0.2500
  band No.  band energies     occupation
    362      -0.1509      1.00000
    363      -0.0806      1.00000
    364      -0.0449      1.00000
    365       0.0172      1.00000
    366       0.0626      1.00000
    367       0.2975      1.00000
    368       1.6067      0.00000
    369       3.2708      0.00000
    370       3.4826      0.00000
    371       3.5302      0.00000
    372       3.5497      0.00000
    373       3.5583      0.00000
 spin component 2
 k-point     1 :       0.2300    0.2700   -0.2500
  band No.  band energies     occupation
    357      -0.1478      1.00000
    358      -0.1257      1.00000
    359      -0.1041      1.00000
    360       0.0237      1.00000
    361       0.0534      1.00000
    362       0.2015      1.00000
    363       2.2408      0.00000
    364       2.4070      0.00000
    365       2.4251      0.00000
    366       2.5435      0.00000
    367       2.7113      0.00000
    368       2.9465      0.00000
```

This single point took 3 min of wall time on 16 CPU cores. Its potentials at the atoms were these, and are compared with those of the old charge's relaxed cell. Its atoms are K 1 to 19, Mn 20 to 40, Se 41 to 52 and Br 53 to 88.

```
       1 -15.8415       2 -15.7844       3 -15.8276       4 -15.6591       5 -15.8867
       6 -15.9369       7 -15.7196       8 -16.0438       9 -15.6189      10 -15.8957
      11 -15.9649      12 -15.8690      13 -15.8135      14 -15.6686      15 -15.8417
      16 -15.7948      17 -15.8567      18 -16.0646      19 -15.7295      20 -81.1239
      21 -79.1879      22 -78.7823      23 -79.0865      24 -79.5666      25 -79.0697
      26 -79.4177      27 -79.0515      28 -78.9171      29 -79.4949      30 -78.9311
      31 -79.4434      32 -79.0596      33 -78.6505      34 -79.4520      35 -78.9299
      36 -79.2259      37 -78.8026      38 -78.9391      39 -79.4631      40 -78.9750
      41 -60.7537      42 -60.3731      43 -60.6466      44 -60.5727      45 -61.1765
      46 -60.7094      47 -60.4124      48 -61.1483      49 -60.7452      50 -60.6019
      51 -60.3789      52 -60.7149      53 -69.1456      54 -69.0284      55 -69.2213
      56 -69.3964      57 -69.5740      58 -70.1764      59 -69.1388      60 -69.4031
      61 -68.8135      62 -69.0614      63 -69.8588      64 -69.1365      65 -69.2870
      66 -69.5725      67 -69.6222      68 -68.9951      69 -69.6469      70 -68.8211
      71 -69.0026      72 -69.9165      73 -69.1501      74 -69.2461      75 -69.5501
      76 -69.4691      77 -68.8947      78 -69.6480      79 -69.0148      80 -69.0341
      81 -69.0517      82 -69.1784      83 -69.3581      84 -69.5443      85 -69.6069
      86 -69.0447      87 -69.4139      88 -69.0250
```

Here p = 0.000, and C = 0.043 V with a scatter of 0.026 V, so the correction is 0.000 − 0.4396 × (0.000)² + 0.4396 × (1.000)² − (1.000)(0.043) − (+1)(0.000) = +0.397 eV. Charge +1 then relaxes by (−1168.2627 + (0.397)) − (−1169.1592 + (0.203)) = 1.09 eV.

At charge 0, with the atoms of charge +1, VASP ended with these iterations and levels, in eV.

```
       N       E                     dE             d eps       ncg     rms          rms(c)
...
DAV:  15    -0.116585615658E+04   -0.31833E-02   -0.15909E-02  1744   0.285E-01    0.296E-01
DAV:  16    -0.116585758931E+04   -0.14327E-02   -0.29909E-03  1552   0.139E-01    0.232E-01
DAV:  17    -0.116585816142E+04   -0.57212E-03   -0.77980E-04  1152   0.667E-02    0.142E-01
DAV:  18    -0.116585866102E+04   -0.49960E-03   -0.61194E-04  1112   0.756E-02    0.730E-02
DAV:  19    -0.116585885928E+04   -0.19826E-03   -0.52150E-04  1024   0.515E-02    0.528E-02
DAV:  20    -0.116585889996E+04   -0.40681E-04   -0.14600E-04   856   0.291E-02
   1 F= -.11658589E+04 E0= -.11658589E+04  d E =-.195712E-08  mag=     6.0000

  free  energy   TOTEN  =     -1165.85889996 eV
  energy  without entropy=    -1165.85889996  energy(sigma->0) =    -1165.85889996

 spin component 1
 k-point     1 :       0.2300    0.2700   -0.2500
  band No.  band energies     occupation
    363      -0.1279      1.00000
    364      -0.0554      1.00000
    365       0.0241      1.00000
    366       0.0841      1.00000
    367       0.2327      1.00000
    368       3.3199      1.00000
    369       3.4778      0.00000
    370       3.5668      0.00000
    371       3.6515      0.00000
    372       3.7034      0.00000
    373       3.7214      0.00000
    374       3.7427      0.00000
 spin component 2
 k-point     1 :       0.2300    0.2700   -0.2500
  band No.  band energies     occupation
    357      -0.1433      1.00000
    358      -0.1014      1.00000
    359      -0.0888      1.00000
    360       0.0303      1.00000
    361       0.1292      1.00000
    362       0.2443      1.00000
    363       3.0601      0.00000
    364       3.2416      0.00000
    365       3.4643      0.00000
    366       3.4834      0.00000
    367       3.5611      0.00000
    368       3.6267      0.00000
```

This single point took 6 min of wall time on 16 CPU cores. Its potentials at the atoms were these, and are compared with those of the old charge's relaxed cell. Its atoms are K 1 to 19, Mn 20 to 40, Se 41 to 52 and Br 53 to 88.

```
       1 -16.0320       2 -15.9443       3 -15.9371       4 -15.8517       5 -15.9817
       6 -15.8259       7 -15.9011       8 -16.0068       9 -15.8142      10 -15.9954
      11 -15.8503      12 -15.9875      13 -15.9738      14 -15.8548      15 -15.9945
      16 -15.9512      17 -15.9099      18 -16.0089      19 -15.9130      20 -79.6172
      21 -79.1178      22 -78.8476      23 -78.9959      24 -79.0822      25 -79.0764
      26 -79.0003      27 -79.0388      28 -78.7524      29 -79.3476      30 -78.9099
      31 -79.2179      32 -78.9498      33 -78.7558      34 -79.0456      35 -78.9773
      36 -78.9917      37 -78.9288      38 -78.7372      39 -79.3034      40 -78.9384
      41 -60.7242      42 -60.4317      43 -60.6125      44 -60.6240      45 -60.8353
      46 -60.7581      47 -60.5754      48 -60.7944      49 -60.7082      50 -60.6442
      51 -60.4169      52 -60.6808      53 -69.1265      54 -69.1804      55 -69.4347
      56 -69.2863      57 -69.7496      58 -69.4467      59 -69.3152      60 -69.4153
      61 -68.9986      62 -69.1099      63 -69.5448      64 -69.2918      65 -69.2354
      66 -69.5457      67 -69.5515      68 -69.1263      69 -69.3057      70 -69.0661
      71 -69.1073      72 -69.5899      73 -69.3288      74 -69.2657      75 -69.5360
      76 -69.5309      77 -69.0949      78 -69.2849      79 -69.1667      80 -69.1002
      81 -69.2034      82 -69.3148      83 -69.2907      84 -69.5821      85 -69.5486
      86 -69.1136      87 -69.4110      88 -69.1874
```

Here p = −0.579, and C = −0.148 V with a scatter of 0.128 V, so the correction is 0.203 − 0.4396 × (0.421)² + 0.4396 × (−0.579)² − (−0.579)(−0.148) − (−1)(−0.018) = +0.169 eV. Charge 0 then relaxes by (−1165.8589 + (0.169)) − (−1166.4455 + (0.000)) = 0.76 eV. At these atoms the electron is spread widely enough to count as a band's, so the defect's own relaxation energy may be larger than this.

The level is the difference of the two formation energies, 2.91 − (0.62) = 2.29 eV above the valence band. A carrier spread out at the other charge's atoms, so the marked energies may be only bounds, with no band shape.

| The carrier comes from or goes to the | Zero-phonon line (eV) | Absorption (eV) | Emission (eV) | Width at 300 K (eV) |
|---|---|---|---|---|
| conduction band | 2.82 − 2.29 = 0.53 | 0.53 + 1.09 = 1.63 ± 0.03 | 0.53 − 0.76 = −0.22 ± 0.10 or less (so no light) |  |
| valence band | 2.29 | 2.29 + 0.76 = 3.04 ± 0.10 or more | 2.29 − 1.09 = 1.20 ± 0.03 |  |

### The Se interstitial (−1/−2)

Among the native defects, the two relaxed states gave these values.

| State | E_defect − E_perfect (eV) | Far atoms' constant (V) | E_corr (eV) | E_f against the pure elements, at E_F = 0 (eV) |
|---|---|---|---|---|
| Se interstitial at −1 | −9.401 | −0.075 | 0.110 | 4.64 |
| Se interstitial at −2 | −8.916 | −0.102 | 0.536 | 5.33 |

At charge −1, with the atoms of charge −2, VASP ended with these iterations and levels, in eV.

```
       N       E                     dE             d eps       ncg     rms          rms(c)
...
DAV:  18    -0.117214510581E+04    0.25791E-02   -0.30707E-03  1680   0.328E-01    0.156E-01
DAV:  19    -0.117214474128E+04    0.36453E-03   -0.50158E-03  1456   0.124E-01    0.111E-01
DAV:  20    -0.117214425286E+04    0.48842E-03   -0.58676E-04  1064   0.107E-01    0.622E-02
DAV:  21    -0.117214387830E+04    0.37457E-03   -0.69114E-04  1168   0.928E-02    0.507E-02
DAV:  22    -0.117214363872E+04    0.23958E-03   -0.71625E-04  1168   0.800E-02    0.379E-02
DAV:  23    -0.117214360455E+04    0.34166E-04   -0.44801E-04   968   0.400E-02
   1 F= -.11721436E+04 E0= -.11721436E+04  d E =-.231077E-44  mag=     0.9994

  free  energy   TOTEN  =     -1172.14360455 eV
  energy  without entropy=    -1172.14360455  energy(sigma->0) =    -1172.14360455

 spin component 1
 k-point     1 :       0.2300    0.2700   -0.2500
  band No.  band energies     occupation
    361       0.0869      1.00000
    362       0.1745      1.00000
    363       0.2147      1.00000
    364       0.2619      1.00000
    365       0.4567      1.00000
    366       0.7658      1.00000
    367       3.2146      0.00000
    368       3.4713      0.00000
    369       3.4887      0.00000
    370       3.5318      0.00000
    371       3.5762      0.00000
    372       3.6028      0.00000
 spin component 2
 k-point     1 :       0.2300    0.2700   -0.2500
  band No.  band energies     occupation
    360       0.0729      1.00000
    361       0.1838      1.00000
    362       0.2000      1.00000
    363       0.3485      1.00000
    364       0.4600      1.00000
    365       0.7330      1.00000
    366       1.2638      0.00000
    367       3.2228      0.00000
    368       3.4615      0.00000
    369       3.4884      0.00000
    370       3.5511      0.00000
    371       3.5753      0.00000
```

This single point took 8 min of wall time on 16 CPU cores. Its potentials at the atoms were these, and are compared with those of the old charge's relaxed cell. Its atoms are K 1 to 20, Mn 21 to 40, Se 41 to 53 and Br 54 to 89.

```
       1 -15.8704       2 -15.9947       3 -15.7008       4 -15.8466       5 -15.8322
       6 -16.0398       7 -15.9759       8 -15.7123       9 -15.9186      10 -15.8524
      11 -16.0792      12 -16.0242      13 -15.8760      14 -15.8731      15 -15.9466
      16 -16.0549      17 -15.9647      18 -15.8371      19 -15.7596      20 -15.9003
      21 -79.1380      22 -78.8552      23 -78.7634      24 -79.6403      25 -79.1203
      26 -79.1559      27 -78.9612      28 -78.6824      29 -79.6382      30 -78.9999
      31 -79.2490      32 -79.2900      33 -78.6620      34 -79.6055      35 -78.9263
      36 -79.1109      37 -78.6942      38 -78.6178      39 -79.5957      40 -79.0981
      41 -60.6227      42 -60.3290      43 -60.6926      44 -60.6628      45 -60.2971
      46 -60.7745      47 -60.5958      48 -60.3853      49 -60.8387      50 -60.4258
      51 -60.3146      52 -60.7650      53 -60.1116      54 -69.2495      55 -69.0564
      56 -69.4608      57 -69.2683      58 -69.7066      59 -69.6013      60 -69.2077
      61 -69.5657      62 -69.0088      63 -69.1310      64 -69.1946      65 -69.2688
      66 -69.2341      67 -69.7720      68 -69.5629      69 -68.8681      70 -69.5693
      71 -68.8869      72 -69.1841      73 -68.5881      74 -69.2007      75 -69.2245
      76 -69.8442      77 -69.6011      78 -68.8917      79 -69.6320      80 -68.7861
      81 -69.2612      82 -69.0450      83 -69.3930      84 -69.2673      85 -69.7132
      86 -69.5455      87 -69.1006      88 -69.5771      89 -69.1601
```

Here p = 1.157, and C = 0.049 V with a scatter of 0.067 V, so the correction is 0.536 − 0.4396 × (−0.843)² + 0.4396 × (0.157)² − (0.157)(0.049) − (+1)(−0.102) = +0.330 eV. Charge −1 then relaxes by (−1172.1436 + (0.330)) − (−1171.0517 + (0.110)) = −0.87 eV.

At charge −2, with the atoms of charge −1, VASP ended with these iterations and levels, in eV.

```
       N       E                     dE             d eps       ncg     rms          rms(c)
...
DAV:  17    -0.116812126853E+04    0.77630E-03   -0.31683E-03  1504   0.907E-02    0.386E-01
DAV:  18    -0.116811782394E+04    0.34446E-02   -0.13057E-02  1592   0.387E-01    0.277E-01
DAV:  19    -0.116811762408E+04    0.19986E-03   -0.85530E-03  1656   0.171E-01    0.252E-01
DAV:  20    -0.116811736408E+04    0.26000E-03   -0.13251E-03  1264   0.897E-02    0.162E-01
DAV:  21    -0.116811696229E+04    0.40180E-03   -0.10383E-03  1224   0.104E-01    0.938E-02
DAV:  22    -0.116811685927E+04    0.10302E-03   -0.86203E-04  1248   0.638E-02
   1 F= -.11681169E+04 E0= -.11681169E+04  d E =-.415560E-05  mag=     0.0000

  free  energy   TOTEN  =     -1168.11685927 eV
  energy  without entropy=    -1168.11685512  energy(sigma->0) =    -1168.11685719

 spin component 1
 k-point     1 :       0.2300    0.2700   -0.2500
  band No.  band energies     occupation
    361       0.3534      1.00000
    362       0.4718      1.00000
    363       0.6696      1.00000
    364       1.5021      1.00000
    365       2.4621      1.00000
    366       3.0340      0.99997
    367       3.1465      0.00003
    368       3.3386      0.00000
    369       3.4543      0.00000
    370       3.5078      0.00000
    371       3.5323      0.00000
    372       3.5855      0.00000
 spin component 2
 k-point     1 :       0.2300    0.2700   -0.2500
  band No.  band energies     occupation
    361       0.3150      1.00000
    362       0.4422      1.00000
    363       0.5211      1.00000
    364       0.8123      1.00000
    365       1.9998      1.00000
    366       2.7418      1.00000
    367       3.1517      0.00000
    368       3.3264      0.00000
    369       3.4125      0.00000
    370       3.4604      0.00000
    371       3.5025      0.00000
    372       3.5479      0.00000
```

This single point took 9 min of wall time on 16 CPU cores. Its potentials at the atoms were these, and are compared with those of the old charge's relaxed cell. Its atoms are K 1 to 20, Mn 21 to 40, Se 41 to 53 and Br 54 to 89.

```
       1 -16.0594       2 -16.2470       3 -15.9385       4 -15.8104       5 -16.0001
       6 -15.6263       7 -16.2866       8 -15.9647       9 -15.8619      10 -16.0307
      11 -15.9371      12 -16.1452      13 -15.6248      14 -16.1205      15 -15.3703
      16 -16.0666      17 -16.2361      18 -15.6828      19 -16.0924      20 -15.3470
      21 -79.2598      22 -78.2816      23 -78.1609      24 -79.4321      25 -79.1940
      26 -79.1366      27 -77.4873      28 -78.2370      29 -79.5405      30 -79.3011
      31 -79.1288      32 -78.0388      33 -78.7109      34 -79.6388      35 -79.1788
      36 -79.2294      37 -78.8799      38 -78.6206      39 -79.8003      40 -78.8364
      41 -59.8605      42 -60.2880      43 -60.9754      44 -59.8271      45 -60.0749
      46 -60.9646      47 -60.5158      48 -60.2079      49 -60.7564      50 -60.4455
      51 -60.4440      52 -60.7701      53 -58.6828      54 -69.4382      55 -68.9784
      56 -69.5187      57 -69.2648      58 -69.8057      59 -69.7130      60 -68.9996
      61 -69.7337      62 -68.8767      63 -69.4529      64 -68.2488      65 -69.7223
      66 -69.3618      67 -69.3599      68 -69.7939      69 -69.0917      70 -69.7090
      71 -69.1868      72 -69.4382      73 -68.9260      74 -69.5062      75 -69.3364
      76 -69.7857      77 -69.7875      78 -69.0529      79 -69.7301      80 -68.8281
      81 -69.3699      82 -69.2693      83 -69.3359      84 -69.2846      85 -69.9610
      86 -69.7157      87 -68.8567      88 -69.8523      89 -68.4961
```

Here p = 0.579, and C = −0.097 V with a scatter of 0.070 V, so the correction is 0.110 − 0.4396 × (−0.421)² + 0.4396 × (−1.421)² − (−1.421)(−0.097) − (−1)(−0.075) = +0.708 eV. Charge −2 then relaxes by (−1168.1169 + (0.708)) − (−1170.5666 + (0.536)) = 2.62 eV.

One of the two relaxation energies, before or after its correction, is next to nothing or negative, so no band's shape is worked out.

### Limits

Only two points fix each parabola, so a large change of structure is described roughly. No transition's strength was calculated, nor the rate at which it would pass without light, so these are where bands would lie and not how bright they would be. An absorption above the gap would be hidden by the crystal's own. The error bars leave out the cell's size and the functional.
